# Simulated properties of FrMnCl3, polymorph S46 (part 1 of 2)

The nominal charges in FrMnCl3 are Fr +1, Mn +2 and Cl -1. A structure search gave the polymorphs and their orderings their names. “The learned potential” is the interatomic potential of that search. PET-MAD and PET-OMat are open learned potentials, and are named wherever they're used. Our DFT code, like VASP, is a plane-wave DFT code. These logs supplement a report on the compound, whose other calculations supply the inputs that aren't derived here.

S46, an ordered state, as partly relaxed in r²SCAN+rVV10 with no U, in fractional coordinates:
P1; a 7.308, b 9.574, c 9.580, α 80.6, β 67.7, γ 67.7
Fr 0.164 0.232 0.483
Fr 0.833 0.316 0.065
Fr 0.168 0.734 0.984
Fr 0.835 0.816 0.567
Mn 0.499 0.775 0.275
Mn 0.504 0.525 0.525
Mn 0.501 0.026 0.027
Mn 0.497 0.274 0.774
Cl 0.660 0.476 0.726
Cl 0.182 0.982 0.229
Cl 0.182 0.478 0.731
Cl 0.819 0.572 0.319
Cl 0.350 0.069 0.815
Cl 0.660 0.976 0.228
Cl 0.661 0.242 0.491
Cl 0.343 0.808 0.559
Cl 0.649 0.743 0.991
Cl 0.338 0.308 0.060
Cl 0.340 0.574 0.323
Cl 0.817 0.073 0.828
Fr has 12 Cl at 3.57–3.85 Å; Mn has 6 Cl at 2.49–2.57 Å.
By those neighbours, the Fr polyhedra share corners and faces with one another and form a three-dimensional network; the Mn polyhedra share faces with one another and form chains. All the bonds between cations and anions together form a three-dimensional network.

A calculation below may use another cell or other axes, or relax the structure again.

## Magnetism of FrMnCl3, polymorph S46

The report has this polymorph's magnetic study, which fixed its Hubbard U as follows.

Our DFT code, linear response in r²SCAN+U, polymorph S46, in a first state, with U in = Mn 4.0 eV, cell repeated 1×1×1
Crystal: 20 atoms, lattice volume = 573.372 Å³
Mn (atom 12 and its equivalents): n₀ = 5.2179, χ₀ = -0.0498 eV⁻¹, χ = -0.0438 eV⁻¹, U = 2.738 eV
Mn (atom 13 and its equivalents): n₀ = 5.2169, χ₀ = -0.0496 eV⁻¹, χ = -0.0437 eV⁻¹, U = 2.728 eV
Mn (atom 14 and its equivalents): n₀ = 5.2189, χ₀ = -0.0500 eV⁻¹, χ = -0.0439 eV⁻¹, U = 2.747 eV
Mn (atom 15 and its equivalents): n₀ = 5.2176, χ₀ = -0.0498 eV⁻¹, χ = -0.0438 eV⁻¹, U = 2.735 eV

Our DFT code, linear response in r²SCAN+U, polymorph S46, in the lowest state of that study, with U in = Mn 2.74 eV, cell repeated 1×1×1
Crystal: 20 atoms, lattice volume = 573.372 Å³
Mn (atom 12 and its equivalents): n₀ = 5.2431, χ₀ = -0.0582 eV⁻¹, χ = -0.0498 eV⁻¹, U = 2.886 eV
Mn (atom 13 and its equivalents): n₀ = 5.2420, χ₀ = -0.0580 eV⁻¹, χ = -0.0497 eV⁻¹, U = 2.877 eV
Mn (atom 14 and its equivalents): n₀ = 5.2441, χ₀ = -0.0584 eV⁻¹, χ = -0.0499 eV⁻¹, U = 2.895 eV
Mn (atom 15 and its equivalents): n₀ = 5.2428, χ₀ = -0.0582 eV⁻¹, χ = -0.0498 eV⁻¹, U = 2.884 eV

U by element, polymorph S46. The U used comes from the state before the last search, as the mean over that element's sites, and the last column is how far it moves when recalculated in that search's lowest state
element  U used (eV)  from             change (eV)
Mn       2.74         linear response  0.15

## The Hubbard U of FrMnCl3, polymorph S46

Semilocal functionals spread the electrons of a partly filled d or f shell too far, because each electron partly repels itself. DFT+U adds a penalty on fractional occupations of that shell, and its strength U has to come from somewhere. Here it is calculated in two ways, in VASP 6.6.1 with r²SCAN.

The structure is polymorph S46. These are its lattice vectors in Å, and its atoms with their fractional coordinates:

```
   7.3077    0.0000    0.0000
   3.6390    8.8553    0.0000
   3.6378    0.1987    8.8603
1 Cl 0.6601 0.4765 0.7262
2 Cl 0.1817 0.9817 0.2287
3 Cl 0.1821 0.4783 0.7309
4 Cl 0.8190 0.5717 0.3194
5 Cl 0.3496 0.0694 0.8154
6 Cl 0.6603 0.9764 0.2283
7 Cl 0.6610 0.2418 0.4907
8 Cl 0.3428 0.8084 0.5586
9 Cl 0.6491 0.7432 0.9913
10 Cl 0.3375 0.3078 0.0599
11 Cl 0.3396 0.5744 0.3226
12 Cl 0.8168 0.0731 0.8277
13 Mn 0.4988 0.7745 0.2748
14 Mn 0.5040 0.5247 0.5255
15 Mn 0.5008 0.0265 0.0268
16 Mn 0.4966 0.2743 0.7739
17 Fr 0.1636 0.2325 0.4827
18 Fr 0.8331 0.3156 0.0654
19 Fr 0.1685 0.7335 0.9844
20 Fr 0.8352 0.8156 0.5669
```

### The U that matches a hybrid functional

A hybrid functional removes part of the same self-interaction error as a U does, with no parameter for each element. So one way to fix U is to ask at which value r²SCAN+U leaves the same moment on the open shell as HSE06 does. That moment measures how far the shell's electrons are shared with its neighbours. All these runs have the cell of 20 atoms, a 2×2×2 k-mesh and a cutoff of 500 eV, so that they can be compared directly. The U has Dudarev's form, in which it stands for U − J. Every run starts from the orbitals at U = 4 eV, directly or through its neighbours in U, and is restarted if it doesn't settle, sometimes from free atoms. The inputs shown are excerpts, and the cycles shown are the last start's last. HSE06 has PRECFOCK = Fast. In the tables of moments, ion 13 is Mn, ion 14 is Mn, ion 15 is Mn, ion 16 is Mn.

#### r²SCAN+U at U = 0 eV

```
DAV:  10    -0.426287300444E+03   -0.25854E-04   -0.15353E-05  3336   0.820E-02    0.734E-03
DAV:  11    -0.426287296276E+03    0.41685E-05   -0.11035E-05  2696   0.502E-02
   1 F= -.42628730E+03 E0= -.42628730E+03  d E =-.380606E-51  mag=    20.0000

 magnetization (x)
# of ion       s       p       d       f       tot
   13        0.019   0.018   4.343   0.000   4.380
   14        0.019   0.018   4.344   0.000   4.382
   15        0.019   0.018   4.341   0.000   4.379
   16        0.019   0.018   4.343   0.000   4.381
```

| Spin | Highest filled level (eV) | Lowest empty level (eV) |
| --- | --- | --- |
| 1 | 1.8332 | 5.7848 |
| 2 | 0.1860 | 4.1973 |

The gap is 4.1973 − (1.8332) = 2.3641 eV.

#### r²SCAN+U at U = 2 eV

```
DAV:   9    -0.424054608119E+03   -0.11026E-03   -0.63983E-04  6072   0.368E-01    0.319E-02
DAV:  10    -0.424054623847E+03   -0.15728E-04   -0.26878E-05  3512   0.109E-01
   1 F= -.42405462E+03 E0= -.42405462E+03  d E =-.133732E-14  mag=    20.0000

 magnetization (x)
# of ion       s       p       d       f       tot
   13        0.020   0.019   4.407   0.000   4.446
   14        0.020   0.019   4.408   0.000   4.447
   15        0.020   0.019   4.406   0.000   4.445
   16        0.020   0.019   4.408   0.000   4.447
```

| Spin | Highest filled level (eV) | Lowest empty level (eV) |
| --- | --- | --- |
| 1 | 1.4317 | 5.7943 |
| 2 | 0.1934 | 4.8469 |

The gap is 4.8469 − (1.4317) = 3.4152 eV.

#### r²SCAN+U at U = 4 eV

```
ENCUT = 500
LASPH = True
LMAXMIX = 6
EDIFF = 1.9999999999999998e-05
ISMEAR = 0
SIGMA = 0.03
ISPIN = 2
LDAU = True
LDAUTYPE = 2
LDAUL = -1 2 -1
LDAUU = 0 4 0
LDAUJ = 0 0 0
METAGGA = R2SCAN
ISTART = 0
ICHARG = 2
```

```
DAV:  18    -0.422025051396E+03    0.81649E-04   -0.14562E-05  3392   0.770E-02    0.111E-02
DAV:  19    -0.422025070829E+03   -0.19432E-04   -0.13956E-05  3392   0.524E-02
   1 F= -.42202507E+03 E0= -.42202507E+03  d E =-.465185E-18  mag=    20.0001

 magnetization (x)
# of ion       s       p       d       f       tot
   13        0.020   0.019   4.460   0.000   4.500
   14        0.020   0.019   4.461   0.000   4.501
   15        0.020   0.019   4.459   0.000   4.499
   16        0.020   0.019   4.461   0.000   4.500
```

| Spin | Highest filled level (eV) | Lowest empty level (eV) |
| --- | --- | --- |
| 1 | 1.1233 | 5.8048 |
| 2 | 0.1987 | 5.4608 |

The gap is 5.4608 − (1.1233) = 4.3375 eV.

#### r²SCAN+U at U = 6 eV

```
DAV:  11    -0.420165117344E+03    0.48126E-04   -0.11516E-04  4416   0.172E-01    0.911E-03
DAV:  12    -0.420165111796E+03    0.55483E-05   -0.21112E-05  3224   0.662E-02
   1 F= -.42016511E+03 E0= -.42016511E+03  d E =-.132427E-45  mag=    20.0000

 magnetization (x)
# of ion       s       p       d       f       tot
   13        0.020   0.019   4.504   0.000   4.545
   14        0.020   0.019   4.505   0.000   4.546
   15        0.020   0.020   4.504   0.000   4.544
   16        0.020   0.020   4.505   0.000   4.545
```

| Spin | Highest filled level (eV) | Lowest empty level (eV) |
| --- | --- | --- |
| 1 | 0.8902 | 5.8156 |
| 2 | 0.2022 | 6.0167 |

The gap is 5.8156 − (0.8902) = 4.9254 eV.

#### r²SCAN+U at U = 8 eV

```
DAV:   9    -0.418448322437E+03    0.94721E-03   -0.47266E-03  6104   0.962E-01    0.691E-02
DAV:  10    -0.418448308140E+03    0.14297E-04   -0.16893E-04  4682   0.142E-01
   1 F= -.41844831E+03 E0= -.41844831E+03  d E =-.149098E-11  mag=    20.0000

 magnetization (x)
# of ion       s       p       d       f       tot
   13        0.021   0.020   4.542   0.000   4.582
   14        0.021   0.020   4.542   0.000   4.583
   15        0.021   0.020   4.541   0.000   4.582
   16        0.021   0.020   4.542   0.000   4.583
```

| Spin | Highest filled level (eV) | Lowest empty level (eV) |
| --- | --- | --- |
| 1 | 0.7142 | 5.8256 |
| 2 | 0.2041 | 6.3154 |

The gap is 5.8256 − (0.7142) = 5.1114 eV.

#### r²SCAN+U at U = 10 eV

```
DAV:  11    -0.416853844481E+03    0.20227E-04   -0.26648E-05  3328   0.110E-01    0.129E-02
DAV:  12    -0.416853848394E+03   -0.39132E-05   -0.14357E-05  3073   0.624E-02
   1 F= -.41685385E+03 E0= -.41685385E+03  d E =-.104461E-21  mag=    20.0000

 magnetization (x)
# of ion       s       p       d       f       tot
   13        0.021   0.020   4.573   0.000   4.614
   14        0.021   0.020   4.574   0.000   4.615
   15        0.021   0.020   4.573   0.000   4.614
   16        0.021   0.020   4.574   0.000   4.615
```

| Spin | Highest filled level (eV) | Lowest empty level (eV) |
| --- | --- | --- |
| 1 | 0.5821 | 5.8374 |
| 2 | 0.2057 | 6.3182 |

The gap is 5.8374 − (0.5821) = 5.2553 eV.

#### HSE06

```
ENCUT = 500
LASPH = True
LMAXMIX = 6
EDIFF = 7.999999999999999e-05
ISMEAR = 0
SIGMA = 0.03
ISPIN = 2
GGA = PE
LHFCALC = True
HFSCREEN = 0.20787
PRECFOCK = Fast
ISTART = 1
ICHARG = 0
```

```
DAV:   4    -0.126888770430E+03    0.22491E-04   -0.31844E-05  2568   0.974E-02    0.342E-02
DAV:   5    -0.126888760027E+03    0.10404E-04   -0.43452E-05  2544   0.798E-02
   1 F= -.12688876E+03 E0= -.12688876E+03  d E =-.745712E-16  mag=    20.0000

 magnetization (x)
# of ion       s       p       d       f       tot
   13        0.014   0.017   4.395   0.000   4.426
   14        0.014   0.017   4.396   0.000   4.427
   15        0.014   0.017   4.394   0.000   4.425
   16        0.014   0.017   4.395   0.000   4.426
```

| Spin | Highest filled level (eV) | Lowest empty level (eV) |
| --- | --- | --- |
| 1 | 0.8741 | 5.8856 |
| 2 | -0.3989 | 4.9965 |

The gap is 4.9965 − (0.8741) = 4.1224 eV.

#### Matching

The gap matches HSE06's at U = 2 + 2 × (4.1224 − 3.4152) / (4.3375 − 3.4152) = 3.53 eV. Between those runs, 0.1 eV of gap is worth 0.22 eV of U.

Mn's mean moment is 4.3950 μB in HSE06, and 4.3428 and 4.4073 at U = 0 and 2 eV. So U = 0 + 2 × (4.3950 − 4.3428) / (4.4073 − 4.3428) = 1.62 eV. Atom by atom the same working gives 1.62, 1.62, 1.63, 1.60, and those that match have a standard deviation of 0.01 eV. The moment changes by 0.0323 μB per eV there, so its last printed digit is worth 0.03 eV. In quadrature these give ± 0.03 eV, which is numerical only.

### Linear response

The exact energy is straight between whole numbers of electrons, and a semilocal functional's is curved. DFT+U assumes that the same should hold for one shell. Linear response measures that curvature. The levels of one atom's shell are lowered by a small amount α, and the shell's electrons N are counted. With the density held the answer is χ₀ = dN/dα, which comes from the orbitals mixing anew, and in a metal also from their refilling. Once the density is self-consistent it is χ, which the electrons' repulsion has made smaller. Then U = 1/χ − 1/χ₀. In VASP the shift is LDAUTYPE = 3, whose LDAUU and LDAUJ lower the two spins' levels. It can't be joined with a U, so the state that answers is plain r²SCAN's. A meta-GGA's potential depends on the kinetic-energy density too, so that is held along with the density. The occupation matrices are held with them, which is why the bare count is read from the table of charges. Only the shifted atom's own answer is inverted, and not the matrix over all sites.

#### Mn (atom 14), in a cell of 20 atoms

The cell is the primitive one, which puts the shifted atom's nearest image 7.31 Å away, and the k-mesh is 3×2×2. The shifted atom is made a species of its own, so these outputs number the ions anew, with it as ion 1. Of the other Mn, ion 18 lies 3.1 Å from it, ion 19 lies 6.19 Å from it, ion 20 lies 3.09 Å from it.

The main lines of the ground state's input and its cycles, both from its last start if it needed several, the shell's occupation matrix for each spin, and the charges and moments:

```
ENCUT = 500
LASPH = True
LMAXMIX = 6
EDIFF = 4e-07
ISMEAR = 0
SIGMA = 0.03
ISPIN = 2
METAGGA = R2SCAN
LDAU = True
LDAUTYPE = 3
LDAUL = 2 -1 -1 2
LDAUU = 0 0 0 0
LDAUJ = 0 0 0 0
ISTART = 0
ICHARG = 2
```

```
       N       E                     dE             d eps       ncg     rms          rms(c)
DAV:   1     0.248146228054E+04    0.24815E+04   -0.74189E+04  4480   0.145E+03
DAV:   2     0.110814973273E+03   -0.23706E+04   -0.22479E+04  6288   0.823E+02
DAV:   3    -0.400949365691E+03   -0.51176E+03   -0.47955E+03  7168   0.419E+02
DAV:   4    -0.473680810930E+03   -0.72731E+02   -0.69073E+02  7144   0.205E+02
DAV:   5    -0.481997874156E+03   -0.83171E+01   -0.80606E+01  7416   0.613E+01
DAV:   6    -0.483218093253E+03   -0.12202E+01   -0.11881E+01  7544   0.177E+01    0.275E+01
DAV:   7    -0.427930596190E+03    0.55287E+02   -0.47344E+01  6184   0.701E+01    0.101E+01
DAV:   8    -0.426513018197E+03    0.14176E+01   -0.12071E+01  7168   0.287E+01    0.727E+00
DAV:   9    -0.426230983152E+03    0.28204E+00   -0.23790E+00  7192   0.132E+01    0.479E+00
DAV:  10    -0.426247480170E+03   -0.16497E-01   -0.79189E-01  6840   0.556E+00    0.264E+00
DAV:  11    -0.426307300853E+03   -0.59821E-01   -0.26284E-01  6440   0.844E+00    0.923E-01
DAV:  12    -0.426302200126E+03    0.51007E-02   -0.45560E-02  6912   0.223E+00    0.497E-01
DAV:  13    -0.426303687716E+03   -0.14876E-02   -0.11132E-02  7344   0.112E+00    0.272E-01
DAV:  14    -0.426304050145E+03   -0.36243E-03   -0.21830E-03  7560   0.423E-01    0.171E-01
DAV:  15    -0.426304030138E+03    0.20006E-04   -0.12624E-03  7184   0.261E-01    0.939E-02
DAV:  16    -0.426303955187E+03    0.74951E-04   -0.26583E-04  7640   0.106E-01    0.535E-02
DAV:  17    -0.426303758174E+03    0.19701E-03   -0.81603E-05  7248   0.557E-02    0.277E-02
DAV:  18    -0.426303742481E+03    0.15693E-04   -0.20700E-05  7536   0.293E-02    0.191E-02
DAV:  19    -0.426303781169E+03   -0.38688E-04   -0.89124E-06  7144   0.135E-02    0.866E-03
DAV:  20    -0.426303794632E+03   -0.13463E-04   -0.21382E-06  4640   0.987E-03    0.320E-03
DAV:  21    -0.426303797951E+03   -0.33193E-05   -0.34864E-07  3464   0.813E-03    0.173E-03
DAV:  22    -0.426303802136E+03   -0.41850E-05   -0.31976E-07  3360   0.876E-03    0.810E-04
DAV:  23    -0.426303803459E+03   -0.13225E-05   -0.21350E-07  3216   0.820E-03    0.565E-04
DAV:  24    -0.426303804707E+03   -0.12481E-05   -0.20608E-07  3168   0.700E-03    0.367E-04
DAV:  25    -0.426303804657E+03    0.49513E-07   -0.15780E-07  3024   0.651E-03
   1 F= -.42630380E+03 E0= -.42630380E+03  d E =-.433272E-18  mag=    20.0000
```

```
spin component  1
  0.8991  0.0001 -0.0001 -0.0046 -0.0001
  0.0001  0.8973 -0.0025 -0.0003 -0.0075
 -0.0001 -0.0025  0.9038  0.0001  0.0109
 -0.0046 -0.0003  0.0001  0.9237  0.0002
 -0.0001 -0.0075  0.0109  0.0002  0.9162
spin component  2
  0.0157  0.0005  0.0000 -0.0109 -0.0004
  0.0005  0.0187 -0.0076 -0.0008 -0.0114
  0.0000 -0.0076  0.0268  0.0008  0.0223
 -0.0109 -0.0008  0.0008  0.0662  0.0014
 -0.0004 -0.0114  0.0223  0.0014  0.0519
```

```
 total charge
# of ion       s       p       d       f       tot
    1        2.083   6.036   4.697   0.006  12.823
   18        2.084   6.037   4.698   0.006  12.825
   19        2.084   6.037   4.698   0.006  12.826
   20        2.084   6.037   4.698   0.006  12.824

 magnetization (x)
# of ion       s       p       d       f       tot
    1        0.019   0.018   4.344   0.000   4.382
   18        0.019   0.018   4.343   0.000   4.380
   19        0.019   0.018   4.341   0.000   4.379
   20        0.019   0.018   4.343   0.000   4.381
```

The two traces add to 4.5401 + 0.1793 = 4.7194 d electrons. The table of charges is a slightly different projection, and has 4.697. A run with the density held has this input, and a self-consistent one ICHARG = 1 in place of 11:

```
ENCUT = 500
LASPH = True
LMAXMIX = 6
EDIFF = 4e-07
ISMEAR = 0
SIGMA = 0.03
ISPIN = 2
METAGGA = R2SCAN
LDAU = True
LDAUTYPE = 3
LDAUL = 2 -1 -1 2
LDAUU = 0.4 0.0 0.0 0.0
LDAUJ = 0.4 0.0 0.0 0.0
ISTART = 1
ICHARG = 11
```

With the density held, and LDAUU = 0 and LDAUJ = 0, which should give back the ground state:

```
DAV:   5    -0.426303804775E+03   -0.70031E-08   -0.69888E-08  2520   0.386E-03
DAV:   6    -0.426303804781E+03   -0.62319E-08   -0.61609E-08  2520   0.395E-03
   1 F= -.42630380E+03 E0= -.42630380E+03  d E =-.304924E-17  mag=    20.0000

 total charge
# of ion       s       p       d       f       tot
    1        2.083   6.036   4.697   0.006  12.823
   18        2.084   6.037   4.698   0.006  12.825
   19        2.084   6.037   4.698   0.006  12.826
   20        2.084   6.037   4.698   0.006  12.824

 magnetization (x)
# of ion       s       p       d       f       tot
    1        0.019   0.018   4.344   0.000   4.382
   18        0.019   0.018   4.343   0.000   4.380
   19        0.019   0.018   4.341   0.000   4.379
   20        0.019   0.018   4.343   0.000   4.381
```

With the density held, and LDAUU = 0.4 and LDAUJ = 0.4:

```
DAV:   5    -0.428198120264E+03   -0.79002E-07   -0.78938E-07  3120   0.131E-02
DAV:   6    -0.428198120317E+03   -0.52318E-07   -0.52639E-07  2856   0.815E-03
   1 F= -.42819812E+03 E0= -.42819812E+03  d E =-.166242E-23  mag=    20.0000

 total charge
# of ion       s       p       d       f       tot
    1        2.083   6.036   4.730   0.006  12.856
   18        2.084   6.037   4.698   0.006  12.825
   19        2.084   6.037   4.698   0.006  12.826
   20        2.084   6.037   4.698   0.006  12.824

 magnetization (x)
# of ion       s       p       d       f       tot
    1        0.019   0.018   4.343   0.000   4.381
   18        0.019   0.018   4.343   0.000   4.380
   19        0.019   0.018   4.341   0.000   4.379
   20        0.019   0.018   4.343   0.000   4.381
```

With the density held, and LDAUU = -0.4 and LDAUJ = -0.4:

```
DAV:   5    -0.424422417640E+03   -0.87617E-07   -0.87296E-07  3032   0.133E-02
DAV:   6    -0.424422417697E+03   -0.57007E-07   -0.57044E-07  2952   0.905E-03
   1 F= -.42442242E+03 E0= -.42442242E+03  d E =-.352900E-19  mag=    20.0000

 total charge
# of ion       s       p       d       f       tot
    1        2.083   6.036   4.666   0.006  12.791
   18        2.084   6.037   4.698   0.006  12.825
   19        2.084   6.038   4.698   0.006  12.826
   20        2.084   6.037   4.698   0.006  12.824

 magnetization (x)
# of ion       s       p       d       f       tot
    1        0.019   0.018   4.342   0.000   4.379
   18        0.019   0.018   4.343   0.000   4.380
   19        0.019   0.018   4.341   0.000   4.379
   20        0.019   0.018   4.343   0.000   4.381
```

Self-consistent, with LDAUU = 0.4 and LDAUJ = 0.4:

```
DAV:  12    -0.428195035066E+03   -0.41624E-06   -0.13184E-07  2592   0.467E-03    0.246E-04
DAV:  13    -0.428195035255E+03   -0.18863E-06   -0.76677E-08  2472   0.431E-03
   1 F= -.42819504E+03 E0= -.42819504E+03  d E =-.395397E-21  mag=    20.0000

spin component  1
  0.9010  0.0001 -0.0001 -0.0045 -0.0001
  0.0001  0.8994 -0.0025 -0.0003 -0.0072
 -0.0001 -0.0025  0.9056  0.0001  0.0106
 -0.0045 -0.0003  0.0001  0.9249  0.0002
 -0.0001 -0.0072  0.0106  0.0002  0.9176
spin component  2
  0.0165  0.0005  0.0000 -0.0114 -0.0004
  0.0005  0.0197 -0.0080 -0.0009 -0.0121
  0.0000 -0.0080  0.0283  0.0008  0.0235
 -0.0114 -0.0009  0.0008  0.0698  0.0015
 -0.0004 -0.0121  0.0235  0.0015  0.0548
```

The traces are 4.5485 + 0.1891 = 4.7376.

Self-consistent, with LDAUU = -0.4 and LDAUJ = -0.4:

```
DAV:  13    -0.424419814897E+03    0.45901E-06   -0.88273E-08  2496   0.461E-03    0.169E-04
DAV:  14    -0.424419814766E+03    0.13073E-06   -0.62103E-08  2472   0.358E-03
   1 F= -.42441981E+03 E0= -.42441981E+03  d E =-.122643E-86  mag=    20.0000

spin component  1
  0.8970  0.0001 -0.0001 -0.0048 -0.0001
  0.0001  0.8952 -0.0026 -0.0003 -0.0077
 -0.0001 -0.0026  0.9019  0.0001  0.0113
 -0.0048 -0.0003  0.0001  0.9224  0.0002
 -0.0001 -0.0077  0.0113  0.0002  0.9146
spin component  2
  0.0149  0.0004  0.0000 -0.0103 -0.0003
  0.0004  0.0178 -0.0072 -0.0008 -0.0108
  0.0000 -0.0072  0.0255  0.0007  0.0212
 -0.0103 -0.0008  0.0007  0.0629  0.0014
 -0.0003 -0.0108  0.0212  0.0014  0.0493
```

The traces are 4.5311 + 0.1704 = 4.7015.

With the density held, and LDAUU = 0.2 and LDAUJ = 0.2:

```
DAV:   5    -0.427249316940E+03   -0.61817E-07   -0.61735E-07  2776   0.109E-02
DAV:   6    -0.427249316980E+03   -0.40887E-07   -0.40764E-07  2520   0.818E-03
   1 F= -.42724932E+03 E0= -.42724932E+03  d E =-.775441E-21  mag=    20.0000

 total charge
# of ion       s       p       d       f       tot
    1        2.083   6.036   4.714   0.006  12.839
   18        2.084   6.037   4.698   0.006  12.825
   19        2.084   6.037   4.698   0.006  12.826
   20        2.084   6.037   4.698   0.006  12.824

 magnetization (x)
# of ion       s       p       d       f       tot
    1        0.019   0.018   4.344   0.000   4.382
   18        0.019   0.018   4.343   0.000   4.380
   19        0.019   0.018   4.341   0.000   4.379
   20        0.019   0.018   4.343   0.000   4.381
```

With the density held, and LDAUU = -0.2 and LDAUJ = -0.2:

```
DAV:   5    -0.425361521605E+03   -0.64254E-07   -0.64111E-07  2800   0.111E-02
DAV:   6    -0.425361521647E+03   -0.42361E-07   -0.42460E-07  2520   0.836E-03
   1 F= -.42536152E+03 E0= -.42536152E+03  d E =-.105251E-12  mag=    20.0000

 total charge
# of ion       s       p       d       f       tot
    1        2.083   6.036   4.681   0.006  12.807
   18        2.084   6.037   4.698   0.006  12.825
   19        2.084   6.038   4.698   0.006  12.826
   20        2.084   6.037   4.698   0.006  12.824

 magnetization (x)
# of ion       s       p       d       f       tot
    1        0.019   0.018   4.343   0.000   4.381
   18        0.019   0.018   4.343   0.000   4.380
   19        0.019   0.018   4.341   0.000   4.379
   20        0.019   0.018   4.343   0.000   4.381
```

Self-consistent, with LDAUU = 0.2 and LDAUJ = 0.2:

```
DAV:   9    -0.427248506091E+03   -0.48646E-06   -0.10842E-06  3264   0.128E-02    0.132E-03
DAV:  10    -0.427248506192E+03   -0.10076E-06   -0.31494E-07  2800   0.803E-03
   1 F= -.42724851E+03 E0= -.42724851E+03  d E =-.231658E-19  mag=    20.0000

spin component  1
  0.9000  0.0001 -0.0001 -0.0046 -0.0001
  0.0001  0.8984 -0.0025 -0.0003 -0.0073
 -0.0001 -0.0025  0.9047  0.0001  0.0108
 -0.0046 -0.0003  0.0001  0.9243  0.0002
 -0.0001 -0.0073  0.0108  0.0002  0.9169
spin component  2
  0.0161  0.0005  0.0000 -0.0111 -0.0004
  0.0005  0.0192 -0.0078 -0.0008 -0.0118
  0.0000 -0.0078  0.0275  0.0008  0.0229
 -0.0111 -0.0008  0.0008  0.0680  0.0015
 -0.0004 -0.0118  0.0229  0.0015  0.0533
```

The traces are 4.5443 + 0.1841 = 4.7284.

Self-consistent, with LDAUU = -0.2 and LDAUJ = -0.2:

```
DAV:  12    -0.425360910879E+03    0.98135E-06   -0.87502E-08  2472   0.443E-03    0.220E-04
DAV:  13    -0.425360910618E+03    0.26121E-06   -0.63750E-08  2472   0.377E-03
   1 F= -.42536091E+03 E0= -.42536091E+03  d E =-.372932E-13  mag=    20.0000

spin component  1
  0.8980  0.0001 -0.0001 -0.0047 -0.0001
  0.0001  0.8963 -0.0026 -0.0003 -0.0076
 -0.0001 -0.0026  0.9029  0.0001  0.0111
 -0.0047 -0.0003  0.0001  0.9230  0.0002
 -0.0001 -0.0076  0.0111  0.0002  0.9154
spin component  2
  0.0153  0.0004  0.0000 -0.0106 -0.0003
  0.0004  0.0182 -0.0074 -0.0008 -0.0111
  0.0000 -0.0074  0.0261  0.0007  0.0218
 -0.0106 -0.0008  0.0007  0.0645  0.0014
 -0.0003 -0.0111  0.0218  0.0014  0.0506
```

The traces are 4.5356 + 0.1747 = 4.7103.

With the density held, and LDAUU = 0.4 and LDAUJ = -0.4:

```
DAV:   5    -0.428054323117E+03   -0.77558E-07   -0.77397E-07  3032   0.126E-02
DAV:   6    -0.428054323168E+03   -0.51430E-07   -0.51365E-07  2952   0.855E-03
   1 F= -.42805432E+03 E0= -.42805432E+03  d E =-.146679E-23  mag=    20.0000

 total charge
# of ion       s       p       d       f       tot
    1        2.083   6.036   4.699   0.006  12.824
   18        2.084   6.037   4.698   0.006  12.825
   19        2.084   6.037   4.698   0.006  12.826
   20        2.084   6.037   4.698   0.006  12.824

 magnetization (x)
# of ion       s       p       d       f       tot
    1        0.019   0.018   4.375   0.000   4.412
   18        0.019   0.018   4.342   0.000   4.380
   19        0.019   0.018   4.341   0.000   4.379
   20        0.019   0.018   4.343   0.000   4.381
```

With the density held, and LDAUU = -0.4 and LDAUJ = 0.4:

```
DAV:   5    -0.424566214787E+03   -0.88785E-07   -0.88838E-07  3120   0.138E-02
DAV:   6    -0.424566214846E+03   -0.58411E-07   -0.58318E-07  2856   0.865E-03
   1 F= -.42456621E+03 E0= -.42456621E+03  d E =-.394433E-19  mag=    20.0000

 total charge
# of ion       s       p       d       f       tot
    1        2.083   6.036   4.697   0.006  12.823
   18        2.084   6.037   4.698   0.006  12.825
   19        2.084   6.038   4.698   0.006  12.826
   20        2.084   6.037   4.698   0.006  12.824

 magnetization (x)
# of ion       s       p       d       f       tot
    1        0.019   0.018   4.310   0.000   4.348
   18        0.019   0.018   4.343   0.000   4.381
   19        0.019   0.018   4.341   0.000   4.379
   20        0.019   0.018   4.343   0.000   4.381
```

Self-consistent, with LDAUU = 0.4 and LDAUJ = -0.4:

```
DAV:   9    -0.428054718365E+03   -0.86540E-07   -0.86992E-07  3208   0.103E-02    0.117E-03
DAV:  10    -0.428054718487E+03   -0.12254E-06   -0.26303E-07  2880   0.789E-03
   1 F= -.42805472E+03 E0= -.42805472E+03  d E =-.911256E-23  mag=    20.0000

spin component  1
  0.9026  0.0001 -0.0001 -0.0044 -0.0001
  0.0001  0.9011 -0.0025 -0.0003 -0.0071
 -0.0001 -0.0025  0.9072  0.0001  0.0104
 -0.0044 -0.0003  0.0001  0.9261  0.0002
 -0.0001 -0.0071  0.0104  0.0002  0.9190
spin component  2
  0.0142  0.0004  0.0000 -0.0099 -0.0003
  0.0004  0.0170 -0.0069 -0.0008 -0.0104
  0.0000 -0.0069  0.0244  0.0007  0.0204
 -0.0099 -0.0008  0.0007  0.0602  0.0013
 -0.0003 -0.0104  0.0204  0.0013  0.0472
```

The traces are 4.5560 + 0.1630 = 4.7190.

Self-consistent, with LDAUU = -0.4 and LDAUJ = 0.4:

```
DAV:   9    -0.424566458642E+03    0.37002E-06   -0.11692E-06  3440   0.107E-02    0.151E-03
DAV:  10    -0.424566458866E+03   -0.22401E-06   -0.23426E-07  2688   0.714E-03
   1 F= -.42456646E+03 E0= -.42456646E+03  d E =-.204444E-18  mag=    20.0000

spin component  1
  0.8952  0.0001 -0.0001 -0.0049 -0.0001
  0.0001  0.8932 -0.0026 -0.0003 -0.0079
 -0.0001 -0.0026  0.9002  0.0001  0.0115
 -0.0049 -0.0003  0.0001  0.9210  0.0002
 -0.0001 -0.0079  0.0115  0.0002  0.9131
spin component  2
  0.0173  0.0005  0.0001 -0.0119 -0.0004
  0.0005  0.0206 -0.0083 -0.0009 -0.0127
  0.0001 -0.0083  0.0296  0.0008  0.0246
 -0.0119 -0.0009  0.0008  0.0731  0.0015
 -0.0004 -0.0127  0.0246  0.0015  0.0573
```

The traces are 4.5227 + 0.1979 = 4.7206.

For shifts of ±0.4 eV, χ₀ = (4.730 − 4.666) / 0.8 = 0.08000 and χ = (4.7376 − 4.7015) / 0.8 = 0.04512 electrons per eV. So U = 1/χ − 1/χ₀ = 22.16 − 12.50 = 9.66 eV, which the rounding of the printed numbers leaves uncertain by 0.11.

The energy falls by Nα + χα²/2, so the last cycles' energies give the same quantities by another road: χ₀ = (2 × (-426.3038048) − (-428.1981203) − (-424.4224177)) / 0.4² = 0.08080, and χ = (2 × (-426.3038047) − (-428.1950353) − (-424.4198148)) / 0.4² = 0.04525. From these U = 9.72 eV.

For shifts of ±0.2 eV, χ₀ = (4.714 − 4.681) / 0.4 = 0.08250 and χ = (4.7284 − 4.7103) / 0.4 = 0.04525 electrons per eV. So U = 1/χ − 1/χ₀ = 22.10 − 12.12 = 9.98 eV, which the rounding of the printed numbers leaves uncertain by 0.22.

The energy falls by Nα + χα²/2, so the last cycles' energies give the same quantities by another road: χ₀ = (2 × (-426.3038048) − (-427.2493170) − (-425.3615216)) / 0.2² = 0.08073, and χ = (2 × (-426.3038047) − (-427.2485062) − (-425.3609106)) / 0.2² = 0.04519. From these U = 9.74 eV.

For Hund's J the two spins are counted apart. With the density held they are half the sum and half the difference of the charge and the moment.

| Run | Lowering of ↑ (eV) | Of ↓ (eV) | ↑ electrons | ↓ electrons |
| --- | --- | --- | --- | --- |
| bare | 0.4 | 0.4 | 4.5365 | 0.1935 |
| bare | -0.4 | -0.4 | 4.5040 | 0.1620 |
| bare | 0.4 | -0.4 | 4.5370 | 0.1620 |
| bare | -0.4 | 0.4 | 4.5035 | 0.1935 |
| screened | 0.4 | 0.4 | 4.5485 | 0.1891 |
| screened | -0.4 | -0.4 | 4.5311 | 0.1704 |
| screened | 0.4 | -0.4 | 4.5560 | 0.1630 |
| screened | -0.4 | 0.4 | 4.5227 | 0.1979 |

Half the sum of the two kinds of shift's slopes is the answer to ↑ alone, and half their difference that to ↓ alone. With a row for each spin that answers and a column for each that is shifted, χ₀ = [[0.0413, -0.0006], [0.0000, 0.0394]] and χ = [[0.0317, -0.0099], [-0.0101, 0.0335]]. Then f = χ⁻¹ − χ₀⁻¹ = [[10.62, 9.96], [10.54, 7.58]] eV, and J = (f↑↓ + f↓↑ − f↑↑ − f↓↓) / 4 = 0.57 eV. With no numerical error f↑↓ and f↓↑ would be equal. That formula weighs the two spins equally. Under opposite shifts they really change by a = 0.0416 and b = -0.0436 per eV, and with those weights J = −((f↑↑ − f↓↑)a + (f↑↓ − f↓↓)b) / (2(a − b)) = 0.59 eV. The latter is the one quoted, and moving the printed numbers at random by their rounding moves it by 0.081 eV.

#### Mn (atom 14), in a cell of 40 atoms

The cell is the primitive one repeated 2×1×1, which puts the shifted atom's nearest image 9.57 Å away, and the k-mesh is 2×2×2. The shifted atom is made a species of its own, so these outputs number the ions anew, with it as ion 1. Of the other Mn, ion 34 lies 3.1 Å from it, ion 35 lies 6.19 Å from it, ion 36 lies 3.09 Å from it, ion 37 lies 7.9 Å from it, ion 38 lies 7.31 Å from it, ion 39 lies 7.3 Å from it, ion 40 lies 7.88 Å from it.

The main lines of the ground state's input and its cycles, both from its last start if it needed several, the shell's occupation matrix for each spin, and the charges and moments:

```
ENCUT = 500
LASPH = True
LMAXMIX = 6
EDIFF = 8e-07
ISMEAR = 0
SIGMA = 0.03
ISPIN = 2
METAGGA = R2SCAN
LDAU = True
LDAUTYPE = 3
LDAUL = 2 -1 -1 2
LDAUU = 0 0 0 0
LDAUJ = 0 0 0 0
ISTART = 0
ICHARG = 2
```

```
       N       E                     dE             d eps       ncg     rms          rms(c)
DAV:   1     0.527058527573E+04    0.52706E+04   -0.14475E+05  8768   0.146E+03
DAV:   2     0.451272809248E+03   -0.48193E+04   -0.45601E+04 12232   0.859E+02
DAV:   3    -0.705776467816E+03   -0.11570E+04   -0.10816E+04 15004   0.500E+02
DAV:   4    -0.932156087478E+03   -0.22638E+03   -0.21156E+03 14976   0.331E+02
DAV:   5    -0.958884435336E+03   -0.26728E+02   -0.25291E+02 13120   0.144E+02
DAV:   6    -0.965692362636E+03   -0.68079E+01   -0.66466E+01 15016   0.341E+01    0.394E+01
DAV:   7    -0.855409025350E+03    0.11028E+03   -0.10172E+02 12672   0.729E+01    0.144E+01
DAV:   8    -0.853016476675E+03    0.23925E+01   -0.26742E+01 14384   0.291E+01    0.105E+01
DAV:   9    -0.852459605931E+03    0.55687E+00   -0.51226E+00 14392   0.134E+01    0.680E+00
DAV:  10    -0.852476624449E+03   -0.17019E-01   -0.17782E+00 13888   0.665E+00    0.383E+00
DAV:  11    -0.852618598657E+03   -0.14197E+00   -0.75533E-01 12368   0.104E+01    0.142E+00
DAV:  12    -0.852612441478E+03    0.61572E-02   -0.94026E-02 14464   0.193E+00    0.837E-01
DAV:  13    -0.852610765886E+03    0.16756E-02   -0.28324E-02 14432   0.121E+00    0.434E-01
DAV:  14    -0.852610912149E+03   -0.14626E-03   -0.73498E-03 14480   0.432E-01    0.258E-01
DAV:  15    -0.852611393307E+03   -0.48116E-03   -0.28514E-03 13976   0.290E-01    0.133E-01
DAV:  16    -0.852611214911E+03    0.17840E-03   -0.69569E-04 15032   0.117E-01    0.872E-02
DAV:  17    -0.852610770780E+03    0.44413E-03   -0.25623E-04 14448   0.743E-02    0.391E-02
DAV:  18    -0.852610674955E+03    0.95825E-04   -0.67911E-05 14832   0.378E-02    0.202E-02
DAV:  19    -0.852610703425E+03   -0.28470E-04   -0.15220E-05 11344   0.183E-02    0.139E-02
DAV:  20    -0.852610741914E+03   -0.38489E-04   -0.33697E-06  7976   0.171E-02    0.552E-03
DAV:  21    -0.852610755419E+03   -0.13505E-04   -0.93613E-06  9960   0.128E-02    0.350E-03
DAV:  22    -0.852610753721E+03    0.16977E-05   -0.70012E-07  6592   0.974E-03    0.321E-03
DAV:  23    -0.852610751629E+03    0.20918E-05   -0.49993E-07  6512   0.824E-03    0.263E-03
DAV:  24    -0.852610751988E+03   -0.35892E-06   -0.56422E-07  6184   0.731E-03
   1 F= -.85261075E+03 E0= -.85261075E+03  d E =-.830772E-45  mag=    40.0000
```

```
spin component  1
  0.8991  0.0001 -0.0001 -0.0046 -0.0001
  0.0001  0.8974 -0.0025 -0.0003 -0.0075
 -0.0001 -0.0025  0.9038  0.0001  0.0109
 -0.0046 -0.0003  0.0001  0.9237  0.0002
 -0.0001 -0.0075  0.0109  0.0002  0.9162
spin component  2
  0.0157  0.0005  0.0000 -0.0109 -0.0004
  0.0005  0.0187 -0.0076 -0.0008 -0.0114
  0.0000 -0.0076  0.0268  0.0008  0.0223
 -0.0109 -0.0008  0.0008  0.0662  0.0014
 -0.0004 -0.0114  0.0223  0.0014  0.0519
```

```
 total charge
# of ion       s       p       d       f       tot
    1        2.083   6.036   4.697   0.006  12.823
   34        2.084   6.037   4.698   0.006  12.825
   35        2.084   6.038   4.698   0.006  12.826
   36        2.084   6.037   4.698   0.006  12.824
   37        2.084   6.037   4.698   0.006  12.825
   38        2.083   6.036   4.697   0.006  12.823
   39        2.084   6.038   4.698   0.006  12.826
   40        2.084   6.037   4.698   0.006  12.824

 magnetization (x)
# of ion       s       p       d       f       tot
    1        0.019   0.018   4.344   0.000   4.382
   34        0.019   0.018   4.343   0.000   4.380
   35        0.019   0.018   4.341   0.000   4.379
   36        0.019   0.018   4.343   0.000   4.381
   37        0.019   0.018   4.343   0.000   4.380
   38        0.019   0.018   4.344   0.000   4.382
   39        0.019   0.018   4.341   0.000   4.379
   40        0.019   0.018   4.343   0.000   4.381
```

The two traces add to 4.5402 + 0.1793 = 4.7195 d electrons. The table of charges is a slightly different projection, and has 4.697. A run with the density held has this input, and a self-consistent one ICHARG = 1 in place of 11:

```
ENCUT = 500
LASPH = True
LMAXMIX = 6
EDIFF = 8e-07
ISMEAR = 0
SIGMA = 0.03
ISPIN = 2
METAGGA = R2SCAN
LDAU = True
LDAUTYPE = 3
LDAUL = 2 -1 -1 2
LDAUU = 0.4 0.0 0.0 0.0
LDAUJ = 0.4 0.0 0.0 0.0
ISTART = 1
ICHARG = 11
```

With the density held, and LDAUU = 0 and LDAUJ = 0, which should give back the ground state:

```
DAV:   5    -0.852610759172E+03   -0.69063E-07   -0.68996E-07  5152   0.851E-03
DAV:   6    -0.852610759229E+03   -0.56549E-07   -0.56746E-07  4984   0.872E-03
   1 F= -.85261076E+03 E0= -.85261076E+03  d E =-.282759E-38  mag=    40.0000

 total charge
# of ion       s       p       d       f       tot
    1        2.083   6.036   4.697   0.006  12.823
   34        2.084   6.037   4.698   0.006  12.825
   35        2.084   6.038   4.698   0.006  12.826
   36        2.084   6.037   4.698   0.006  12.824
   37        2.084   6.037   4.698   0.006  12.825
   38        2.083   6.036   4.697   0.006  12.823
   39        2.084   6.038   4.698   0.006  12.826
   40        2.084   6.037   4.698   0.006  12.824

 magnetization (x)
# of ion       s       p       d       f       tot
    1        0.019   0.018   4.344   0.000   4.382
   34        0.019   0.018   4.343   0.000   4.380
   35        0.019   0.018   4.341   0.000   4.379
   36        0.019   0.018   4.343   0.000   4.381
   37        0.019   0.018   4.343   0.000   4.380
   38        0.019   0.018   4.344   0.000   4.382
   39        0.019   0.018   4.341   0.000   4.379
   40        0.019   0.018   4.343   0.000   4.381
```

With the density held, and LDAUU = 0.4 and LDAUJ = 0.4:

```
DAV:   5    -0.854505071886E+03   -0.16253E-06   -0.16259E-06  6000   0.137E-02
DAV:   6    -0.854505071995E+03   -0.10963E-06   -0.10958E-06  5520   0.825E-03
   1 F= -.85450507E+03 E0= -.85450507E+03  d E =-.381425E-40  mag=    40.0000

 total charge
# of ion       s       p       d       f       tot
    1        2.083   6.036   4.730   0.006  12.856
   34        2.084   6.037   4.698   0.006  12.825
   35        2.084   6.038   4.698   0.006  12.826
   36        2.084   6.037   4.698   0.006  12.824
   37        2.084   6.037   4.698   0.006  12.825
   38        2.083   6.036   4.697   0.006  12.823
   39        2.084   6.038   4.698   0.006  12.826
   40        2.084   6.037   4.698   0.006  12.824

 magnetization (x)
# of ion       s       p       d       f       tot
    1        0.019   0.018   4.343   0.000   4.381
   34        0.019   0.018   4.343   0.000   4.380
   35        0.019   0.018   4.341   0.000   4.379
   36        0.019   0.018   4.343   0.000   4.381
   37        0.019   0.018   4.343   0.000   4.380
   38        0.019   0.018   4.344   0.000   4.382
   39        0.019   0.018   4.341   0.000   4.379
   40        0.019   0.018   4.343   0.000   4.381
```

With the density held, and LDAUU = -0.4 and LDAUJ = -0.4:

```
DAV:   5    -0.850729376714E+03   -0.17605E-06   -0.17606E-06  5880   0.133E-02
DAV:   6    -0.850729376828E+03   -0.11394E-06   -0.11393E-06  5576   0.904E-03
   1 F= -.85072938E+03 E0= -.85072938E+03  d E =-.202679E-23  mag=    40.0000

 total charge
# of ion       s       p       d       f       tot
    1        2.083   6.036   4.666   0.006  12.791
   34        2.084   6.037   4.698   0.006  12.825
   35        2.084   6.038   4.698   0.006  12.826
   36        2.084   6.037   4.698   0.006  12.824
   37        2.084   6.037   4.698   0.006  12.825
   38        2.083   6.036   4.697   0.006  12.823
   39        2.084   6.038   4.698   0.006  12.826
   40        2.084   6.037   4.698   0.006  12.824

 magnetization (x)
# of ion       s       p       d       f       tot
    1        0.019   0.018   4.342   0.000   4.379
   34        0.019   0.018   4.343   0.000   4.380
   35        0.019   0.018   4.341   0.000   4.379
   36        0.019   0.018   4.343   0.000   4.381
   37        0.019   0.018   4.343   0.000   4.380
   38        0.019   0.018   4.344   0.000   4.382
   39        0.019   0.018   4.341   0.000   4.379
   40        0.019   0.018   4.343   0.000   4.381
```

Self-consistent, with LDAUU = 0.4 and LDAUJ = 0.4:

```
DAV:  13    -0.854501982015E+03   -0.81947E-06   -0.17193E-07  4960   0.507E-03    0.271E-04
DAV:  14    -0.854501982282E+03   -0.26754E-06   -0.17027E-07  4840   0.395E-03
   1 F= -.85450198E+03 E0= -.85450198E+03  d E =-.679752E-33  mag=    40.0000

spin component  1
  0.9010  0.0001 -0.0001 -0.0045 -0.0001
  0.0001  0.8994 -0.0025 -0.0003 -0.0072
 -0.0001 -0.0025  0.9056  0.0001  0.0106
 -0.0045 -0.0003  0.0001  0.9249  0.0002
 -0.0001 -0.0072  0.0106  0.0002  0.9176
spin component  2
  0.0165  0.0005  0.0000 -0.0114 -0.0004
  0.0005  0.0197 -0.0080 -0.0009 -0.0121
  0.0000 -0.0080  0.0283  0.0008  0.0235
 -0.0114 -0.0009  0.0008  0.0698  0.0015
 -0.0004 -0.0121  0.0235  0.0015  0.0548
```

The traces are 4.5485 + 0.1891 = 4.7376.

Self-consistent, with LDAUU = -0.4 and LDAUJ = -0.4:

```
DAV:  12    -0.850726773914E+03    0.21415E-05   -0.35593E-07  5312   0.619E-03    0.498E-04
DAV:  13    -0.850726773412E+03    0.50189E-06   -0.26746E-07  5040   0.468E-03
   1 F= -.85072677E+03 E0= -.85072677E+03  d E =-.817232E-23  mag=    40.0000

spin component  1
  0.8970  0.0001 -0.0001 -0.0048 -0.0001
  0.0001  0.8952 -0.0026 -0.0003 -0.0077
 -0.0001 -0.0026  0.9019  0.0001  0.0113
 -0.0048 -0.0003  0.0001  0.9224  0.0002
 -0.0001 -0.0077  0.0113  0.0002  0.9146
spin component  2
  0.0149  0.0004  0.0000 -0.0103 -0.0003
  0.0004  0.0178 -0.0072 -0.0008 -0.0108
  0.0000 -0.0072  0.0255  0.0007  0.0212
 -0.0103 -0.0008  0.0007  0.0629  0.0014
 -0.0003 -0.0108  0.0212  0.0014  0.0493
```

The traces are 4.5311 + 0.1704 = 4.7015.

With the density held, and LDAUU = 0.4 and LDAUJ = -0.4:

```
DAV:   5    -0.854361272434E+03   -0.16246E-06   -0.16232E-06  5880   0.133E-02
DAV:   6    -0.854361272543E+03   -0.10894E-06   -0.10891E-06  5600   0.853E-03
   1 F= -.85436127E+03 E0= -.85436127E+03  d E =-.258557E-40  mag=    40.0000

 total charge
# of ion       s       p       d       f       tot
    1        2.083   6.036   4.699   0.006  12.824
   34        2.084   6.037   4.698   0.006  12.825
   35        2.084   6.038   4.698   0.006  12.826
   36        2.084   6.037   4.698   0.006  12.824
   37        2.084   6.037   4.698   0.006  12.825
   38        2.083   6.036   4.697   0.006  12.823
   39        2.084   6.038   4.698   0.006  12.826
   40        2.084   6.037   4.698   0.006  12.824

 magnetization (x)
# of ion       s       p       d       f       tot
    1        0.019   0.018   4.375   0.000   4.412
   34        0.019   0.018   4.342   0.000   4.380
   35        0.019   0.018   4.341   0.000   4.379
   36        0.019   0.018   4.343   0.000   4.381
   37        0.019   0.018   4.343   0.000   4.380
   38        0.019   0.018   4.344   0.000   4.382
   39        0.019   0.018   4.341   0.000   4.379
   40        0.019   0.018   4.343   0.000   4.381
```

With the density held, and LDAUU = -0.4 and LDAUJ = 0.4:

```
DAV:   5    -0.850873176166E+03   -0.17611E-06   -0.17633E-06  6000   0.137E-02
DAV:   6    -0.850873176281E+03   -0.11508E-06   -0.11460E-06  5496   0.875E-03
   1 F= -.85087318E+03 E0= -.85087318E+03  d E =-.270697E-23  mag=    40.0000

 total charge
# of ion       s       p       d       f       tot
    1        2.083   6.036   4.697   0.006  12.823
   34        2.084   6.037   4.698   0.006  12.825
   35        2.084   6.038   4.698   0.006  12.826
   36        2.084   6.037   4.698   0.006  12.824
   37        2.084   6.037   4.698   0.006  12.825
   38        2.083   6.036   4.697   0.006  12.823
   39        2.084   6.038   4.698   0.006  12.826
   40        2.084   6.037   4.698   0.006  12.824

 magnetization (x)
# of ion       s       p       d       f       tot
    1        0.019   0.018   4.310   0.000   4.348
   34        0.019   0.018   4.343   0.000   4.381
   35        0.019   0.018   4.341   0.000   4.379
   36        0.019   0.018   4.343   0.000   4.381
   37        0.019   0.018   4.343   0.000   4.380
   38        0.019   0.018   4.344   0.000   4.382
   39        0.019   0.018   4.341   0.000   4.379
   40        0.019   0.018   4.343   0.000   4.381
```

Self-consistent, with LDAUU = 0.4 and LDAUJ = -0.4:

```
DAV:   9    -0.854361664528E+03    0.46370E-06   -0.14090E-06  6528   0.912E-03    0.140E-03
DAV:  10    -0.854361665274E+03   -0.74570E-06   -0.50345E-07  5440   0.739E-03
   1 F= -.85436167E+03 E0= -.85436167E+03  d E =-.349952E-36  mag=    40.0000

spin component  1
  0.9026  0.0001 -0.0001 -0.0045 -0.0001
  0.0001  0.9011 -0.0025 -0.0003 -0.0071
 -0.0001 -0.0025  0.9072  0.0001  0.0104
 -0.0045 -0.0003  0.0001  0.9261  0.0002
 -0.0001 -0.0071  0.0104  0.0002  0.9190
spin component  2
  0.0142  0.0004  0.0000 -0.0099 -0.0003
  0.0004  0.0170 -0.0069 -0.0008 -0.0104
  0.0000 -0.0069  0.0244  0.0007  0.0204
 -0.0099 -0.0008  0.0007  0.0602  0.0013
 -0.0003 -0.0104  0.0204  0.0013  0.0472
```

The traces are 4.5560 + 0.1630 = 4.7190.

Self-consistent, with LDAUU = -0.4 and LDAUJ = 0.4:

```
DAV:  10    -0.850873418013E+03    0.11679E-05   -0.56971E-07  5584   0.894E-03    0.875E-04
DAV:  11    -0.850873418327E+03   -0.31448E-06   -0.43987E-07  5096   0.713E-03
   1 F= -.85087342E+03 E0= -.85087342E+03  d E =-.686757E-19  mag=    40.0000

spin component  1
  0.8952  0.0001 -0.0001 -0.0049 -0.0001
  0.0001  0.8932 -0.0026 -0.0003 -0.0079
 -0.0001 -0.0026  0.9001  0.0001  0.0115
 -0.0049 -0.0003  0.0001  0.9210  0.0002
 -0.0001 -0.0079  0.0115  0.0002  0.9131
spin component  2
  0.0173  0.0005  0.0001 -0.0119 -0.0004
  0.0005  0.0206 -0.0084 -0.0009 -0.0127
  0.0001 -0.0084  0.0296  0.0008  0.0246
 -0.0119 -0.0009  0.0008  0.0731  0.0015
 -0.0004 -0.0127  0.0246  0.0015  0.0573
```

The traces are 4.5226 + 0.1979 = 4.7205.

For shifts of ±0.4 eV, χ₀ = (4.730 − 4.666) / 0.8 = 0.08000 and χ = (4.7376 − 4.7015) / 0.8 = 0.04512 electrons per eV. So U = 1/χ − 1/χ₀ = 22.16 − 12.50 = 9.66 eV, which the rounding of the printed numbers leaves uncertain by 0.11.

The energy falls by Nα + χα²/2, so the last cycles' energies give the same quantities by another road: χ₀ = (2 × (-852.6107592) − (-854.5050720) − (-850.7293768)) / 0.4² = 0.08081, and χ = (2 × (-852.6107520) − (-854.5019823) − (-850.7267734)) / 0.4² = 0.04532. From these U = 9.69 eV.

For Hund's J the two spins are counted apart. With the density held they are half the sum and half the difference of the charge and the moment.

| Run | Lowering of ↑ (eV) | Of ↓ (eV) | ↑ electrons | ↓ electrons |
| --- | --- | --- | --- | --- |
| bare | 0.4 | 0.4 | 4.5365 | 0.1935 |
| bare | -0.4 | -0.4 | 4.5040 | 0.1620 |
| bare | 0.4 | -0.4 | 4.5370 | 0.1620 |
| bare | -0.4 | 0.4 | 4.5035 | 0.1935 |
| screened | 0.4 | 0.4 | 4.5485 | 0.1891 |
| screened | -0.4 | -0.4 | 4.5311 | 0.1704 |
| screened | 0.4 | -0.4 | 4.5560 | 0.1630 |
| screened | -0.4 | 0.4 | 4.5226 | 0.1979 |

Half the sum of the two kinds of shift's slopes is the answer to ↑ alone, and half their difference that to ↓ alone. With a row for each spin that answers and a column for each that is shifted, χ₀ = [[0.0413, -0.0006], [0.0000, 0.0394]] and χ = [[0.0317, -0.0100], [-0.0101, 0.0335]]. Then f = χ⁻¹ − χ₀⁻¹ = [[10.57, 10.01], [10.52, 7.59]] eV, and J = (f↑↓ + f↓↑ − f↑↑ − f↓↓) / 4 = 0.59 eV. With no numerical error f↑↓ and f↓↑ would be equal. That formula weighs the two spins equally. Under opposite shifts they really change by a = 0.0418 and b = -0.0436 per eV, and with those weights J = −((f↑↑ − f↓↑)a + (f↑↓ − f↓↓)b) / (2(a − b)) = 0.60 eV. The latter is the one quoted, and moving the printed numbers at random by their rounding moves it by 0.081 eV.

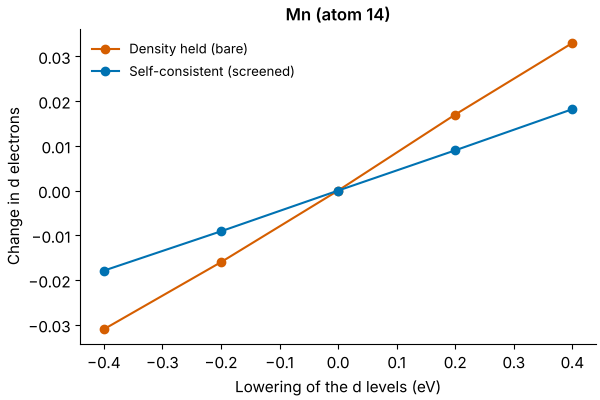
The electrons that one atom's shell gains as its levels are lowered, in the cell of 20 atoms. U is the inverse slope of the screened line less that of the bare one.

#### Results of the linear response

Mn (atom 14) has U = 9.66 eV in the cell of 40 atoms, from the counts. Its errors are 0.11 eV from the printed digits, 0.03 eV from the difference between counts and energies, 0.02 eV from halving the shift (by the energies), 0.00 eV from the change from the smaller cell, or 0.12 eV in quadrature. Its J is 0.60 ± 0.08 eV, with 0.08 from the printed digits, 0.01 from the weighting of the spins, 0.02 from the cell.

### The U that is adopted

All of this crystal's polymorphs share one U for each element, so that their results can be compared. It was fixed on polymorph S46, and is rounded to 0.1 eV. Mn takes the U that matches HSE06's moment, since a d shell's sharing of electrons with its neighbours sets bond lengths and magnetic couplings.

| Element | U (eV) | Fixed by |
| --- | --- | --- |
| Mn | 1.6 | HSE06's moment |

### Wall times of this state's scan and responses

```
VASP, r²SCAN+U at U = 4 eV, begun from free atoms: 20 atoms, 2×2×2 k-mesh, 222 s with any restarts, on 16 CPU cores (Intel(R) Xeon(R) Processor)
VASP, r²SCAN+U at U = 2 eV, begun from another U's orbitals: 20 atoms, 2×2×2 k-mesh, 131 s with any restarts, on 16 CPU cores (Intel(R) Xeon(R) Processor)
VASP, r²SCAN+U at U = 0 eV, begun from another U's orbitals: 20 atoms, 2×2×2 k-mesh, 120 s with any restarts, on 16 CPU cores (Intel(R) Xeon(R) Processor)
VASP, r²SCAN+U at U = 6 eV, begun from another U's orbitals: 20 atoms, 2×2×2 k-mesh, 139 s with any restarts, on 16 CPU cores (Intel(R) Xeon(R) Processor)
VASP, r²SCAN+U at U = 8 eV, begun from another U's orbitals: 20 atoms, 2×2×2 k-mesh, 117 s with any restarts, on 16 CPU cores (Intel(R) Xeon(R) Processor)
VASP, r²SCAN+U at U = 10 eV, begun from another U's orbitals: 20 atoms, 2×2×2 k-mesh, 150 s with any restarts, on 16 CPU cores (Intel(R) Xeon(R) Processor)
VASP, HSE06, begun from r²SCAN+U's orbitals: 20 atoms, 2×2×2 k-mesh, 2310 s with any restarts, on 16 CPU cores (Intel(R) Xeon(R) Processor)
VASP, r²SCAN's ground state, from free atoms: 20 atoms, 3×2×2 k-mesh, 186 s with any restarts, on 16 CPU cores (AMD EPYC)
VASP, r²SCAN, with the density held, after a shift of 0 eV on atom 14: 20 atoms, 3×2×2 k-mesh, 29 s with any restarts, on 16 CPU cores (AMD EPYC)
VASP, r²SCAN, with the density held, after a shift of 0.4 eV on atom 14: 20 atoms, 3×2×2 k-mesh, 41 s with any restarts, on 16 CPU cores (AMD EPYC)
VASP, r²SCAN, with the density held, after a shift of -0.4 eV on atom 14: 20 atoms, 3×2×2 k-mesh, 51 s with any restarts, on 16 CPU cores (AMD EPYC)
VASP, r²SCAN, self-consistent, after a shift of 0.4 eV on atom 14: 20 atoms, 3×2×2 k-mesh, 140 s with any restarts, on 16 CPU cores (AMD EPYC)
VASP, r²SCAN, self-consistent, after a shift of -0.4 eV on atom 14: 20 atoms, 3×2×2 k-mesh, 142 s with any restarts, on 16 CPU cores (AMD EPYC)
VASP, r²SCAN, with the density held, after a shift of 0.2 eV on atom 14: 20 atoms, 3×2×2 k-mesh, 52 s with any restarts, on 16 CPU cores (AMD EPYC)
VASP, r²SCAN, with the density held, after a shift of -0.2 eV on atom 14: 20 atoms, 3×2×2 k-mesh, 53 s with any restarts, on 16 CPU cores (AMD EPYC)
VASP, r²SCAN, self-consistent, after a shift of 0.2 eV on atom 14: 20 atoms, 3×2×2 k-mesh, 105 s with any restarts, on 16 CPU cores (AMD EPYC)
VASP, r²SCAN, self-consistent, after a shift of -0.2 eV on atom 14: 20 atoms, 3×2×2 k-mesh, 112 s with any restarts, on 16 CPU cores (AMD EPYC)
VASP, r²SCAN, with the density held, after opposite shifts of 0.4 eV on atom 14: 20 atoms, 3×2×2 k-mesh, 55 s with any restarts, on 16 CPU cores (AMD EPYC)
VASP, r²SCAN, with the density held, after opposite shifts of -0.4 eV on atom 14: 20 atoms, 3×2×2 k-mesh, 55 s with any restarts, on 16 CPU cores (AMD EPYC)
VASP, r²SCAN, self-consistent, after opposite shifts of 0.4 eV on atom 14: 20 atoms, 3×2×2 k-mesh, 104 s with any restarts, on 16 CPU cores (AMD EPYC)
VASP, r²SCAN, self-consistent, after opposite shifts of -0.4 eV on atom 14: 20 atoms, 3×2×2 k-mesh, 119 s with any restarts, on 16 CPU cores (AMD EPYC)
VASP, r²SCAN's ground state, from free atoms: 40 atoms, 2×2×2 k-mesh, 1764 s with any restarts, on 16 CPU cores (AMD EPYC)
VASP, r²SCAN, with the density held, after a shift of 0 eV on atom 14: 40 atoms, 2×2×2 k-mesh, 294 s with any restarts, on 16 CPU cores (AMD EPYC)
VASP, r²SCAN, with the density held, after a shift of 0.4 eV on atom 14: 40 atoms, 2×2×2 k-mesh, 404 s with any restarts, on 16 CPU cores (AMD EPYC)
VASP, r²SCAN, with the density held, after a shift of -0.4 eV on atom 14: 40 atoms, 2×2×2 k-mesh, 408 s with any restarts, on 16 CPU cores (AMD EPYC)
VASP, r²SCAN, self-consistent, after a shift of 0.4 eV on atom 14: 40 atoms, 2×2×2 k-mesh, 942 s with any restarts, on 16 CPU cores (AMD EPYC)
VASP, r²SCAN, self-consistent, after a shift of -0.4 eV on atom 14: 40 atoms, 2×2×2 k-mesh, 821 s with any restarts, on 16 CPU cores (AMD EPYC)
VASP, r²SCAN, with the density held, after opposite shifts of 0.4 eV on atom 14: 40 atoms, 2×2×2 k-mesh, 403 s with any restarts, on 16 CPU cores (AMD EPYC)
VASP, r²SCAN, with the density held, after opposite shifts of -0.4 eV on atom 14: 40 atoms, 2×2×2 k-mesh, 400 s with any restarts, on 16 CPU cores (AMD EPYC)
VASP, r²SCAN, self-consistent, after opposite shifts of 0.4 eV on atom 14: 40 atoms, 2×2×2 k-mesh, 681 s with any restarts, on 16 CPU cores (AMD EPYC)
VASP, r²SCAN, self-consistent, after opposite shifts of -0.4 eV on atom 14: 40 atoms, 2×2×2 k-mesh, 721 s with any restarts, on 16 CPU cores (AMD EPYC)
```

### Limits

The open shells' moments start parallel. That need not be the lowest spin order, so gaps in another order or on another k-mesh will differ. There is no spin–orbit coupling, and the atoms are held where r²SCAN+rVV10 put them. The runs leave out rVV10. A U belongs to the projectors on which it acts, here those of VASP's Mn_sv_GW, and doesn't carry over to another code or another PAW file. Only the atoms named were shifted. Any other kind of site may answer differently, which the errors leave out. A matched U is a fit to HSE06, and the linear response's is a curvature of r²SCAN's energy, so the two need not agree, and neither's error covers their difference.

## Charges and bonding of FrMnCl3 in polymorph S46

It is one ordered structure, in space group P1.

Bader's analysis divides space at the surfaces across which the electron density has no gradient, so that each nucleus has a basin. The basins were found in the density of all electrons, rebuilt from the projector-augmented waves, with the weights of Yu and Trinkle in critic2. The smooth valence density was then added up in them, since a grid can't resolve the cusps at the nuclei.

The cell has 20 atoms, and these vectors in Å, which fix the axes x, y and z and all fractional coordinates: a₁ = (7.3077, 0.0000, 0.0000); a₂ = (3.6390, 8.8553, 0.0000); a₃ = (3.6378, 0.1987, 8.8603). The density is that of r²SCAN+rVV10 in VASP at 600 eV, on a 4×3×3 mesh of k-points, and is tabulated on a grid of 128×160×160 points. A Hubbard U − J of 1.6 eV on the d shell of Mn is added, as calculated in VASP for this composition, chosen within the range tried to match HSE06's moment, and the structure is kept as it was relaxed, without a U and with the relaxation's own spins. The spins are in the lowest collinear order that was found for a cell of 20 atoms, with opposed sublattices.

```
       N       E                     dE             d eps       ncg     rms          rms(c)
DAV:   1     0.298582789846E+04    0.29858E+04   -0.80604E+04  9320   0.187E+03
DAV:   2     0.241268486497E+03   -0.27446E+04   -0.26605E+04 14864   0.104E+03
DAV:   3    -0.361373715901E+03   -0.60264E+03   -0.56814E+03 16280   0.533E+02
DAV:   4    -0.459921653533E+03   -0.98548E+02   -0.96057E+02 16352   0.273E+02
DAV:   5    -0.471393031077E+03   -0.11471E+02   -0.11257E+02 16360   0.122E+02
DAV:   6    -0.473302391176E+03   -0.19094E+01   -0.18777E+01 16180   0.373E+01    0.258E+01
DAV:   7    -0.419686341339E+03    0.53616E+02   -0.55372E+01 15024   0.873E+01    0.101E+01
DAV:   8    -0.418913836760E+03    0.77250E+00   -0.10680E+01 16040   0.350E+01    0.714E+00
DAV:   9    -0.418578297118E+03    0.33554E+00   -0.38807E+00 15192   0.266E+01    0.451E+00
DAV:  10    -0.418629802476E+03   -0.51505E-01   -0.10011E+00 14472   0.745E+00    0.274E+00
DAV:  11    -0.418686603910E+03   -0.56801E-01   -0.38127E-01 11928   0.154E+01    0.968E-01
DAV:  12    -0.418682550785E+03    0.40531E-02   -0.80441E-02 14804   0.544E+00    0.569E-01
DAV:  13    -0.418684710922E+03   -0.21601E-02   -0.26371E-02 16112   0.170E+00    0.313E-01
DAV:  14    -0.418685334913E+03   -0.62399E-03   -0.41733E-03 15848   0.673E-01    0.187E-01
DAV:  15    -0.418685158039E+03    0.17687E-03   -0.22089E-03 15432   0.701E-01    0.108E-01
DAV:  16    -0.418685162254E+03   -0.42159E-05   -0.69843E-04 15112   0.232E-01    0.633E-02
DAV:  17    -0.418684917407E+03    0.24485E-03   -0.20992E-04 14920   0.216E-01    0.277E-02
DAV:  18    -0.418684908785E+03    0.86218E-05   -0.27506E-05  8272   0.704E-02    0.246E-02
DAV:  19    -0.418684998415E+03   -0.89630E-04   -0.25562E-05  7584   0.565E-02    0.117E-02
DAV:  20    -0.418685002004E+03   -0.35893E-05   -0.96924E-06  6336   0.700E-02
   1 F= -.41868500E+03 E0= -.41868500E+03  d E =-.157527E-18  mag=     0.0000
```

This is critic2's table, with the atoms in order of atomic number. Volumes are in bohr³, each of 0.14818 Å³. The last column has the valence electrons in each basin, and the columns cp, ncp and mult, which label the sites, aren't used. Nor are Pop and Lap, the sums of the whole density and its Laplacian, which the cusps spoil.

```
* Integrated atomic properties
# Integrable properties 1 to 4
# Id   cp   ncp   Name  Z   mult     Volume            Pop             Lap          electrons
  1    1    1      Cl   17  --   2.04304618E+02  1.76885417E+01  1.50325846E+00  7.77045876E+00
  2    2    2      Cl   17  --   2.04662062E+02  1.77361181E+01  5.54031783E-02  7.77312548E+00
  3    3    3      Cl   17  --   2.06857216E+02  1.76609906E+01 -9.17658694E-01  7.77243405E+00
  4    4    4      Cl   17  --   2.05494251E+02  1.76839348E+01 -7.60550475E-01  7.77224576E+00
  5    5    5      Cl   17  --   2.04828147E+02  1.76815946E+01 -1.04435104E-01  7.77163724E+00
  6    6    6      Cl   17  --   2.04918300E+02  1.75229337E+01  1.68787165E-01  7.77135855E+00
  7    7    7      Cl   17  --   2.05730257E+02  1.74749474E+01  3.95313432E+00  7.77070156E+00
  8    8    8      Cl   17  --   2.05867192E+02  1.75516013E+01 -8.30379060E+00  7.77183695E+00
  9    9    9      Cl   17  --   2.05836806E+02  1.77958869E+01  4.37145322E+00  7.77192472E+00
  10   10   10     Cl   17  --   2.05522271E+02  1.76031895E+01 -4.25091639E+00  7.77175838E+00
  11   11   11     Cl   17  --   2.05521057E+02  1.76550441E+01 -9.84955514E-02  7.77199163E+00
  12   12   12     Cl   17  --   2.05860669E+02  1.74801548E+01  2.46329018E-01  7.77341054E+00
  13   13   13     Mn   25  --   7.35245379E+01  2.59641353E+01 -1.42587864E+00  1.35763464E+01
  14   14   14     Mn   25  --   7.37781392E+01  2.34401835E+01 -5.83297728E-01  1.35760377E+01
  15   15   15     Mn   25  --   7.33266880E+01  2.31834080E+01 -2.80532955E-01  1.35765202E+01
  16   16   16     Mn   25  --   7.36656504E+01  2.32775922E+01 -6.33897126E-01  1.35765170E+01
  17   17   17     Fr   87  --   2.77263809E+02  8.83819783E+01 -2.54349958E+00  8.10803586E+00
  18   18   18     Fr   87  --   2.77508070E+02  7.98989289E+01  4.17848179E+00  8.10799306E+00
  19   19   19     Fr   87  --   2.77414275E+02  8.02901182E+01 -3.58163333E+00  8.10783496E+00
  20   20   20     Fr   87  --   2.77416755E+02  8.13021409E+01  9.00773902E+00  8.10783370E+00
------------------------------------------------------------------------------------------------
  Sum                            3.86930077E+03  6.37273423E+02 -2.76205725E-11  1.80000002E+02
```

critic2 took 12.4 s, reading the grids included, with 16 threads (AMD EPYC).

The basins hold 180.000 of the cell's 180 valence electrons, and fill 573.37 of its 573.37 Å³. An atom's charge is the valence count that the calculation gives it, less the electrons N in its basin. Its radius is that of a sphere of the basin's volume.

The moments are sums of VASP's spin density in soft-edged spheres round the atoms, as large as can be without overlapping (radii Mn 1.13 Å). They miss the spin between the spheres, so they can lie below VASP's projected moments.

| Site | Atoms | Fractional position | Valence | N | Charge (e) | Volume (Å³) | Radius (Å) | Moment in a sphere (μB) |
| --- | --- | --- | --- | --- | --- | --- | --- | --- |
| Fr1 | 1 | 0.164 0.232 0.483 | 9 | 8.108 | +0.892 | 41.09 | 2.14 | 0.00 |
| Fr2 | 1 | 0.833 0.316 0.065 | 9 | 8.108 | +0.892 | 41.12 | 2.14 | 0.00 |
| Fr3 | 1 | 0.168 0.734 0.984 | 9 | 8.108 | +0.892 | 41.11 | 2.14 | 0.00 |
| Fr4 | 1 | 0.835 0.816 0.567 | 9 | 8.108 | +0.892 | 41.11 | 2.14 | 0.00 |
| Mn1 | 1 | 0.499 0.775 0.275 | 15 | 13.576 | +1.424 | 10.90 | 1.38 | +4.45 |
| Mn2 | 1 | 0.504 0.525 0.525 | 15 | 13.576 | +1.424 | 10.93 | 1.38 | -4.45 |
| Mn3 | 1 | 0.501 0.026 0.027 | 15 | 13.576 | +1.424 | 10.87 | 1.37 | -4.45 |
| Mn4 | 1 | 0.497 0.274 0.774 | 15 | 13.576 | +1.424 | 10.92 | 1.38 | +4.45 |
| Cl1 | 1 | 0.660 0.476 0.726 | 7 | 7.771 | -0.771 | 30.27 | 1.93 | 0.00 |
| Cl2 | 1 | 0.182 0.982 0.229 | 7 | 7.773 | -0.773 | 30.33 | 1.93 | 0.00 |
| Cl3 | 1 | 0.182 0.478 0.731 | 7 | 7.772 | -0.772 | 30.65 | 1.94 | 0.00 |
| Cl4 | 1 | 0.819 0.572 0.319 | 7 | 7.772 | -0.772 | 30.45 | 1.94 | 0.00 |
| Cl5 | 1 | 0.350 0.069 0.815 | 7 | 7.772 | -0.772 | 30.35 | 1.94 | 0.00 |
| Cl6 | 1 | 0.660 0.976 0.228 | 7 | 7.771 | -0.771 | 30.37 | 1.94 | 0.00 |
| Cl7 | 1 | 0.661 0.242 0.491 | 7 | 7.771 | -0.771 | 30.49 | 1.94 | 0.00 |
| Cl8 | 1 | 0.343 0.808 0.559 | 7 | 7.772 | -0.772 | 30.51 | 1.94 | 0.00 |
| Cl9 | 1 | 0.649 0.743 0.991 | 7 | 7.772 | -0.772 | 30.50 | 1.94 | 0.00 |
| Cl10 | 1 | 0.338 0.308 0.060 | 7 | 7.772 | -0.772 | 30.46 | 1.94 | 0.00 |
| Cl11 | 1 | 0.340 0.574 0.323 | 7 | 7.772 | -0.772 | 30.46 | 1.94 | 0.00 |
| Cl12 | 1 | 0.817 0.073 0.828 | 7 | 7.773 | -0.773 | 30.51 | 1.94 | 0.00 |

For an error bar the charges were found again in r²SCAN+U with lighter settings: 500 eV, a 2×1×1 mesh, a grid of 108×144×144 points and no rVV10.

```
* Integrated atomic properties
# Integrable properties 1 to 4
# Id   cp   ncp   Name  Z   mult     Volume            Pop             Lap          electrons
  1    1    1      Cl   17  --   2.04299990E+02  1.74019732E+01 -1.47115066E+00  7.77302065E+00
  2    2    2      Cl   17  --   2.04568264E+02  1.76451860E+01  1.30995747E+00  7.77526449E+00
  3    3    3      Cl   17  --   2.06754984E+02  1.77761949E+01  1.43034005E+00  7.77456120E+00
  4    4    4      Cl   17  --   2.05392678E+02  1.75235484E+01  2.38826088E-01  7.77435814E+00
  5    5    5      Cl   17  --   2.04836978E+02  1.77876993E+01 -1.93508680E+00  7.77424566E+00
  6    6    6      Cl   17  --   2.04910184E+02  1.77197998E+01  7.37101072E-01  7.77399021E+00
  7    7    7      Cl   17  --   2.05842262E+02  1.76982505E+01  1.26868574E+00  7.77390917E+00
  8    8    8      Cl   17  --   2.05990051E+02  1.73783729E+01  8.72672649E+00  7.77503799E+00
  9    9    9      Cl   17  --   2.05973614E+02  1.86628933E+01 -5.16984896E+00  7.77516922E+00
  10   10   10     Cl   17  --   2.05632675E+02  1.73628072E+01  9.05768261E+00  7.77495560E+00
  11   11   11     Cl   17  --   2.05518202E+02  1.74026109E+01 -2.80093909E-01  7.77459951E+00
  12   12   12     Cl   17  --   2.05776478E+02  1.75433524E+01  4.55300906E-01  7.77558825E+00
  13   13   13     Mn   25  --   7.33532235E+01  2.25392872E+01 -1.17758648E-01  1.35700988E+01
  14   14   14     Mn   25  --   7.36061449E+01  2.26477811E+01 -2.25048105E-01  1.35697621E+01
  15   15   15     Mn   25  --   7.31540058E+01  2.62839268E+01 -2.63134940E+00  1.35701835E+01
  16   16   16     Mn   25  --   7.34941074E+01  2.25019877E+01 -2.30055048E-01  1.35702664E+01
  17   17   17     Fr   87  --   2.77409727E+02  7.91474108E+01 -8.52641796E-01  8.10636602E+00
  18   18   18     Fr   87  --   2.77658927E+02  7.95948037E+01 -8.26131199E+00  8.10634994E+00
  19   19   19     Fr   87  --   2.77569948E+02  8.39104885E+01  6.14380887E+00  8.10615557E+00
  20   20   20     Fr   87  --   2.77558324E+02  8.00010252E+01 -8.19408396E+00  8.10611986E+00
------------------------------------------------------------------------------------------------
  Sum                            3.86930077E+03  6.28529400E+02 -1.43014489E-11  1.80000002E+02
```

critic2 took 7.6 s, reading the grids included, with 16 threads (AMD EPYC).

Then they were found with those settings in the hybrid HSE06, with no U.

```
       N       E                     dE             d eps       ncg     rms          rms(c)
DAV:   1    -0.127093730964E+03   -0.12709E+03   -0.26406E+00  1384   0.139E+01    0.566E+00
DAV:   2    -0.127121319274E+03   -0.27588E-01   -0.21317E-01  1712   0.395E+00    0.528E+00
DAV:   3    -0.127122549188E+03   -0.12299E-02   -0.24332E-02  1680   0.182E+00    0.419E+00
DAV:   4    -0.127122379684E+03    0.16950E-03   -0.44014E-03   800   0.645E-01    0.315E+00
DAV:   5    -0.127122146972E+03    0.23271E-03   -0.23723E-03   976   0.343E-01    0.236E+00
DAV:   6    -0.127121965933E+03    0.18104E-03   -0.56551E-04   760   0.348E-01    0.176E+00
DAV:   7    -0.127121862983E+03    0.10295E-03   -0.44025E-04   736   0.268E-01    0.132E+00
DAV:   8    -0.127121824168E+03    0.38815E-04   -0.37203E-04   688   0.348E-01    0.985E-01
DAV:   9    -0.127121844639E+03   -0.20471E-04   -0.57809E-04   712   0.257E-01    0.735E-01
DAV:  10    -0.127121860694E+03   -0.16056E-04   -0.26520E-04   640   0.295E-01    0.546E-01
DAV:  11    -0.127121881047E+03   -0.20353E-04   -0.24511E-04   640   0.221E-01    0.405E-01
DAV:  12    -0.127121900704E+03   -0.19657E-04   -0.19454E-04   640   0.257E-01    0.299E-01
DAV:  13    -0.127121919187E+03   -0.18483E-04   -0.16586E-04   640   0.190E-01    0.221E-01
DAV:  14    -0.127121934308E+03   -0.15121E-04   -0.12993E-04   640   0.214E-01
   1 F= -.12712193E+03 E0= -.12712193E+03  d E =-.388268E-13  mag=     0.0000
```

```
* Integrated atomic properties
# Integrable properties 1 to 4
# Id   cp   ncp   Name  Z   mult     Volume            Pop             Lap          electrons
  1    1    1      Cl   17  --   2.04320355E+02  1.74002114E+01 -1.45188670E+00  7.77127492E+00
  2    2    2      Cl   17  --   2.04592777E+02  1.76437918E+01  1.32749164E+00  7.77393080E+00
  3    3    3      Cl   17  --   2.06782506E+02  1.77747821E+01  1.41365390E+00  7.77319304E+00
  4    4    4      Cl   17  --   2.05416598E+02  1.75221725E+01  2.47816442E-01  7.77302540E+00
  5    5    5      Cl   17  --   2.04864264E+02  1.77860889E+01 -2.18286355E+00  7.77270023E+00
  6    6    6      Cl   17  --   2.04936728E+02  1.77181128E+01  5.31240840E-01  7.77236841E+00
  7    7    7      Cl   17  --   2.05861576E+02  1.76966366E+01  1.33947765E+00  7.77233138E+00
  8    8    8      Cl   17  --   2.06014200E+02  1.73768690E+01  8.61141700E+00  7.77360138E+00
  9    9    9      Cl   17  --   2.05994561E+02  1.86612844E+01 -4.80998503E+00  7.77363686E+00
  10   10   10     Cl   17  --   2.05656502E+02  1.73612893E+01  8.95572057E+00  7.77348832E+00
  11   11   11     Cl   17  --   2.05545157E+02  1.74009917E+01 -2.75209893E-01  7.77301672E+00
  12   12   12     Cl   17  --   2.05803267E+02  1.75419643E+01  4.12229733E-01  7.77426173E+00
  13   13   13     Mn   25  --   7.37628154E+01  2.25457367E+01 -1.11970687E-01  1.35764877E+01
  14   14   14     Mn   25  --   7.40124455E+01  2.26541288E+01 -1.85269865E-01  1.35760665E+01
  15   15   15     Mn   25  --   7.35677954E+01  2.62906425E+01 -2.05171783E+00  1.35767936E+01
  16   16   16     Mn   25  --   7.39024321E+01  2.25084055E+01 -2.22143418E-01  1.35766235E+01
  17   17   17     Fr   87  --   2.76924952E+02  7.91455799E+01 -9.33071861E-01  8.10439772E+00
  18   18   18     Fr   87  --   2.77176699E+02  7.95929890E+01 -8.18322265E+00  8.10440248E+00
  19   19   19     Fr   87  --   2.77088469E+02  8.39086465E+01  5.64420292E+00  8.10422681E+00
  20   20   20     Fr   87  --   2.77076670E+02  7.99992028E+01 -8.07590921E+00  8.10417482E+00
------------------------------------------------------------------------------------------------
  Sum                            3.86930077E+03  6.28529527E+02 -2.65867328E-11  1.80000002E+02
```

The error bar is the root of the sum of the squares of the two changes in each element's mean. It covers the settings and the choice between these two functionals, and not the choice of how to divide space.

| Element | First run (e) | Lighter settings (e) | HSE06 (e) | ± |
| --- | --- | --- | --- | --- |
| Fr | +0.892 | +0.894 | +0.896 | 0.003 |
| Mn | +1.424 | +1.430 | +1.424 | 0.009 |
| Cl | -0.772 | -0.775 | -0.773 | 0.003 |

Hirshfeld's rule divides space otherwise. It shares the density at each point among the atoms in proportion to their free, neutral densities, and usually gives smaller charges. Here it was applied to the smooth valence density of the first run.

```
* Integrated atomic properties
# Integrable properties 1 to 4
# Id   cp   ncp   Name  Z   mult     Volume            Pop             Lap          electrons
  1    1    1      Cl   17  --   1.54936154E+02  1.70689050E+01 -1.25750744E+00  7.15737355E+00
  2    2    2      Cl   17  --   1.55390019E+02  1.71233800E+01 -1.26212558E+00  7.16653321E+00
  3    3    3      Cl   17  --   1.56614825E+02  1.70477356E+01 -1.26210352E+00  7.16534792E+00
  4    4    4      Cl   17  --   1.55900849E+02  1.70708894E+01 -1.26097592E+00  7.16536098E+00
  5    5    5      Cl   17  --   1.55384480E+02  1.70648642E+01 -1.25652401E+00  7.16128348E+00
  6    6    6      Cl   17  --   1.55361717E+02  1.69044833E+01 -1.25543103E+00  7.15937126E+00
  7    7    7      Cl   17  --   1.56003423E+02  1.68610613E+01 -1.26075161E+00  7.16307583E+00
  8    8    8      Cl   17  --   1.56112136E+02  1.69388555E+01 -1.26116287E+00  7.16527437E+00
  9    9    9      Cl   17  --   1.56072592E+02  1.71831147E+01 -1.26053693E+00  7.16536512E+00
  10   10   10     Cl   17  --   1.55917320E+02  1.69899422E+01 -1.26227866E+00  7.16472597E+00
  11   11   11     Cl   17  --   1.55634715E+02  1.70370356E+01 -1.25600655E+00  7.16039381E+00
  12   12   12     Cl   17  --   1.56017517E+02  1.68677886E+01 -1.26326961E+00  7.16716688E+00
  13   13   13     Mn   25  --   1.41952762E+02  2.71649597E+01  1.94313707E+00  1.47614260E+01
  14   14   14     Mn   25  --   1.42538740E+02  2.46385948E+01  1.96019064E+00  1.47588258E+01
  15   15   15     Mn   25  --   1.41541141E+02  2.43857941E+01  1.96152318E+00  1.47630677E+01
  16   16   16     Mn   25  --   1.42239946E+02  2.44768456E+01  1.95796010E+00  1.47600805E+01
  17   17   17     Fr   87  --   3.57692260E+02  8.90259521E+01  1.82373704E+00  8.74892918E+00
  18   18   18     Fr   87  --   3.57985049E+02  8.05425911E+01  1.82242659E+00  8.74856722E+00
  19   19   19     Fr   87  --   3.58003227E+02  8.09342613E+01  1.82486472E+00  8.74887405E+00
  20   20   20     Fr   87  --   3.58001896E+02  8.19463687E+01  1.82483438E+00  8.74895960E+00
------------------------------------------------------------------------------------------------
  Sum                            3.86930077E+03  6.37273423E+02 -3.02294634E-10  1.80000002E+02
```

critic2 took 30.6 s, reading the grids included, with 16 threads (AMD EPYC).

| Element | Valence | Mean N | Hirshfeld charge (e) | Bader charge (e) |
| --- | --- | --- | --- | --- |
| Fr | 9 | 8.749 | +0.251 | +0.892 |
| Mn | 15 | 14.761 | +0.239 | +1.424 |
| Cl | 7 | 7.163 | -0.163 | -0.772 |

The nominal charges are oxidation states that were assumed with the composition, and not calculated, so they need not be this structure's. Against them the mean Bader charges are Fr +0.89 for +1 (89%), Mn +1.42 for +2 (71%) and Cl -0.77 for -1 (77%).

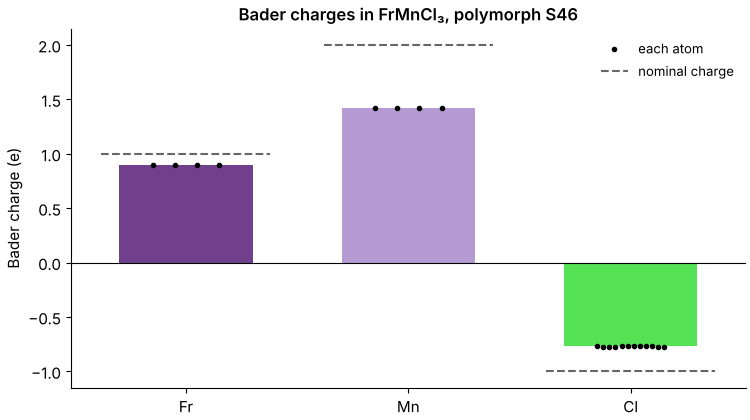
The Bader charge of each atom (dots) and each element's mean (bars), with the assumed nominal charges (dashed).

Neighbours are pairs with no third atom in the sphere that they span, and within 1.2 times either atom's nearest distance, with each distance scaled by the two covalent radii. A contact with under a fifth of the density of the densest one between the same elements is left out, as is one whose line dips twice. Along each pair's straight line the density of all electrons was interpolated, and its least value found. That lies close to the bond critical point of an unbent bond. It is low where closed shells touch, and higher where electrons are shared. Its place divides the distance into two radii.

| Pair | Distance (Å) | In the cell | Least density (e/Å³) | First radius (Å) | Second radius (Å) |
| --- | --- | --- | --- | --- | --- |
| Mn2–Cl1 | 2.487 | 1 | 0.328 | 1.12 | 1.37 |
| Mn4–Cl5 | 2.487 | 1 | 0.329 | 1.12 | 1.37 |
| Mn1–Cl11 | 2.497 | 1 | 0.322 | 1.12 | 1.37 |
| Mn3–Cl6 | 2.509 | 1 | 0.314 | 1.13 | 1.38 |
| Mn4–Cl3 | 2.512 | 1 | 0.312 | 1.13 | 1.38 |
| Mn3–Cl10 | 2.515 | 1 | 0.310 | 1.13 | 1.38 |
| Mn3–Cl12 | 2.516 | 1 | 0.310 | 1.13 | 1.38 |
| Mn1–Cl6 | 2.526 | 1 | 0.304 | 1.14 | 1.39 |
| Mn2–Cl7 | 2.530 | 1 | 0.301 | 1.14 | 1.39 |
| Mn4–Cl7 | 2.533 | 1 | 0.299 | 1.14 | 1.39 |
| Mn1–Cl9 | 2.534 | 1 | 0.299 | 1.14 | 1.39 |
| Mn3–Cl2 | 2.535 | 1 | 0.298 | 1.14 | 1.39 |
| Mn2–Cl8 | 2.536 | 1 | 0.297 | 1.14 | 1.39 |
| Mn3–Cl9 | 2.536 | 1 | 0.297 | 1.14 | 1.39 |
| Mn4–Cl1 | 2.536 | 1 | 0.297 | 1.14 | 1.39 |
| Mn2–Cl4 | 2.538 | 1 | 0.296 | 1.14 | 1.40 |
| Mn1–Cl8 | 2.540 | 1 | 0.295 | 1.14 | 1.40 |
| Mn1–Cl4 | 2.542 | 1 | 0.294 | 1.14 | 1.40 |
| Mn2–Cl11 | 2.546 | 1 | 0.291 | 1.15 | 1.40 |
| Mn1–Cl2 | 2.549 | 1 | 0.290 | 1.15 | 1.40 |
| Mn4–Cl10 | 2.558 | 1 | 0.284 | 1.15 | 1.41 |
| Mn3–Cl5 | 2.564 | 1 | 0.281 | 1.15 | 1.41 |
| Mn2–Cl3 | 2.569 | 1 | 0.279 | 1.16 | 1.41 |
| Mn4–Cl12 | 2.572 | 1 | 0.277 | 1.16 | 1.41 |
| Mn2–Mn4 | 3.090 | 1 | 0.108 | 1.54 | 1.54 |
| Mn1–Mn3 | 3.097 | 1 | 0.107 | 1.55 | 1.55 |
| Mn1–Mn2 | 3.101 | 1 | 0.106 | 1.55 | 1.55 |
| Mn3–Mn4 | 3.102 | 1 | 0.106 | 1.55 | 1.55 |
| Fr2–Cl12 | 3.569 | 1 | 0.071 | 1.86 | 1.71 |
| Fr3–Cl9 | 3.574 | 1 | 0.070 | 1.86 | 1.72 |
| Fr1–Cl7 | 3.611 | 1 | 0.066 | 1.88 | 1.73 |
| Fr4–Cl5 | 3.617 | 1 | 0.065 | 1.88 | 1.74 |
| Fr1–Cl2 | 3.623 | 1 | 0.064 | 1.88 | 1.74 |
| Fr4–Cl11 | 3.625 | 1 | 0.064 | 1.89 | 1.74 |
| Fr1–Cl1 | 3.628 | 1 | 0.064 | 1.89 | 1.74 |
| Fr2–Cl10 | 3.639 | 1 | 0.062 | 1.89 | 1.75 |
| Fr3–Cl6 | 3.644 | 1 | 0.062 | 1.89 | 1.75 |
| Fr3–Cl2 | 3.647 | 1 | 0.062 | 1.90 | 1.75 |
| Fr4–Cl4 | 3.650 | 1 | 0.061 | 1.90 | 1.75 |
| Fr4–Cl8 | 3.654 | 1 | 0.061 | 1.90 | 1.75 |
| Fr4–Cl8 | 3.656 | 1 | 0.061 | 1.90 | 1.75 |
| Fr3–Cl3 | 3.668 | 1 | 0.059 | 1.91 | 1.76 |
| Fr2–Cl10 | 3.671 | 1 | 0.059 | 1.91 | 1.76 |
| Fr2–Cl4 | 3.675 | 1 | 0.059 | 1.91 | 1.76 |
| Fr1–Cl3 | 3.677 | 1 | 0.058 | 1.91 | 1.76 |
| Fr1–Cl6 | 3.688 | 1 | 0.057 | 1.92 | 1.77 |
| Fr3–Cl1 | 3.688 | 1 | 0.057 | 1.92 | 1.77 |
| Fr2–Cl11 | 3.698 | 1 | 0.056 | 1.92 | 1.78 |
| Fr1–Cl7 | 3.700 | 1 | 0.056 | 1.92 | 1.78 |
| Fr2–Cl5 | 3.709 | 1 | 0.055 | 1.93 | 1.78 |
| Fr4–Cl12 | 3.721 | 1 | 0.054 | 1.93 | 1.79 |
| Fr3–Cl9 | 3.737 | 1 | 0.052 | 1.94 | 1.79 |
| Fr2–Cl2 | 3.789 | 1 | 0.045 | 1.97 | 1.82 |
| Fr1–Cl10 | 3.791 | 1 | 0.045 | 1.97 | 1.82 |
| Fr2–Cl3 | 3.792 | 1 | 0.044 | 1.97 | 1.82 |
| Fr3–Cl4 | 3.792 | 1 | 0.044 | 1.97 | 1.82 |
| Fr3–Cl11 | 3.795 | 1 | 0.044 | 1.97 | 1.82 |
| Fr3–Cl12 | 3.796 | 1 | 0.044 | 1.97 | 1.82 |
| Fr1–Cl8 | 3.800 | 1 | 0.044 | 1.98 | 1.82 |
| Fr1–Cl4 | 3.801 | 1 | 0.044 | 1.98 | 1.82 |
| Fr4–Cl9 | 3.802 | 1 | 0.043 | 1.98 | 1.82 |
| Fr4–Cl3 | 3.803 | 1 | 0.043 | 1.98 | 1.83 |
| Fr1–Cl5 | 3.807 | 1 | 0.043 | 1.98 | 1.83 |
| Fr2–Cl1 | 3.812 | 1 | 0.043 | 1.98 | 1.83 |
| Fr2–Cl7 | 3.812 | 1 | 0.043 | 1.98 | 1.83 |
| Fr2–Cl6 | 3.814 | 1 | 0.043 | 1.98 | 1.83 |
| Fr4–Cl6 | 3.814 | 1 | 0.042 | 1.98 | 1.83 |
| Fr3–Cl10 | 3.815 | 1 | 0.043 | 1.98 | 1.83 |
| Fr3–Cl8 | 3.816 | 1 | 0.043 | 1.98 | 1.83 |
| Fr4–Cl1 | 3.816 | 1 | 0.042 | 1.98 | 1.83 |
| Fr4–Cl2 | 3.819 | 1 | 0.042 | 1.99 | 1.83 |
| Fr4–Cl7 | 3.819 | 1 | 0.042 | 1.99 | 1.83 |
| Fr1–Cl12 | 3.822 | 1 | 0.042 | 1.99 | 1.83 |
| Fr3–Cl5 | 3.824 | 1 | 0.042 | 1.99 | 1.84 |
| Fr2–Cl9 | 3.828 | 1 | 0.042 | 1.99 | 1.84 |
| Fr1–Cl11 | 3.845 | 1 | 0.040 | 2.00 | 1.85 |

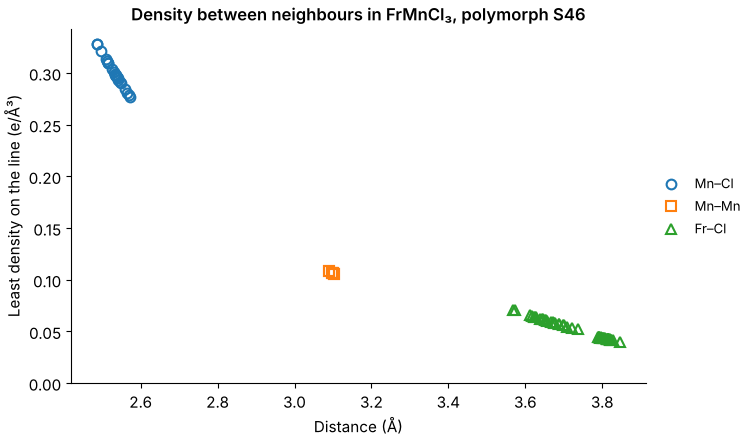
The least electron density on the straight line between each pair of neighbours, against their distance.

This is the density in e/Å³ along the densest contact of each pair of elements, against the share of the way from the first atom to the second.

| Share | Mn–Cl, 2.49 Å | Mn–Mn, 3.09 Å | Fr–Cl, 3.57 Å |
| --- | --- | --- | --- |
| 0.15 | 16.4 | 9.54 | 11.1 |
| 0.20 | 7.8 | 3.22 | 3.12 |
| 0.25 | 3.22 | 1.08 | 1.35 |
| 0.30 | 1.35 | 0.416 | 0.706 |
| 0.35 | 0.637 | 0.209 | 0.369 |
| 0.40 | 0.386 | 0.14 | 0.192 |
| 0.45 | 0.329 | 0.115 | 0.106 |
| 0.50 | 0.367 | 0.108 | 0.0734 |
| 0.55 | 0.478 | 0.115 | 0.0784 |
| 0.60 | 0.669 | 0.14 | 0.122 |
| 0.65 | 0.958 | 0.209 | 0.222 |
| 0.70 | 1.35 | 0.416 | 0.429 |
| 0.75 | 1.79 | 1.08 | 0.816 |
| 0.80 | 2.28 | 3.22 | 1.43 |
| 0.85 | 5.42 | 9.54 | 2.1 |

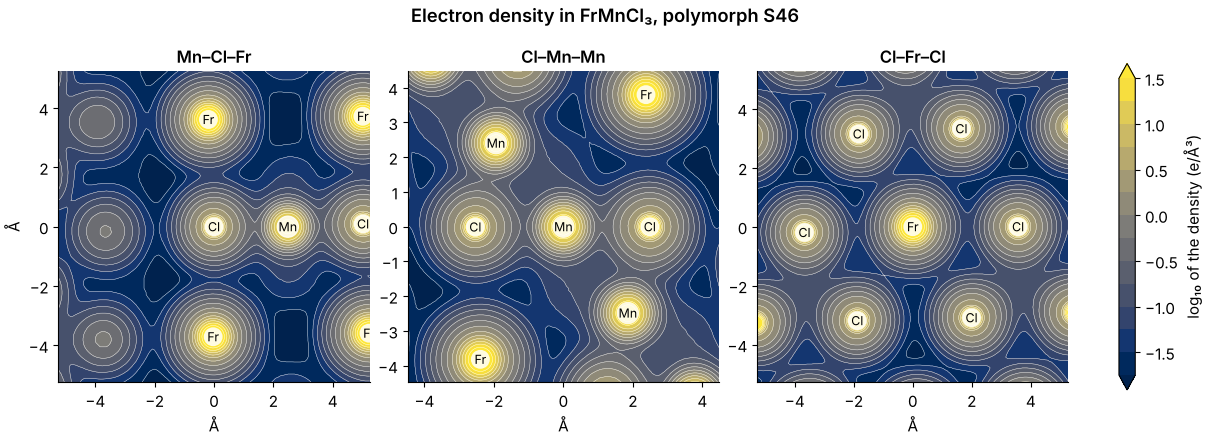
The density of all electrons in planes through Mn–Cl–Fr, Cl–Mn–Mn and Cl–Fr–Cl, with contours a quarter of a decade apart. Atoms within 0.35 Å of a plane are labelled.

The electron localisation function, ELF, is near 1 where electrons pair, 0.5 in a uniform gas, and near 0 between closed shells. It was found from the smooth valence orbitals, as the mean of the two spins', on a grid of 48×60×60 points, so it is only qualitative near a nucleus, and means nothing inside the cores. These are its values along the same lines.

| Share | Mn–Cl | Mn–Mn | Fr–Cl |
| --- | --- | --- | --- |
| 0.25 | 0.63 | 0.34 | 0.90 |
| 0.30 | 0.39 | 0.14 | 0.87 |
| 0.35 | 0.17 | 0.09 | 0.80 |
| 0.40 | 0.11 | 0.08 | 0.58 |
| 0.45 | 0.21 | 0.09 | 0.18 |
| 0.50 | 0.43 | 0.10 | 0.05 |
| 0.55 | 0.65 | 0.09 | 0.07 |
| 0.60 | 0.80 | 0.08 | 0.33 |
| 0.65 | 0.85 | 0.09 | 0.70 |
| 0.70 | 0.86 | 0.14 | 0.84 |
| 0.75 | 0.83 | 0.34 | 0.88 |

| Pair | Mean ELF where the density is least |
| --- | --- |
| Mn–Cl | 0.20 |
| Mn–Mn | 0.10 |
| Fr–Cl | 0.03 |

Its maxima above 0.6 that lie over 0.45 Å from every nucleus mark bonding pairs, lone pairs, or the closed outer shell of an anion or a cation. One this close to a heavy atom can lie inside its core. In a void with almost no density the function is unreliable. Those over 0.5 Å beyond the nearest atom's covalent radius aren't listed. This is the highest beside each site.

| Nearest site | ELF | Fractional position | Distance (Å) | Next nearest | Its distance (Å) |
| --- | --- | --- | --- | --- | --- |
| Fr1 | 0.90 | 0.104 0.233 0.417 | 0.89 | Cl2 | 3.00 |
| Fr3 | 0.90 | 0.292 0.667 0.983 | 0.88 | Cl9 | 3.00 |
| Fr2 | 0.90 | 0.896 0.217 0.050 | 0.89 | Cl12 | 3.04 |
| Fr4 | 0.90 | 0.708 0.817 0.633 | 0.90 | Cl5 | 2.98 |
| Cl8 | 0.90 | 0.417 0.833 0.583 | 0.79 | Mn2 | 2.88 |
| Cl7 | 0.90 | 0.583 0.217 0.467 | 0.81 | Mn4 | 2.87 |
| Cl9 | 0.90 | 0.771 0.717 0.967 | 0.77 | Mn1 | 2.87 |
| Cl2 | 0.90 | 0.125 0.050 0.283 | 0.78 | Mn3 | 2.87 |
| Cl5 | 0.90 | 0.229 0.100 0.850 | 0.76 | Mn4 | 2.85 |
| Cl12 | 0.90 | 0.854 0.117 0.867 | 0.78 | Fr2 | 2.83 |
| Cl3 | 0.90 | 0.125 0.533 0.800 | 0.79 | Mn4 | 2.86 |
| Cl4 | 0.90 | 0.875 0.517 0.250 | 0.79 | Mn1 | 2.87 |
| Cl10 | 0.90 | 0.208 0.333 0.083 | 0.83 | Fr2 | 2.88 |
| Cl6 | 0.90 | 0.583 0.033 0.300 | 0.83 | Mn1 | 2.84 |
| Cl11 | 0.90 | 0.417 0.517 0.250 | 0.84 | Mn1 | 2.82 |
| Cl1 | 0.90 | 0.583 0.550 0.783 | 0.84 | Mn2 | 2.81 |
| Mn1 | 0.72 | 0.479 0.733 0.283 | 0.45 | Cl11 | 2.05 |
| Mn3 | 0.72 | 0.458 0.033 0.000 | 0.45 | Cl5 | 2.13 |
| Mn2 | 0.72 | 0.458 0.533 0.500 | 0.46 | Cl11 | 2.11 |
| Mn4 | 0.72 | 0.542 0.300 0.767 | 0.46 | Cl1 | 2.10 |

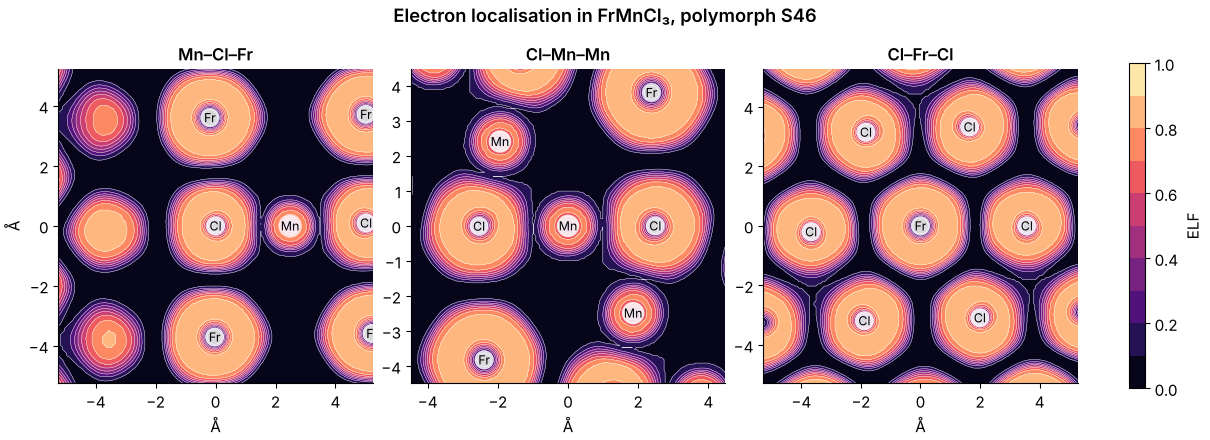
The electron localisation function of the valence electrons in planes through Mn–Cl–Fr, Cl–Mn–Mn and Cl–Fr–Cl. Atoms within 0.35 Å of a plane are labelled, and values inside their cores mean nothing. Any specks or ragged edges where the density is low are numerical noise.

VASP averages an electron's electrostatic energy in the smooth density over a small sphere round each nucleus. Between atoms of one element, a lower energy tends to bind the core electrons more tightly. It isn't a core level, which also feels exchange and correlation, and the true shape of the atom's own shells inside its sphere. So calculated core levels can split by more or less. These are VASP's values in eV, with the atoms in order of atomic number.

```
 average (electrostatic) potential at core
       1-151.0838       2-151.0004       3-151.0204       4-151.0139       5-151.0321
       6-151.0494       7-151.0360       8-151.0134       9-151.0059      10-151.0186
      11-151.0541      12-150.9975      13 -96.4951      14 -96.5253      15 -96.4793
      16 -96.5122      17 -56.0306      18 -56.0312      19 -56.0260      20 -56.0271
```

| Site | Energy at the core (eV) | Below the element's mean (eV) | Madelung potential of the Bader charges (V) | Of the nominal charges (V) |
| --- | --- | --- | --- | --- |
| Fr1 | -56.031 | 0.00 | -6.61 | -7.76 |
| Fr2 | -56.031 | 0.00 | -6.61 | -7.76 |
| Fr3 | -56.026 | 0.00 | -6.64 | -7.79 |
| Fr4 | -56.027 | 0.00 | -6.63 | -7.79 |
| Mn1 | -96.495 | -0.01 | -11.27 | -15.14 |
| Mn2 | -96.525 | +0.02 | -11.22 | -15.08 |
| Mn3 | -96.479 | -0.02 | -11.29 | -15.16 |
| Mn4 | -96.512 | +0.01 | -11.23 | -15.10 |
| Cl1 | -151.084 | +0.06 | +7.14 | +9.55 |
| Cl2 | -151.000 | -0.03 | +7.01 | +9.35 |
| Cl3 | -151.020 | -0.01 | +7.04 | +9.40 |
| Cl4 | -151.014 | -0.01 | +7.02 | +9.37 |
| Cl5 | -151.032 | 0.00 | +7.05 | +9.43 |
| Cl6 | -151.049 | +0.02 | +7.08 | +9.48 |
| Cl7 | -151.036 | +0.01 | +7.06 | +9.44 |
| Cl8 | -151.013 | -0.01 | +7.03 | +9.39 |
| Cl9 | -151.006 | -0.02 | +7.03 | +9.39 |
| Cl10 | -151.019 | -0.01 | +7.04 | +9.41 |
| Cl11 | -151.054 | +0.03 | +7.10 | +9.49 |
| Cl12 | -150.998 | -0.03 | +7.02 | +9.37 |

The Madelung potentials are Ewald sums over point charges at the other nuclei. A higher one binds electrons more tightly, but it leaves out the atom's own charge and the shapes of its neighbours, so it need not follow small shifts. Their energy, E = ½ Σ qV, is -3.83 eV per atom with the Bader charges and -6.63 with the nominal ones.

## Elastic constants of FrMnCl3, polymorph S46

The elastic tensor says how hard the crystal is to deform in each way, and so whether it is mechanically stable, how stiff a polycrystal or a film of it would be, and how fast sound travels in it. It is found here by straining the cell a little, relaxing the atoms and reading the stress.

### The set-up

The calculations are in VASP, with the projector augmented-wave method, plane waves up to 600 eV and r²SCAN+rVV10 with a Hubbard U of 1.6 eV on Mn's d shell (fitted to HSE06's moment). The cell has 20 atoms, and its k-mesh is 3×2×2, centred on Γ. There is no spin–orbit coupling. Every distorted cell keeps that mesh and the same Fourier grids, of which the finer is 150×192×192, so that the errors of the grids cancel between cells. VASP calculates one fixed geometry at a time, which is called a point, and a quasi-Newton optimiser outside it moves the atoms between points, with a first guess at the curvatures that it corrects as it goes. The U comes from a separate calculation on this compound, and is held fixed as the cell is strained. No error bar here covers its uncertainty. The spins are in the lowest collinear order that fits this cell. A larger cell may hold a lower one. The cell's moment is 0.00 μB, and the moments within the atoms' spheres are 4.48, -4.48, -4.48, 4.48 μB on Mn.

The U and these settings move the minimum a little, so the cell was relaxed again, from where an earlier relaxation had ended, and then the atoms alone. The points' volumes were 573.37, 584.91, 572.27, 569.24, 572.11, 572.48, 572.56, 572.54, 571.89, 572.13, 572.19, 572.09, 572.09, 572.09, 572.09, 572.09, 572.09, 572.09, 572.09, 572.09, 572.09, 572.09, 572.09 and 572.09 Å³. The second is a deliberate change, which tests the stress against the energy. A soft crystal's stress depends strongly on where its atoms sit, so the limit on forces is 3 meV/Å, or 6 after eight points. VASP's input for the last of these points was:

```
ENCUT = 600
PREC = Normal
LASPH = True
GGA_COMPAT = False
LMAXMIX = 6
LREAL = False
ISIF = 2
ALGO = Normal
EDIFF = 1e-06
NELM = 100
NELMIN = 14
NBANDS = 108
ISMEAR = 0
SIGMA = 0.03
NGXF = 150
NGYF = 192
NGZF = 192
NGX = 48
NGY = 60
NGZ = 60
AMIX = 0.2
AMIX_MAG = 0.6
BMIX_MAG = 0.3
AMIN = 0.03
ISPIN = 2
MAGMOM = 0.0 0.0 0.0 0.0 0.0 0.0 0.0 0.0 0.0 0.0 0.0 0.0 4.373 -4.374 -4.372 4.373 0.0 0.0 0.0 0.0
LDAU = True
LDAUTYPE = 2
LDAUL = -1 2 -1
LDAUU = 0.0 1.6 0.0
LDAUJ = 0 0 0
METAGGA = R2SCAN
LUSE_VDW = True
IVDW_NL = 2
BPARAM = 11.95
CPARAM = 0.0093
```

At the first point the electrons settled in these cycles, whose columns are the step, the energy in eV, its change, the change of the band energy, the number of evaluations, and the residuals of the orbitals and of the density:

```
DAV:   1     0.301127911457E+04    0.30113E+04   -0.80274E+04  3872   0.186E+03
DAV:   2     0.247678103034E+03   -0.27636E+04   -0.26839E+04  6252   0.104E+03
DAV:   3    -0.361260156299E+03   -0.60894E+03   -0.57544E+03  6860   0.533E+02
DAV:   4    -0.459916833839E+03   -0.98657E+02   -0.95937E+02  6864   0.279E+02
DAV:   5    -0.471611142742E+03   -0.11694E+02   -0.11441E+02  6880   0.120E+02
DAV:   6    -0.473682729759E+03   -0.20716E+01   -0.20308E+01  6756   0.368E+01    0.236E+01
DAV:   7    -0.418715119874E+03    0.54968E+02   -0.67268E+01  6328   0.924E+01    0.119E+01
DAV:   8    -0.418762835370E+03   -0.47715E-01   -0.10625E+01  6728   0.330E+01    0.800E+00
DAV:   9    -0.418591734536E+03    0.17110E+00   -0.38251E+00  6344   0.257E+01    0.463E+00
DAV:  10    -0.418620860127E+03   -0.29126E-01   -0.10358E+00  6072   0.725E+00    0.295E+00
DAV:  11    -0.418685208744E+03   -0.64349E-01   -0.40808E-01  5112   0.133E+01    0.101E+00
DAV:  12    -0.418682905347E+03    0.23034E-02   -0.82812E-02  6452   0.522E+00    0.629E-01
DAV:  13    -0.418684859279E+03   -0.19539E-02   -0.24404E-02  6608   0.120E+00    0.362E-01
DAV:  14    -0.418685841638E+03   -0.98236E-03   -0.48533E-03  6672   0.960E-01    0.200E-01
DAV:  15    -0.418685779709E+03    0.61929E-04   -0.18832E-03  6592   0.790E-01    0.110E-01
DAV:  16    -0.418685510195E+03    0.26951E-03   -0.59289E-04  6616   0.223E-01    0.485E-02
DAV:  17    -0.418685402782E+03    0.10741E-03   -0.16657E-04  6744   0.214E-01    0.263E-02
DAV:  18    -0.418685423743E+03   -0.20961E-04   -0.44308E-05  6192   0.486E-02    0.169E-02
DAV:  19    -0.418685452807E+03   -0.29064E-04   -0.29032E-05  5752   0.509E-02    0.663E-03
DAV:  20    -0.418685438877E+03    0.13930E-04   -0.28270E-06  2984   0.267E-02    0.478E-03
DAV:  21    -0.418685431788E+03    0.70891E-05   -0.56211E-06  3588   0.295E-02    0.319E-03
DAV:  22    -0.418685441949E+03   -0.10161E-04   -0.99254E-07  2608   0.212E-02    0.152E-03
DAV:  23    -0.418685446280E+03   -0.43317E-05   -0.49674E-07  2660   0.139E-02    0.742E-04
DAV:  24    -0.418685444761E+03    0.15190E-05   -0.46568E-07  2592   0.152E-02    0.446E-04
DAV:  25    -0.418685444714E+03    0.47250E-07   -0.35676E-07  2636   0.116E-02
```

For each point the next listing has VASP's last cycle, its energy in eV and its stress, and then the largest force. The stress is in kbar, in the order xx, yy, zz, xy, yz, zx, and is positive in compression. Below, stresses are multiplied by −0.1, to be in GPa and positive in tension, and are put in the order xx, yy, zz, yz, xz, xy.

```
point 1
DAV:  25    -0.418685444714E+03    0.47250E-07   -0.35676E-07  2636   0.116E-02
   1 F= -.41868544E+03 E0= -.41868544E+03  d E =-.152272E-40  mag=    -0.0000
  in kB      -0.58286    -1.28428    -2.41868     1.07314     1.15711     0.37927
  largest force 189.4 meV/Å
point 2
DAV:  14    -0.418666356941E+03   -0.77581E-06   -0.46163E-06  3588   0.167E-02
   1 F= -.41866636E+03 E0= -.41866636E+03  d E =-.149870E-19  mag=    -0.0000
  in kB      -4.09826    -5.08879    -6.17214     1.11243     1.41403     0.38691
  largest force 193.9 meV/Å
point 3
DAV:  16    -0.418666707289E+03   -0.84365E-06   -0.11612E-06  2656   0.286E-02
   1 F= -.41866671E+03 E0= -.41866671E+03  d E =-.142185E-36  mag=     0.0000
  in kB      -3.04672    -2.60315    -2.58268    -0.52332    -0.14107    -0.08248
  largest force 543.4 meV/Å
point 4
DAV:  18    -0.418510032942E+03   -0.37810E-06   -0.79363E-07  2460   0.184E-02
   1 F= -.41851003E+03 E0= -.41851003E+03  d E =-.175805E-33  mag=     0.0000
  in kB      -4.45820    -2.67705    -1.75465    -1.42278    -1.90419    -1.81679
  largest force 948.6 meV/Å
point 5
DAV:  17    -0.418703324111E+03   -0.24739E-06   -0.22055E-06  2732   0.173E-02
   1 F= -.41870332E+03 E0= -.41870332E+03  d E =-.120491E-37  mag=     0.0000
  in kB      -3.70023    -3.14285    -2.87140    -0.31256    -0.29362    -0.05823
  largest force 253.2 meV/Å
point 6
DAV:  15    -0.418614385333E+03   -0.11923E-06   -0.82200E-07  2660   0.192E-02
   1 F= -.41861439E+03 E0= -.41861439E+03  d E =-.609493E-17  mag=    -0.0000
  in kB      -3.01318    -2.74017    -1.40571    -0.99567    -1.13251    -0.12667
  largest force 552.9 meV/Å
point 7
DAV:  14    -0.418712595211E+03    0.24538E-07   -0.11461E-06  2556   0.273E-02
   1 F= -.41871260E+03 E0= -.41871260E+03  d E =-.159236E-30  mag=    -0.0000
  in kB      -2.22261    -2.32725    -2.30087     0.08472     0.00661     0.05961
  largest force 105.5 meV/Å
point 8
DAV:  12    -0.418706112304E+03   -0.59412E-07   -0.19981E-06  2832   0.228E-02
   1 F= -.41870611E+03 E0= -.41870611E+03  d E =-.866536E-28  mag=    -0.0000
  in kB      -2.18992    -2.33840    -2.63753    -0.00589     0.18940     0.03387
  largest force 182.4 meV/Å
point 9
DAV:  10    -0.418710605761E+03   -0.44386E-06   -0.93108E-06  4276   0.423E-02
   1 F= -.41871061E+03 E0= -.41871061E+03  d E =-.984303E-34  mag=     0.0000
  in kB      -2.57620    -2.50020    -2.67560     0.00140     0.01296    -0.12957
  largest force 126.6 meV/Å
point 10
DAV:  10    -0.418715100938E+03    0.63082E-06   -0.16962E-06  2804   0.244E-02
   1 F= -.41871510E+03 E0= -.41871510E+03  d E =-.119499E-35  mag=    -0.0000
  in kB      -2.61682    -2.52853    -2.41773    -0.03626    -0.04934     0.04426
  largest force 36.8 meV/Å
point 11
DAV:  10    -0.418715557959E+03   -0.60498E-06   -0.14463E-06  2516   0.230E-02
   1 F= -.41871556E+03 E0= -.41871556E+03  d E =-.367331E-36  mag=    -0.0000
  in kB      -2.41229    -2.43061    -2.48583    -0.02357    -0.00697    -0.01816
  largest force 24.0 meV/Å
point 12
DAV:   8    -0.418715609260E+03    0.53945E-06   -0.46062E-06  3616   0.262E-02
   1 F= -.41871561E+03 E0= -.41871561E+03  d E =-.806683E-37  mag=    -0.0000
  in kB      -2.48547    -2.41377    -2.47875     0.02487     0.02690    -0.01806
  largest force 18.1 meV/Å
point 13
DAV:   5    -0.418715605624E+03   -0.62453E-06   -0.69168E-07  2196   0.164E-02
   1 F= -.41871561E+03 E0= -.41871561E+03  d E =-.837459E-37  mag=    -0.0000
  in kB      -2.46356    -2.44105    -2.48561     0.02151     0.03432    -0.02006
  largest force 18.2 meV/Å
point 14
DAV:   9    -0.418715015575E+03   -0.44659E-06   -0.43390E-06  3664   0.185E-02
   1 F= -.41871502E+03 E0= -.41871502E+03  d E =-.439305E-36  mag=    -0.0000
  in kB      -2.28272    -2.37889    -2.44758    -0.04826     0.02153    -0.00699
  largest force 65.0 meV/Å
point 15
DAV:  10    -0.418715591222E+03    0.71934E-06   -0.30780E-06  3176   0.207E-02
   1 F= -.41871559E+03 E0= -.41871559E+03  d E =-.161880E-36  mag=    -0.0000
  in kB      -2.36974    -2.41718    -2.45861     0.00488     0.03265    -0.02335
  largest force 27.4 meV/Å
point 16
DAV:   8    -0.418715520288E+03   -0.12017E-06   -0.27596E-06  2984   0.329E-02
   1 F= -.41871552E+03 E0= -.41871552E+03  d E =-.359646E-36  mag=     0.0000
  in kB      -2.32341    -2.40847    -2.43957    -0.01433     0.03178    -0.01930
  largest force 32.6 meV/Å
point 17
DAV:  14    -0.418715664207E+03    0.10594E-07   -0.45141E-07  2060   0.141E-02
   1 F= -.41871566E+03 E0= -.41871566E+03  d E =-.132479E-36  mag=    -0.0000
  in kB      -2.39861    -2.43722    -2.47845     0.00094     0.03260    -0.02180
  largest force 8.5 meV/Å
point 18
DAV:  14    -0.418715562071E+03    0.72170E-07   -0.23757E-07  1944   0.787E-03
   1 F= -.41871556E+03 E0= -.41871556E+03  d E =-.262807E-36  mag=     0.0000
  in kB      -2.38021    -2.43051    -2.47088    -0.00556     0.03157    -0.02377
  largest force 31.7 meV/Å
point 19
DAV:  14    -0.418715680139E+03   -0.12766E-07   -0.19904E-07  1936   0.732E-03
   1 F= -.41871568E+03 E0= -.41871568E+03  d E =-.169156E-36  mag=    -0.0000
  in kB      -2.37334    -2.41983    -2.45850    -0.00454     0.03569    -0.02133
  largest force 6.6 meV/Å
point 20
DAV:  14    -0.418715623997E+03   -0.19998E-07   -0.14545E-07  1908   0.604E-03
   1 F= -.41871562E+03 E0= -.41871562E+03  d E =-.311477E-36  mag=     0.0000
  in kB      -2.36729    -2.41909    -2.45370    -0.00827     0.03497    -0.01879
  largest force 19.9 meV/Å
point 21
DAV:  14    -0.418715662763E+03   -0.11500E-07   -0.16977E-07  1916   0.683E-03
   1 F= -.41871566E+03 E0= -.41871566E+03  d E =-.137648E-36  mag=    -0.0000
  in kB      -2.39809    -2.43929    -2.47964    -0.00116     0.03242    -0.02050
  largest force 12.2 meV/Å
point 22
DAV:  14    -0.418715654510E+03   -0.23265E-07   -0.18389E-07  1940   0.804E-03
   1 F= -.41871565E+03 E0= -.41871565E+03  d E =-.200810E-36  mag=    -0.0000
  in kB      -2.38778    -2.43280    -2.47110    -0.00214     0.03332    -0.02500
  largest force 11.0 meV/Å
point 23
DAV:  14    -0.418715685160E+03   -0.30905E-07   -0.24377E-07  1852   0.813E-03
   1 F= -.41871569E+03 E0= -.41871569E+03  d E =-.133639E-36  mag=    -0.0000
  in kB      -2.38864    -2.43016    -2.47072    -0.00175     0.03444    -0.02202
  largest force 3.7 meV/Å
point 24
DAV:  14    -0.418715685231E+03   -0.44456E-08   -0.43459E-08  1796   0.379E-03
   1 F= -.41871569E+03 E0= -.41871569E+03  d E =-.133715E-36  mag=    -0.0000
  in kB      -2.38753    -2.42915    -2.46975    -0.00182     0.03445    -0.02211
  largest force 2.6 meV/Å
```

The last point's cell, and its atoms' positions in Å and forces in eV/Å, follow. The atoms are in the order 12 Cl, 4 Mn and 4 Fr.

```
  volume of cell :      572.09
      direct lattice vectors                 reciprocal lattice vectors
     7.314992727  0.006103035  0.007548227     0.136809344 -0.056319791 -0.055063815
     3.650017574  8.846765119  0.020132064    -0.000091510  0.113079674 -0.002747209
     3.650686759  0.217899028  8.847480623    -0.000116511 -0.000209259  0.113079755

 POSITION                                       TOTAL-FORCE (eV/Angst)
 -----------------------------------------------------------------------------------
      9.23115      4.40378      6.46719         0.000590      0.000454      0.000118
      5.74682      8.71546      2.05049         0.000465      0.000036     -0.000427
      5.74717      4.40096      6.46441         0.000216     -0.000353     -0.000108
      9.23333      5.12301      2.85440         0.000451     -0.000607     -0.000053
      5.74986      0.80518      7.26467        -0.000117      0.000520     -0.000354
      9.23080      8.71838      2.05335        -0.000295     -0.000215     -0.000213
      7.49316      2.24520      4.35677        -0.000199     -0.000369     -0.000496
      7.48803      7.27911      4.96209         0.000270     -0.000413      0.000833
     11.14331      6.77760      8.79033        -0.000013      0.000107      0.000277
      3.83768      2.74682      0.52833        -0.000249      0.000439     -0.000287
      5.74954      5.11968      2.85117         0.000147     -0.000599      0.000408
      9.23375      0.80859      7.26780         0.000698     -0.000033     -0.000287
      7.48987      6.91919      2.45288         0.000028      0.000295     -0.000286
      7.49035      4.76237      4.65961        -0.000494      0.002306     -0.001126
      3.83982      0.23040      0.22514        -0.000537     -0.001904      0.001455
      7.49043      2.60465      6.86654        -0.001271      0.000254      0.000873
      3.83574      2.17027      4.28193        -0.000028      0.000244      0.000464
      7.49507      2.82099      0.60251         0.000316      0.000127     -0.000290
      7.48595      6.70279      8.71595         0.000283     -0.000261     -0.000716
     11.14551      7.35326      5.03607        -0.000260     -0.000030      0.000215
 -----------------------------------------------------------------------------------
    total drift:                               -0.008345      0.009303      0.008530
```

This is the unstrained structure of polymorph S46. Reduced by its symmetry, with the conventional cell in Å and degrees and one atom of each site, it is:

```
P63/mmc; a 7.315, b 7.315, c 6.172, α 90.0, β 90.0, γ 120.0
Fr 2c 0.333 0.667 0.250
Mn 2a 0.000 0.000 0.500
Cl 6h 0.317 0.159 0.250
Fr has 12 Cl at 3.66–3.80 Å; Mn has 6 Cl at 2.53–2.54 Å.
```

Tensors and directions refer to the frame that has x along a. In it the conventional cell's vectors, in Å, are:

```
a = 7.3150 0.0061 0.0075
b = -3.6646 4.5262 4.4263
c = 0.0003 -4.3144 4.4137
```

### The strained cells

Hooke's law in Voigt's notation is σ = C ε, where the indices 1 to 6 stand for xx, yy, zz, yz, xz and xy, and a shear is the engineering strain, twice the tensor's entry. The symmetry of this cell leaves 21 independent constants. Each strain gives six stresses, and 6 strains fix them all. Each is taken with both signs, and half the difference of the two stresses is used, which cancels the stress at rest and the term of second order. In each run the first point has the atoms carried along by the strain, and the later ones relax them at a fixed cell. The last geometry is calculated again, from its own orbitals, since the stress settles later than the energy. The forces' change between such repeats is their noise, and can take them a little over the limit.

Strain 1 is ε₁ = 1%.

```
point 1
DAV:  23    -0.418704810712E+03    0.39997E-06   -0.64724E-07  2688   0.165E-02
   1 F= -.41870481E+03 E0= -.41870481E+03  d E =-.262880E-69  mag=     0.0000
  in kB      -8.23441    -4.49244    -4.52767     0.00766    -0.08733    -0.01194
  largest force 87.2 meV/Å
point 2
DAV:  11    -0.418705968526E+03    0.49803E-06   -0.16252E-06  2848   0.158E-02
   1 F= -.41870597E+03 E0= -.41870597E+03  d E =-.327140E-41  mag=     0.0000
  in kB      -3.15059    -1.92773    -1.95740     0.00708    -0.19744     0.00303
  largest force 89.5 meV/Å
point 3
DAV:  15    -0.418709964619E+03   -0.74099E-06   -0.37649E-06  2972   0.210E-02
   1 F= -.41870996E+03 E0= -.41870996E+03  d E =-.130524E-32  mag=     0.0000
  in kB      -5.74345    -3.48800    -3.51650     0.00334    -0.22758    -0.01564
  largest force 4.6 meV/Å
point 4
DAV:   7    -0.418709936453E+03   -0.51970E-06   -0.92300E-07  2296   0.205E-02
   1 F= -.41870994E+03 E0= -.41870994E+03  d E =-.126463E-30  mag=    -0.0000
  in kB      -5.77507    -3.45525    -3.48234     0.01065    -0.22121    -0.01061
  largest force 5.7 meV/Å
point 5
DAV:  14    -0.418709954186E+03    0.18161E-07   -0.22122E-07  1984   0.932E-03
   1 F= -.41870995E+03 E0= -.41870995E+03  d E =-.789120E-30  mag=    -0.0000
  in kB      -5.73029    -3.43076    -3.45769     0.00964    -0.22443    -0.01093
  largest force 7.0 meV/Å
point 6
DAV:  14    -0.418709824941E+03   -0.68540E-08   -0.34753E-07  1968   0.973E-03
   1 F= -.41870982E+03 E0= -.41870982E+03  d E =-.106619E-29  mag=    -0.0000
  in kB      -5.54205    -3.41780    -3.43989     0.00191    -0.26589    -0.01282
  largest force 25.0 meV/Å
point 7
DAV:  14    -0.418709975673E+03   -0.10436E-06   -0.31535E-07  1960   0.950E-03
   1 F= -.41870998E+03 E0= -.41870998E+03  d E =-.124548E-29  mag=    -0.0000
  in kB      -5.61097    -3.40824    -3.43469     0.00581    -0.24707    -0.01125
  largest force 4.8 meV/Å
point 8
DAV:  14    -0.418709977072E+03    0.38737E-07   -0.19341E-07  1876   0.860E-03
   1 F= -.41870998E+03 E0= -.41870998E+03  d E =-.188286E-29  mag=    -0.0000
  in kB      -5.62718    -3.38599    -3.41203     0.00811    -0.23127    -0.00969
  largest force 8.1 meV/Å
point 9
DAV:  14    -0.418709976780E+03   -0.19860E-07   -0.18167E-07  1844   0.818E-03
   1 F= -.41870998E+03 E0= -.41870998E+03  d E =-.153363E-29  mag=    -0.0000
  in kB      -5.65820    -3.40845    -3.43530     0.00800    -0.23338    -0.01072
  largest force 2.4 meV/Å
point 10
DAV:  14    -0.418709976972E+03   -0.26921E-08   -0.39698E-08  1800   0.387E-03
   1 F= -.41870998E+03 E0= -.41870998E+03  d E =-.155384E-29  mag=    -0.0000
  in kB      -5.65743    -3.40764    -3.43462     0.00802    -0.23299    -0.01073
  largest force 2.1 meV/Å
```

The last point's cell, positions and forces are:

```
  volume of cell :      577.81
      direct lattice vectors                 reciprocal lattice vectors
     7.388142600  0.006103000  0.007548200     0.135454796 -0.056319792 -0.055063816
     3.686517800  8.846765100  0.020132100    -0.000090603  0.113079674 -0.002747209
     3.687193700  0.217899000  8.847480600    -0.000115357 -0.000209259  0.113079755

 POSITION                                       TOTAL-FORCE (eV/Angst)
 -----------------------------------------------------------------------------------
      9.30975      4.40443      6.46760        -0.001001     -0.000290     -0.000389
      5.81826      8.71572      2.05084        -0.000859      0.000506      0.000533
      5.81860      4.40128      6.46451        -0.000859      0.000506      0.000533
      9.31198      5.12250      2.85373        -0.001020      0.000146      0.000222
      5.82155      0.80488      7.26448        -0.000859     -0.000573     -0.000856
      9.30941      8.71886      2.05392        -0.001001     -0.000290     -0.000389
      7.56776      2.24583      4.35732         0.000316     -0.000446     -0.000361
      7.56282      7.27855      4.96162         0.000243      0.000380      0.000163
     11.25462      6.77817      8.79113         0.000316     -0.000446     -0.000361
      3.87597      2.74621      0.52782         0.000243      0.000380      0.000163
      5.82121      5.11932      2.85080        -0.000859     -0.000573     -0.000856
      9.31232      0.80807      7.26741        -0.001020      0.000146      0.000222
      7.56476      6.91939      2.45280         0.001250     -0.000082      0.000323
      7.56497      4.76251      4.65934         0.001879      0.000017      0.000868
      3.87812      0.23017      0.22553         0.001879      0.000017      0.000868
      7.56510      2.60496      6.86647         0.001250     -0.000082      0.000323
      3.87393      2.17624      4.28782        -0.000036     -0.000296     -0.000581
      7.57007      2.81485      0.59653         0.000087      0.000638      0.000077
      7.56079      6.70857      8.72162        -0.000036     -0.000296     -0.000581
     11.25693      7.34718      5.03034         0.000087      0.000638      0.000077
 -----------------------------------------------------------------------------------
    total drift:                               -0.004661      0.010083      0.008006
```

Strain 1 reversed is ε₁ = −1%.

```
point 1
DAV:  23    -0.418705026672E+03    0.39044E-06   -0.69084E-07  2680   0.182E-02
   1 F= -.41870503E+03 E0= -.41870503E+03  d E =-.925442E-55  mag=     0.0000
  in kB       4.00206    -0.17426    -0.22178    -0.01580     0.12898    -0.03681
  largest force 89.8 meV/Å
point 2
DAV:  12    -0.418706484548E+03   -0.21029E-06   -0.16374E-06  2952   0.171E-02
   1 F= -.41870648E+03 E0= -.41870648E+03  d E =-.381348E-56  mag=     0.0000
  in kB      -0.40980    -2.47549    -2.52142    -0.01426     0.22569    -0.04539
  largest force 66.0 meV/Å
point 3
DAV:  11    -0.418709317621E+03   -0.84236E-06   -0.74926E-06  3624   0.232E-02
   1 F= -.41870932E+03 E0= -.41870932E+03  d E =-.123724E-42  mag=     0.0000
  in kB       1.33820    -1.29042    -1.34659    -0.01514     0.31615    -0.03632
  largest force 4.6 meV/Å
point 4
DAV:   9    -0.418708851627E+03   -0.56199E-06   -0.44432E-06  3340   0.307E-02
   1 F= -.41870885E+03 E0= -.41870885E+03  d E =-.572807E-40  mag=    -0.0000
  in kB       1.35477    -1.37528    -1.42921    -0.01537     0.28149    -0.03527
  largest force 61.2 meV/Å
point 5
DAV:  14    -0.418709280978E+03    0.16482E-06   -0.33057E-07  2076   0.123E-02
   1 F= -.41870928E+03 E0= -.41870928E+03  d E =-.203046E-39  mag=     0.0000
  in kB       1.34540    -1.43674    -1.48816    -0.01986     0.26400    -0.04098
  largest force 13.8 meV/Å
point 6
DAV:  14    -0.418709325648E+03   -0.20493E-07   -0.26044E-07  1884   0.875E-03
   1 F= -.41870933E+03 E0= -.41870933E+03  d E =-.210311E-39  mag=     0.0000
  in kB       1.30726    -1.38684    -1.44284    -0.01650     0.29833    -0.03739
  largest force 2.2 meV/Å
point 7
DAV:  14    -0.418709325749E+03   -0.54897E-08   -0.52796E-08  1864   0.432E-03
   1 F= -.41870933E+03 E0= -.41870933E+03  d E =-.211534E-39  mag=     0.0000
  in kB       1.30891    -1.38401    -1.43990    -0.01637     0.29844    -0.03743
  largest force 1.7 meV/Å
```

The last point's cell, positions and forces are:

```
  volume of cell :      566.37
      direct lattice vectors                 reciprocal lattice vectors
     7.241842800  0.006103000  0.007548200     0.138191256 -0.056319791 -0.055063815
     3.613517400  8.846765100  0.020132100    -0.000092433  0.113079674 -0.002747209
     3.614179900  0.217899000  8.847480600    -0.000117687 -0.000209259  0.113079755

 POSITION                                       TOTAL-FORCE (eV/Angst)
 -----------------------------------------------------------------------------------
      9.15245      4.40361      6.46684         0.000405     -0.000153     -0.000010
      5.67577      8.71514      2.05031         0.000147     -0.000636     -0.000417
      5.67610      4.40071      6.46398         0.000147     -0.000636     -0.000417
      9.15458      5.12332      2.85459         0.000816     -0.000019     -0.000214
      5.67880      0.80553      7.26511        -0.000293      0.000290      0.000147
      9.15212      8.71804      2.05316         0.000405     -0.000153     -0.000010
      7.41817      2.24458      4.35606        -0.000121      0.000677      0.001091
      7.41308      7.27968      4.96273        -0.000134     -0.000294     -0.000073
     11.03202      6.77691      8.78986        -0.000121      0.000677      0.001091
      3.79923      2.74735      0.52892        -0.000134     -0.000294     -0.000073
      5.67847      5.11997      2.85143        -0.000293      0.000290      0.000147
      9.15491      0.80888      7.26826         0.000816     -0.000019     -0.000214
      7.41511      6.91915      2.45300        -0.000661     -0.001341      0.000851
      7.41540      4.76239      4.65933        -0.000356      0.001077     -0.001160
      3.80155      0.23006      0.22553        -0.000356      0.001077     -0.001160
      7.41544      2.60471      6.86667        -0.000661     -0.001341      0.000851
      3.79735      2.16445      4.27603         0.000092      0.000013     -0.000134
      7.42008      2.82705      0.60809         0.000106      0.000385     -0.000082
      7.41120      6.69678      8.70984         0.000092      0.000013     -0.000134
     11.03393      7.35938      5.04190         0.000106      0.000385     -0.000082
 -----------------------------------------------------------------------------------
    total drift:                               -0.006149      0.006416      0.005679
```

Strain 2 is ε₂ = 1%.

```
point 1
DAV:  24    -0.418705531686E+03    0.28787E-07   -0.50584E-07  2636   0.135E-02
   1 F= -.41870553E+03 E0= -.41870553E+03  d E =-.554986E-15  mag=    -0.0000
  in kB      -4.51095    -7.93271    -5.04755    -0.00175     0.08366    -0.01953
  largest force 78.5 meV/Å
point 2
DAV:  15    -0.418708233862E+03    0.91371E-06   -0.77239E-07  2232   0.215E-02
   1 F= -.41870823E+03 E0= -.41870823E+03  d E =-.257586E-51  mag=     0.0000
  in kB      -2.12597    -4.04637    -3.05090     0.00819     0.80362    -0.00291
  largest force 69.9 meV/Å
point 3
DAV:  10    -0.418708949059E+03   -0.27408E-06   -0.60566E-06  3980   0.219E-02
   1 F= -.41870895E+03 E0= -.41870895E+03  d E =-.130195E-32  mag=    -0.0000
  in kB      -3.34659    -5.46149    -4.40328    -0.00658     0.49043    -0.02397
  largest force 82.9 meV/Å
point 4
DAV:  16    -0.418683767972E+03    0.20523E-06   -0.56558E-07  2204   0.145E-02
   1 F= -.41868377E+03 E0= -.41868377E+03  d E =-.373528E-43  mag=     0.0000
  in kB      -5.90571    -8.48749    -7.02011    -0.00588    -0.21072    -0.02665
  largest force 274.5 meV/Å
point 5
DAV:  15    -0.418710191435E+03   -0.49027E-06   -0.57775E-07  2296   0.185E-02
   1 F= -.41871019E+03 E0= -.41871019E+03  d E =-.236793E-32  mag=     0.0000
  in kB      -3.31291    -5.53373    -4.31405     0.00350     0.48084    -0.01568
  largest force 5.2 meV/Å
point 6
DAV:  14    -0.418710169407E+03   -0.21504E-07   -0.24348E-07  1884   0.804E-03
   1 F= -.41871017E+03 E0= -.41871017E+03  d E =-.549290E-32  mag=     0.0000
  in kB      -3.31716    -5.49063    -4.31185    -0.00201     0.49291    -0.02025
  largest force 12.8 meV/Å
point 7
DAV:  14    -0.418710204958E+03   -0.15516E-07   -0.26437E-07  1904   0.955E-03
   1 F= -.41871020E+03 E0= -.41871020E+03  d E =-.874235E-32  mag=     0.0000
  in kB      -3.33999    -5.50769    -4.33314    -0.00043     0.49131    -0.01847
  largest force 3.4 meV/Å
point 8
DAV:  14    -0.418710197355E+03   -0.16527E-07   -0.16506E-07  1856   0.817E-03
   1 F= -.41871020E+03 E0= -.41871020E+03  d E =-.589868E-31  mag=     0.0000
  in kB      -3.34641    -5.53280    -4.35022     0.00009     0.48396    -0.01770
  largest force 2.1 meV/Å
point 9
DAV:  14    -0.418710197422E+03   -0.66721E-08   -0.38688E-08  1836   0.361E-03
   1 F= -.41871020E+03 E0= -.41871020E+03  d E =-.574029E-29  mag=     0.0000
  in kB      -3.34495    -5.53131    -4.34863     0.00006     0.48403    -0.01771
  largest force 1.9 meV/Å
```

The last point's cell, positions and forces are:

```
  volume of cell :      577.81
      direct lattice vectors                 reciprocal lattice vectors
     7.314992700  0.006164000  0.007548200     0.136809344 -0.055762169 -0.055063815
     3.650017600  8.935232800  0.020132100    -0.000091509  0.111960073 -0.002747209
     3.650686800  0.220078000  8.847480600    -0.000116510 -0.000207187  0.113079755

 POSITION                                       TOTAL-FORCE (eV/Angst)
 -----------------------------------------------------------------------------------
      9.22829      4.43824      6.46864         0.001686     -0.000114      0.000795
      5.74978      8.79276      2.05226        -0.001635      0.000084      0.000729
      5.75012      4.43518      6.46593        -0.001635      0.000084      0.000729
      9.23115      5.18396      2.85221        -0.001778      0.000605      0.000517
      5.75219      0.82327      7.26267         0.001768      0.000545      0.000525
      9.22796      8.79582      2.05497         0.001686     -0.000114      0.000795
      7.49299      2.28640      4.35244         0.000061      0.000293      0.000796
      7.48802      7.33210      4.96661         0.000057      0.000151     -0.000109
     11.14334      6.86406      8.78625         0.000061      0.000293      0.000796
      3.83767      2.75444      0.53280         0.000057      0.000151     -0.000109
      5.75186      5.18085      2.84899         0.001768      0.000545      0.000525
      9.23148      0.82638      7.26588        -0.001778      0.000605      0.000517
      7.49018      6.98916      2.45359        -0.000117      0.000949     -0.000304
      7.48994      4.80915      4.65882        -0.000363      0.000687     -0.001319
      3.83959      0.23149      0.22501        -0.000363      0.000687     -0.001319
      7.49051      2.63158      6.86727        -0.000117      0.000949     -0.000304
      3.83579      2.18956      4.27968         0.000249     -0.001559     -0.000746
      7.49500      2.85276      0.60515         0.000071     -0.001641     -0.000883
      7.48614      6.76721      8.71349         0.000249     -0.001559     -0.000746
     11.14535      7.43041      5.03896         0.000071     -0.001641     -0.000883
 -----------------------------------------------------------------------------------
    total drift:                               -0.009062      0.014545      0.008373
```

Strain 2 reversed is ε₂ = −1%.

```
point 1
DAV:  24    -0.418705861603E+03   -0.13448E-06   -0.42472E-07  2600   0.146E-02
   1 F= -.41870586E+03 E0= -.41870586E+03  d E =-.831993E-65  mag=    -0.0000
  in kB      -0.17134     3.51028     0.16765    -0.00907    -0.03613    -0.02414
  largest force 88.4 meV/Å
point 2
DAV:  13    -0.418707473531E+03   -0.45088E-06   -0.15190E-06  2628   0.254E-02
   1 F= -.41870747E+03 E0= -.41870747E+03  d E =-.169581E-13  mag=     0.0000
  in kB      -2.60479    -0.25380    -1.84219    -0.01704    -0.73245    -0.03753
  largest force 62.8 meV/Å
point 3
DAV:  10    -0.418708500579E+03    0.88070E-06   -0.18282E-06  2864   0.184E-02
   1 F= -.41870850E+03 E0= -.41870850E+03  d E =-.570611E-73  mag=    -0.0000
  in kB      -1.29759     0.87288    -0.46641    -0.00431    -0.48909    -0.01650
  largest force 85.5 meV/Å
point 4
DAV:  15    -0.418667699348E+03    0.64309E-06   -0.50957E-07  2564   0.130E-02
   1 F= -.41866770E+03 E0= -.41866770E+03  d E =-.184522E-35  mag=     0.0000
  in kB       3.02093     4.99137     4.04275    -0.00782     0.35429    -0.00905
  largest force 372.6 meV/Å
point 5
DAV:  15    -0.418709876130E+03   -0.40830E-06   -0.85449E-07  2320   0.175E-02
   1 F= -.41870988E+03 E0= -.41870988E+03  d E =-.888811E-50  mag=     0.0000
  in kB      -1.41517     0.97889    -0.57213    -0.01325    -0.45750    -0.02858
  largest force 5.0 meV/Å
point 6
DAV:  14    -0.418709884593E+03   -0.43387E-07   -0.26266E-07  1912   0.871E-03
   1 F= -.41870988E+03 E0= -.41870988E+03  d E =-.853890E-48  mag=     0.0000
  in kB      -1.33288     0.98294    -0.54445    -0.00768    -0.47231    -0.02280
  largest force 6.9 meV/Å
point 7
DAV:  14    -0.418709908075E+03    0.32164E-06   -0.25288E-07  1860   0.962E-03
   1 F= -.41870991E+03 E0= -.41870991E+03  d E =-.125744E-47  mag=     0.0000
  in kB      -1.31065     0.98859    -0.52282    -0.00952    -0.46914    -0.02436
  largest force 2.7 meV/Å
point 8
DAV:  14    -0.418709904253E+03   -0.48094E-08   -0.20116E-07  1908   0.850E-03
   1 F= -.41870990E+03 E0= -.41870990E+03  d E =-.198627E-47  mag=     0.0000
  in kB      -1.28967     1.02919    -0.45390    -0.00965    -0.45112    -0.02754
  largest force 3.9 meV/Å
point 9
DAV:  14    -0.418709910338E+03   -0.45005E-07   -0.24917E-07  1836   0.914E-03
   1 F= -.41870991E+03 E0= -.41870991E+03  d E =-.161046E-47  mag=     0.0000
  in kB      -1.32249     1.01052    -0.48074    -0.01050    -0.45248    -0.02700
  largest force 5.0 meV/Å
point 10
DAV:  14    -0.418709183403E+03   -0.18505E-06   -0.60438E-07  2216   0.158E-02
   1 F= -.41870918E+03 E0= -.41870918E+03  d E =-.333025E-48  mag=     0.0000
  in kB      -1.49731     0.92526    -0.74304    -0.01978    -0.49199    -0.00832
  largest force 35.0 meV/Å
point 11
DAV:  14    -0.418709903541E+03    0.19773E-06   -0.36766E-07  2220   0.115E-02
   1 F= -.41870990E+03 E0= -.41870990E+03  d E =-.133516E-47  mag=     0.0000
  in kB      -1.34740     0.99865    -0.52964    -0.01269    -0.45862    -0.02371
  largest force 2.2 meV/Å
point 12
DAV:  14    -0.418709903220E+03    0.12962E-07   -0.51864E-08  1824   0.409E-03
   1 F= -.41870990E+03 E0= -.41870990E+03  d E =-.132155E-47  mag=     0.0000
  in kB      -1.33919     1.00581    -0.51943    -0.01251    -0.45874    -0.02398
  largest force 1.6 meV/Å
```

The last point's cell, positions and forces are:

```
  volume of cell :      566.37
      direct lattice vectors                 reciprocal lattice vectors
     7.314992700  0.006042000  0.007548200     0.136809344 -0.056888678 -0.055063816
     3.650017600  8.758297400  0.020132100    -0.000091510  0.114221894 -0.002747209
     3.650686800  0.215720000  8.847480600    -0.000116510 -0.000211373  0.113079755

 POSITION                                       TOTAL-FORCE (eV/Angst)
 -----------------------------------------------------------------------------------
      9.23337      4.36960      6.46571        -0.000367      0.000011     -0.000111
      5.74459      8.63794      2.04923         0.000736     -0.000184     -0.000399
      5.74492      4.36665      6.46290         0.000736     -0.000184     -0.000399
      9.23623      5.06215      2.85573        -0.000408     -0.000071     -0.000092
      5.74692      0.78739      7.26631         0.001158      0.000174      0.000053
      9.23304      8.64089      2.05204        -0.000367      0.000011     -0.000111
      7.49307      2.20431      4.36008        -0.000180      0.001157      0.001107
      7.48798      7.22458      4.95784         0.000111      0.001310      0.000820
     11.14342      6.69131      8.79389        -0.000180      0.001157      0.001107
      3.83763      2.73757      0.52403         0.000111      0.001310      0.000820
      5.74659      5.05868      2.85263         0.001158      0.000174      0.000053
      9.23656      0.79087      7.26940        -0.000408     -0.000071     -0.000092
      7.48988      6.84904      2.45270        -0.000510     -0.001007     -0.000883
      7.49035      4.71494      4.65956        -0.000664     -0.001495     -0.000119
      3.84000      0.22793      0.22575        -0.000664     -0.001495     -0.000119
      7.49022      2.57775      6.86638        -0.000510     -0.001007     -0.000883
      3.83577      2.15284      4.28526         0.000048     -0.000076     -0.000226
      7.49516      2.78965      0.59966         0.000076      0.000181     -0.000150
      7.48612      6.63985      8.71906         0.000048     -0.000076     -0.000226
     11.14551      7.27666      5.03346         0.000076      0.000181     -0.000150
 -----------------------------------------------------------------------------------
    total drift:                               -0.006775     -0.005992      0.007927
```

Strain 3 is ε₃ = 1%.

```
point 1
DAV:  21    -0.418705415655E+03    0.34471E-06   -0.63566E-06  3776   0.342E-02
   1 F= -.41870542E+03 E0= -.41870542E+03  d E =-.538858E-12  mag=     0.0000
  in kB      -4.33695    -4.83442    -7.80008     0.00007     0.10291    -0.02067
  largest force 79.0 meV/Å
point 2
DAV:  12    -0.418707877739E+03   -0.39832E-06   -0.20048E-06  2616   0.212E-02
   1 F= -.41870788E+03 E0= -.41870788E+03  d E =-.753643E-33  mag=    -0.0000
  in kB      -1.96183    -2.86932    -4.01174     0.01031     0.86411    -0.00691
  largest force 71.4 meV/Å
point 3
DAV:  10    -0.418708514375E+03   -0.67959E-06   -0.57011E-06  3948   0.213E-02
   1 F= -.41870851E+03 E0= -.41870851E+03  d E =-.978163E-30  mag=     0.0000
  in kB      -3.30141    -4.33200    -5.49252    -0.00758     0.55522    -0.02849
  largest force 89.8 meV/Å
point 4
DAV:  16    -0.418679979974E+03    0.69337E-06   -0.64458E-07  2244   0.152E-02
   1 F= -.41867998E+03 E0= -.41867998E+03  d E =-.497725E-46  mag=    -0.0000
  in kB      -6.31615    -7.38640    -8.88566    -0.01033    -0.22924    -0.03532
  largest force 275.4 meV/Å
point 5
DAV:  14    -0.418710014458E+03   -0.98561E-06   -0.10033E-06  2440   0.167E-02
   1 F= -.41871001E+03 E0= -.41871001E+03  d E =-.220042E-28  mag=    -0.0000
  in kB      -3.31724    -4.29550    -5.63231     0.00162     0.52944    -0.01588
  largest force 6.8 meV/Å
point 6
DAV:  14    -0.418710001936E+03   -0.38504E-07   -0.31151E-07  2000   0.957E-03
   1 F= -.41871000E+03 E0= -.41871000E+03  d E =-.207468E-28  mag=    -0.0000
  in kB      -3.31759    -4.28323    -5.58359    -0.00321     0.54308    -0.02154
  largest force 10.0 meV/Å
point 7
DAV:  14    -0.418710027247E+03    0.34019E-07   -0.24032E-07  1892   0.870E-03
   1 F= -.41871003E+03 E0= -.41871003E+03  d E =-.164278E-28  mag=    -0.0000
  in kB      -3.33469    -4.29627    -5.58402    -0.00134     0.54419    -0.02042
  largest force 2.8 meV/Å
point 8
DAV:  14    -0.418710021413E+03   -0.17837E-07   -0.17449E-07  1880   0.884E-03
   1 F= -.41871002E+03 E0= -.41871002E+03  d E =-.172747E-28  mag=    -0.0000
  in kB      -3.33127    -4.30921    -5.60067    -0.00007     0.53684    -0.01857
  largest force 2.7 meV/Å
point 9
DAV:  14    -0.418710021488E+03   -0.26557E-09   -0.35831E-08  1812   0.392E-03
   1 F= -.41871002E+03 E0= -.41871002E+03  d E =-.171683E-28  mag=    -0.0000
  in kB      -3.33617    -4.31395    -5.60548    -0.00001     0.53686    -0.01851
  largest force 2.4 meV/Å
```

The last point's cell, positions and forces are:

```
  volume of cell :      577.81
      direct lattice vectors                 reciprocal lattice vectors
     7.314992700  0.006103000  0.007623700     0.136809344 -0.056319791 -0.054518629
     3.650017600  8.846765100  0.020333400    -0.000091509  0.113079674 -0.002720009
     3.650686800  0.217899000  8.935955400    -0.000116511 -0.000209259  0.111960154

 POSITION                                       TOTAL-FORCE (eV/Angst)
 -----------------------------------------------------------------------------------
      9.22813      4.40532      6.52204         0.002128      0.000951      0.000701
      5.74986      8.71690      2.06143        -0.001433      0.000890      0.000014
      5.75019      4.40246      6.51924        -0.001433      0.000890      0.000014
      9.23107      5.12098      2.89264        -0.001678      0.000745      0.000408
      5.75229      0.80317      7.34738         0.002114      0.000475      0.000825
      9.22780      8.71975      2.06423         0.002128      0.000951      0.000701
      7.49296      2.24119      4.41896        -0.000252      0.000338      0.000371
      7.48809      7.28329      4.99192         0.000043     -0.000269      0.000649
     11.14331      6.77352      8.89710        -0.000252      0.000338      0.000371
      3.83773      2.75096      0.51377         0.000043     -0.000269      0.000649
      5.75195      5.11760      2.88957         0.002114      0.000475      0.000825
      9.23141      0.80654      7.35045        -0.001678      0.000745      0.000408
      7.48972      6.91859      2.47670        -0.000632     -0.001048     -0.000410
      7.49050      4.76304      4.70679        -0.000893      0.000704      0.000160
      3.84015      0.23071      0.22865        -0.000893      0.000704      0.000160
      7.49006      2.60416      6.93451        -0.000632     -0.001048     -0.000410
      3.83559      2.16843      4.32214         0.000453     -0.001452     -0.001576
      7.49511      2.82399      0.61159         0.000152     -0.001334     -0.001143
      7.48595      6.70076      8.80028         0.000453     -0.001452     -0.001576
     11.14546      7.35632      5.08974         0.000152     -0.001334     -0.001143
 -----------------------------------------------------------------------------------
    total drift:                               -0.009398      0.010180      0.014189
```

Strain 3 reversed is ε₃ = −1%.

```
point 1
DAV:  24    -0.418705877020E+03    0.95606E-06   -0.36537E-07  2648   0.119E-02
   1 F= -.41870588E+03 E0= -.41870588E+03  d E =-.427837E-72  mag=    -0.0000
  in kB      -0.18836     0.19701     3.45875    -0.00374    -0.05903    -0.03023
  largest force 85.8 meV/Å
point 2
DAV:  12    -0.418707678619E+03   -0.77743E-06   -0.11070E-06  2656   0.165E-02
   1 F= -.41870768E+03 E0= -.41870768E+03  d E =-.568513E-13  mag=    -0.0000
  in kB      -2.62501    -1.83040    -0.25258    -0.01469    -0.76017    -0.03945
  largest force 57.4 meV/Å
point 3
DAV:  10    -0.418707359883E+03   -0.41963E-06   -0.63768E-06  3576   0.217E-02
   1 F= -.41870736E+03 E0= -.41870736E+03  d E =-.401027E-68  mag=     0.0000
  in kB      -1.35118    -0.45667     0.78919     0.00532    -0.56027    -0.01876
  largest force 116.7 meV/Å
point 4
DAV:  11    -0.418709126053E+03    0.12182E-06   -0.13672E-06  2648   0.261E-02
   1 F= -.41870913E+03 E0= -.41870913E+03  d E =-.268344E-66  mag=    -0.0000
  in kB      -1.90037    -1.12167     0.43051    -0.01270    -0.65297    -0.03777
  largest force 33.6 meV/Å
point 5
DAV:  15    -0.418709719030E+03   -0.47989E-07   -0.36345E-07  2224   0.895E-03
   1 F= -.41870972E+03 E0= -.41870972E+03  d E =-.782774E-56  mag=     0.0000
  in kB      -1.33482    -0.48703     1.00258    -0.00434    -0.51235    -0.03082
  largest force 28.6 meV/Å
point 6
DAV:  14    -0.418709849347E+03    0.60900E-07   -0.30051E-07  2068   0.103E-02
   1 F= -.41870985E+03 E0= -.41870985E+03  d E =-.538169E-49  mag=    -0.0000
  in kB      -1.25980    -0.31493     1.06134    -0.00054    -0.48146    -0.02752
  largest force 13.5 meV/Å
point 7
DAV:  14    -0.418709846771E+03   -0.16563E-06   -0.22530E-07  1880   0.742E-03
   1 F= -.41870985E+03 E0= -.41870985E+03  d E =-.453571E-48  mag=    -0.0000
  in kB      -1.33250    -0.49215     1.00069    -0.00710    -0.51874    -0.03389
  largest force 4.6 meV/Å
point 8
DAV:  14    -0.418709843485E+03   -0.24476E-07   -0.25749E-07  1836   0.102E-02
   1 F= -.41870984E+03 E0= -.41870984E+03  d E =-.925654E-48  mag=    -0.0000
  in kB      -1.35118    -0.51804     0.99968    -0.00514    -0.51875    -0.03255
  largest force 4.1 meV/Å
point 9
DAV:  14    -0.418709849459E+03    0.58805E-06   -0.12214E-07  1824   0.976E-03
   1 F= -.41870985E+03 E0= -.41870985E+03  d E =-.141542E-47  mag=    -0.0000
  in kB      -1.39175    -0.53775     0.97083    -0.00391    -0.51015    -0.03281
  largest force 1.8 meV/Å
point 10
DAV:  14    -0.418709849988E+03   -0.48818E-07   -0.30700E-08  1836   0.331E-03
   1 F= -.41870985E+03 E0= -.41870985E+03  d E =-.143574E-47  mag=    -0.0000
  in kB      -1.34227    -0.48521     1.02079    -0.00359    -0.50995    -0.03264
  largest force 1.9 meV/Å
```

The last point's cell, positions and forces are:

```
  volume of cell :      566.37
      direct lattice vectors                 reciprocal lattice vectors
     7.314992700  0.006103000  0.007472700     0.136809344 -0.056319791 -0.055620016
     3.650017600  8.846765100  0.019930800    -0.000091509  0.113079674 -0.002774958
     3.650686800  0.217899000  8.759005800    -0.000116510 -0.000209260  0.114221975

 POSITION                                       TOTAL-FORCE (eV/Angst)
 -----------------------------------------------------------------------------------
      9.23332      4.40278      6.41184         0.000750     -0.000096      0.000812
      5.74463      8.71434      2.03957        -0.000225     -0.000518      0.000617
      5.74496      4.39991      6.40911        -0.000225     -0.000518      0.000617
      9.23642      5.12425      2.81619        -0.001152      0.000678      0.000045
      5.74678      0.80656      7.18237         0.001686      0.000782      0.000206
      9.23299      8.71721      2.04231         0.000750     -0.000096      0.000812
      7.49304      2.24843      4.29500        -0.000041      0.001044      0.000083
      7.48804      7.27532      4.93079        -0.000014     -0.000570      0.000299
     11.14339      6.78076      8.68447        -0.000041      0.001044      0.000083
      3.83769      2.74299      0.54133        -0.000014     -0.000570      0.000299
      5.74645      5.12100      2.81283         0.001686      0.000782      0.000206
      9.23676      0.80982      7.18573        -0.001152      0.000678      0.000045
      7.49012      6.91938      2.42853        -0.000330      0.000329     -0.000667
      7.49004      4.76227      4.61164        -0.000386      0.000179     -0.000629
      3.83969      0.22994      0.22217        -0.000386      0.000179     -0.000629
      7.49045      2.60495      6.79807        -0.000330      0.000329     -0.000667
      3.83576      2.17336      4.24319        -0.000105     -0.000733     -0.000765
      7.49516      2.81820      0.59342        -0.000184     -0.001095     -0.000000
      7.48612      6.70570      8.63265        -0.000105     -0.000733     -0.000765
     11.14551      7.35054      4.98289        -0.000184     -0.001095     -0.000000
 -----------------------------------------------------------------------------------
    total drift:                               -0.007297      0.006761     -0.004152
```

Strain 4 is ε₄ = 1.5%.

```
point 1
DAV:  25    -0.418707365350E+03   -0.46412E-06   -0.32267E-07  2672   0.125E-02
   1 F= -.41870737E+03 E0= -.41870737E+03  d E =-.395128E-72  mag=     0.0000
  in kB      -2.49938    -2.26469    -2.27248    -0.00021    -3.10121    -0.02058
  largest force 40.8 meV/Å
point 2
DAV:  12    -0.418708073416E+03   -0.82255E-07   -0.74954E-07  2368   0.157E-02
   1 F= -.41870807E+03 E0= -.41870807E+03  d E =-.507142E-61  mag=     0.0000
  in kB      -2.60553    -1.13309    -1.11267     0.00572    -2.50851    -0.01765
  largest force 42.3 meV/Å
point 3
DAV:   7    -0.418708023104E+03    0.17104E-06   -0.75655E-06  4360   0.305E-02
   1 F= -.41870802E+03 E0= -.41870802E+03  d E =-.204176E-57  mag=    -0.0000
  in kB      -2.89757    -1.75144    -1.71848     0.00096    -2.72240    -0.01947
  largest force 53.8 meV/Å
point 4
DAV:  14    -0.418704024423E+03   -0.25874E-06   -0.60044E-07  2236   0.125E-02
   1 F= -.41870402E+03 E0= -.41870402E+03  d E =-.164684E-52  mag=     0.0000
  in kB      -3.12729    -2.82713    -2.78708    -0.02106    -3.17178    -0.03832
  largest force 109.6 meV/Å
point 5
DAV:  14    -0.418708432846E+03    0.16251E-06   -0.62089E-07  2188   0.137E-02
   1 F= -.41870843E+03 E0= -.41870843E+03  d E =-.156321E-45  mag=    -0.0000
  in kB      -2.72221    -1.61119    -1.58187     0.00245    -2.71953    -0.01886
  largest force 10.8 meV/Å
point 6
DAV:  14    -0.418708420489E+03   -0.15385E-07   -0.20607E-07  1940   0.775E-03
   1 F= -.41870842E+03 E0= -.41870842E+03  d E =-.213099E-37  mag=     0.0000
  in kB      -2.68415    -1.64398    -1.61320    -0.00390    -2.73872    -0.02365
  largest force 9.7 meV/Å
point 7
DAV:  14    -0.418708433733E+03    0.31858E-07   -0.23058E-07  1920   0.819E-03
   1 F= -.41870843E+03 E0= -.41870843E+03  d E =-.202091E-35  mag=     0.0000
  in kB      -2.74787    -1.68181    -1.64929    -0.00156    -2.74183    -0.02152
  largest force 3.4 meV/Å
point 8
DAV:  14    -0.418708425940E+03   -0.15654E-07   -0.17222E-07  1888   0.876E-03
   1 F= -.41870843E+03 E0= -.41870843E+03  d E =-.441547E-35  mag=     0.0000
  in kB      -2.80698    -1.69057    -1.65935     0.00101    -2.72955    -0.01958
  largest force 3.1 meV/Å
point 9
DAV:  14    -0.418708437765E+03   -0.86220E-07   -0.24106E-07  1844   0.103E-02
   1 F= -.41870844E+03 E0= -.41870844E+03  d E =-.117133E-34  mag=     0.0000
  in kB      -2.77216    -1.66280    -1.63189     0.00087    -2.72624    -0.01957
  largest force 4.3 meV/Å
point 10
DAV:  14    -0.418708437547E+03   -0.24163E-07   -0.26689E-08  1836   0.375E-03
   1 F= -.41870844E+03 E0= -.41870844E+03  d E =-.179036E-34  mag=     0.0000
  in kB      -2.78018    -1.67068    -1.63958     0.00093    -2.72614    -0.01967
  largest force 1.6 meV/Å
```

The last point's cell, positions and forces are:

```
  volume of cell :      572.06
      direct lattice vectors                 reciprocal lattice vectors
     7.314992700  0.006159600  0.007594000     0.136809344 -0.055909958 -0.054644491
     3.650017600  8.846916100  0.086482800    -0.000091509  0.113106641 -0.003595509
     3.650686800  0.284255100  8.849114800    -0.000116511 -0.001057416  0.113087686

 POSITION                                       TOTAL-FORCE (eV/Angst)
 -----------------------------------------------------------------------------------
      9.23507      4.44963      6.49705        -0.001308     -0.000782     -0.000569
      5.74313      8.72796      2.11285         0.000884     -0.000458     -0.000537
      5.74346      4.44663      6.49417         0.000884     -0.000458     -0.000537
      9.23719      5.14705      2.89570        -0.000762      0.000326      0.000090
      5.74616      0.86262      7.27403         0.000237      0.000004     -0.000230
      9.23474      8.73096      2.11573        -0.001308     -0.000782     -0.000569
      7.49295      2.28287      4.37907         0.000054     -0.000184      0.000077
      7.48790      7.31146      5.01126         0.000131      0.000835      0.000762
     11.14330      6.84846      8.84687         0.000054     -0.000184      0.000077
      3.83754      2.74587      0.54346         0.000131      0.000835      0.000762
      5.74582      5.14395      2.89271         0.000237      0.000004     -0.000230
      9.23752      0.86572      7.27702        -0.000762      0.000326      0.000090
      7.48999      6.93760      2.50503         0.000876      0.000531     -0.000666
      7.49024      4.79773      4.69510         0.000531     -0.000593      0.000245
      3.83989      0.23215      0.22730         0.000531     -0.000593      0.000245
      7.49032      2.65627      6.88634         0.000876      0.000531     -0.000666
      3.83562      2.19785      4.29367        -0.000400      0.000061      0.000460
      7.49509      2.82976      0.62765        -0.000242      0.000260      0.000369
      7.48597      6.76344      8.76147        -0.000400      0.000061      0.000460
     11.14544      7.39534      5.09545        -0.000242      0.000260      0.000369
 -----------------------------------------------------------------------------------
    total drift:                               -0.004656      0.014502      0.015095
```

Strain 4 reversed is ε₄ = −1.5%.

```
point 1
DAV:  20    -0.418707059240E+03   -0.21065E-06   -0.24326E-06  2896   0.248E-02
   1 F= -.41870706E+03 E0= -.41870706E+03  d E =-.141907E-25  mag=    -0.0000
  in kB      -2.28750    -2.56815    -2.64895    -0.00847     3.20227    -0.02775
  largest force 40.0 meV/Å
point 2
DAV:  12    -0.418707597423E+03    0.51762E-06   -0.70836E-07  2376   0.143E-02
   1 F= -.41870760E+03 E0= -.41870760E+03  d E =-.513332E-69  mag=    -0.0000
  in kB      -1.87346    -3.39782    -3.50780    -0.01621     2.67408    -0.03022
  largest force 28.4 meV/Å
point 3
DAV:   9    -0.418703074534E+03    0.85820E-06   -0.99778E-06  5028   0.286E-02
   1 F= -.41870307E+03 E0= -.41870307E+03  d E =-.136551E-50  mag=    -0.0000
  in kB      -1.78498    -3.15874    -3.29028    -0.01922     2.75559    -0.03859
  largest force 159.8 meV/Å
point 4
DAV:  13    -0.418707934683E+03   -0.44780E-07   -0.11245E-06  2580   0.140E-02
   1 F= -.41870793E+03 E0= -.41870793E+03  d E =-.379766E-39  mag=    -0.0000
  in kB      -1.86166    -3.07547    -3.19347    -0.01251     2.82630    -0.02875
  largest force 4.4 meV/Å
point 5
DAV:  14    -0.418707923333E+03   -0.32971E-07   -0.19630E-07  1968   0.754E-03
   1 F= -.41870792E+03 E0= -.41870792E+03  d E =-.186993E-36  mag=    -0.0000
  in kB      -1.99151    -3.12106    -3.25213    -0.01196     2.83814    -0.03127
  largest force 4.9 meV/Å
point 6
DAV:  14    -0.418707943648E+03    0.36591E-07   -0.22524E-07  1892   0.904E-03
   1 F= -.41870794E+03 E0= -.41870794E+03  d E =-.497803E-36  mag=    -0.0000
  in kB      -1.94856    -3.09450    -3.22146    -0.00931     2.84029    -0.02826
  largest force 3.4 meV/Å
point 7
DAV:  14    -0.418707955491E+03    0.53682E-07   -0.21141E-07  1864   0.877E-03
   1 F= -.41870796E+03 E0= -.41870796E+03  d E =-.924127E-36  mag=    -0.0000
  in kB      -1.88353    -3.07471    -3.19499    -0.00667     2.83836    -0.02409
  largest force 4.2 meV/Å
point 8
DAV:  14    -0.418707951794E+03   -0.45795E-07   -0.16383E-07  1856   0.811E-03
   1 F= -.41870795E+03 E0= -.41870795E+03  d E =-.632627E-36  mag=    -0.0000
  in kB      -1.90663    -3.08006    -3.20078    -0.00876     2.83657    -0.02646
  largest force 3.1 meV/Å
point 9
DAV:  14    -0.418707806820E+03   -0.13268E-07   -0.17486E-07  1992   0.694E-03
   1 F= -.41870781E+03 E0= -.41870781E+03  d E =-.135244E-36  mag=     0.0000
  in kB      -2.22912    -3.22633    -3.36335    -0.02440     2.85093    -0.04484
  largest force 17.8 meV/Å
point 10
DAV:  14    -0.418707944034E+03   -0.94442E-08   -0.23978E-07  1884   0.828E-03
   1 F= -.41870794E+03 E0= -.41870794E+03  d E =-.555091E-36  mag=     0.0000
  in kB      -1.95319    -3.08617    -3.21244    -0.01232     2.84491    -0.03046
  largest force 2.1 meV/Å
point 11
DAV:  14    -0.418707944190E+03    0.33469E-09   -0.42281E-08  1812   0.367E-03
   1 F= -.41870794E+03 E0= -.41870794E+03  d E =-.541721E-36  mag=     0.0000
  in kB      -1.95523    -3.09062    -3.21643    -0.01194     2.84334    -0.03021
  largest force 1.7 meV/Å
```

The last point's cell, positions and forces are:

```
  volume of cell :      572.06
      direct lattice vectors                 reciprocal lattice vectors
     7.314992700  0.006046400  0.007502400     0.136809344 -0.056735961 -0.055489335
     3.650017600  8.846614100 -0.046218600    -0.000091509  0.113065430 -0.001899218
     3.650686800  0.151542900  8.845846400    -0.000116510  0.000638874  0.113084546

 POSITION                                       TOTAL-FORCE (eV/Angst)
 -----------------------------------------------------------------------------------
      9.22761      4.35821      6.43715        -0.000833      0.000067     -0.000282
      5.75048      8.70277      1.98828         0.000464      0.000275      0.000188
      5.75081      4.35523      6.43431         0.000464      0.000275      0.000188
      9.22988      5.09881      2.81270        -0.001278      0.000333      0.000404
      5.75333      0.74790      7.25554         0.001470      0.000625      0.000472
      9.22727      8.70574      1.99112        -0.000833      0.000067     -0.000282
      7.49304      2.20782      4.33447         0.000190     -0.000342      0.000103
      7.48807      7.24673      4.91313        -0.000200     -0.000873     -0.000407
     11.14339      6.70690      8.73428         0.000190     -0.000342      0.000103
      3.83772      2.74765      0.51332        -0.000200     -0.000873     -0.000407
      5.75300      5.09544      2.80951         0.001470      0.000625      0.000472
      9.23021      0.75127      7.25873        -0.001278      0.000333      0.000404
      7.48988      6.90088      2.40110         0.000160     -0.000625      0.000098
      7.48997      4.72742      4.62343         0.000459      0.000722     -0.000192
      3.83962      0.22834      0.22362         0.000459      0.000722     -0.000192
      7.49021      2.55334      6.84713         0.000160     -0.000625      0.000098
      3.83585      2.14273      4.27009        -0.000353     -0.000192     -0.000359
      7.49521      2.81199      0.57685        -0.000078      0.000009     -0.000024
      7.48621      6.64181      8.66990        -0.000353     -0.000192     -0.000359
     11.14557      7.31107      4.97666        -0.000078      0.000009     -0.000024
 -----------------------------------------------------------------------------------
    total drift:                               -0.011035      0.004480      0.003296
```

Strain 5 is ε₅ = 1.5%.

```
point 1
DAV:  25    -0.418708979764E+03    0.35547E-07   -0.40598E-07  2664   0.148E-02
   1 F= -.41870898E+03 E0= -.41870898E+03  d E =-.286020E-59  mag=    -0.0000
  in kB      -2.27654    -2.34490    -2.34364    -0.28007     0.03325    -2.61994
  largest force 47.4 meV/Å
point 2
DAV:  13    -0.418711893851E+03    0.30241E-06   -0.12880E-06  2480   0.197E-02
   1 F= -.41871189E+03 E0= -.41871189E+03  d E =-.320157E-56  mag=    -0.0000
  in kB      -2.22034    -2.28804    -2.28702    -0.04985     0.05492    -1.05405
  largest force 30.4 meV/Å
point 3
DAV:  11    -0.418710511011E+03    0.88812E-06   -0.13897E-06  2752   0.195E-02
   1 F= -.41871051E+03 E0= -.41871051E+03  d E =-.160017E-42  mag=     0.0000
  in kB      -2.39754    -2.40453    -2.45553    -0.38734     0.03173    -1.29085
  largest force 102.2 meV/Å
point 4
DAV:  10    -0.418712236152E+03    0.20881E-06   -0.21552E-06  2692   0.198E-02
   1 F= -.41871224E+03 E0= -.41871224E+03  d E =-.132149E-41  mag=    -0.0000
  in kB      -2.30572    -2.34930    -2.35523    -0.18274     0.04523    -1.18344
  largest force 17.9 meV/Å
point 5
DAV:  14    -0.418712392827E+03   -0.49222E-08   -0.34007E-07  2056   0.102E-02
   1 F= -.41871239E+03 E0= -.41871239E+03  d E =-.918993E-39  mag=    -0.0000
  in kB      -2.31775    -2.33194    -2.37828    -0.37109     0.04756    -1.32772
  largest force 10.6 meV/Å
point 6
DAV:  14    -0.418712400449E+03    0.84583E-08   -0.27152E-07  1880   0.835E-03
   1 F= -.41871240E+03 E0= -.41871240E+03  d E =-.802000E-39  mag=    -0.0000
  in kB      -2.35670    -2.36862    -2.41587    -0.32804     0.03898    -1.33371
  largest force 7.2 meV/Å
point 7
DAV:  14    -0.418712401615E+03    0.34110E-07   -0.23761E-07  1908   0.821E-03
   1 F= -.41871240E+03 E0= -.41871240E+03  d E =-.992145E-39  mag=    -0.0000
  in kB      -2.35178    -2.37478    -2.41109    -0.27591     0.03819    -1.34743
  largest force 3.5 meV/Å
point 8
DAV:  14    -0.418712413757E+03   -0.19241E-07   -0.21401E-07  1840   0.857E-03
   1 F= -.41871241E+03 E0= -.41871241E+03  d E =-.119284E-38  mag=    -0.0000
  in kB      -2.31583    -2.34511    -2.37952    -0.28393     0.04177    -1.35187
  largest force 2.8 meV/Å
point 9
DAV:  14    -0.418712352020E+03   -0.60707E-07   -0.19162E-07  1988   0.791E-03
   1 F= -.41871235E+03 E0= -.41871235E+03  d E =-.130296E-37  mag=    -0.0000
  in kB      -2.22404    -2.26051    -2.29523    -0.39731     0.05652    -1.35182
  largest force 13.7 meV/Å
point 10
DAV:  14    -0.418712416990E+03    0.56731E-07   -0.22147E-07  1916   0.847E-03
   1 F= -.41871242E+03 E0= -.41871242E+03  d E =-.119080E-38  mag=    -0.0000
  in kB      -2.32977    -2.35445    -2.38950    -0.32597     0.04258    -1.34568
  largest force 2.9 meV/Å
point 11
DAV:  14    -0.418712417207E+03   -0.46057E-08   -0.39287E-08  1800   0.389E-03
   1 F= -.41871242E+03 E0= -.41871242E+03  d E =-.120104E-38  mag=    -0.0000
  in kB      -2.31743    -2.34246    -2.37755    -0.32401     0.04330    -1.34676
  largest force 2.2 meV/Å
```

The last point's cell, positions and forces are:

```
  volume of cell :      572.06
      direct lattice vectors                 reciprocal lattice vectors
     7.315049300  0.006103000  0.062410600     0.137230042 -0.056319791 -0.056093040
     3.650168600  8.846765100  0.047507200    -0.000070909  0.113079674 -0.002746677
     3.717042900  0.217899000  8.874860800    -0.000964662 -0.000209259  0.113086989

 POSITION                                       TOTAL-FORCE (eV/Angst)
 -----------------------------------------------------------------------------------
      9.27623      4.40884      6.52071         0.000586      0.000705     -0.000500
      5.75905      8.70987      2.10891        -0.001656      0.001214      0.000932
      5.79249      4.39544      6.52259        -0.001656      0.001214      0.000932
      9.25817      5.12882      2.90764         0.000202     -0.001319      0.000542
      5.80782      0.79982      7.32396         0.000343      0.000363      0.000520
      9.24279      8.72327      2.10704         0.000586      0.000705     -0.000500
      7.53441      2.24529      4.41302         0.000925     -0.000438     -0.001799
      7.51630      7.27931      5.01829        -0.000655     -0.000626      0.000146
     11.21802      6.77762      8.87420         0.000925     -0.000438     -0.001799
      3.83270      2.74698      0.55711        -0.000655     -0.000626      0.000146
      5.77439      5.11425      2.91028         0.000343      0.000363      0.000520
      9.29160      0.81438      7.32132         0.000202     -0.001319      0.000542
      7.50795      6.91922      2.50881         0.000168     -0.000678      0.001215
      7.52577      4.76275      4.71558         0.000132      0.000449     -0.000711
      3.84216      0.23042      0.25439         0.000132      0.000449     -0.000711
      7.54139      2.60478      6.92248         0.000168     -0.000678      0.001215
      3.87669      2.17026      4.31029        -0.000305      0.000223     -0.000301
      7.49057      2.82072      0.65926         0.000259      0.000108     -0.000044
      7.56030      6.70259      8.77148        -0.000305      0.000223     -0.000301
     11.17417      7.35305      5.12045         0.000259      0.000108     -0.000044
 -----------------------------------------------------------------------------------
    total drift:                               -0.003296      0.009578      0.005636
```

Strain 5 reversed is ε₅ = −1.5%.

```
point 1
DAV:  24    -0.418708749020E+03    0.94906E-06   -0.53219E-07  2672   0.148E-02
   1 F= -.41870875E+03 E0= -.41870875E+03  d E =-.186011E-14  mag=     0.0000
  in kB      -2.36755    -2.40552    -2.41074     0.27379     0.02404     2.57002
  largest force 48.2 meV/Å
point 2
DAV:  15    -0.418711667765E+03    0.64538E-06   -0.23049E-06  2688   0.216E-02
   1 F= -.41871167E+03 E0= -.41871167E+03  d E =-.440129E-52  mag=    -0.0000
  in kB      -2.34780    -2.38342    -2.37823     0.05147     0.02988     1.00861
  largest force 25.2 meV/Å
point 3
DAV:  11    -0.418710624411E+03    0.50403E-06   -0.11118E-06  2684   0.193E-02
   1 F= -.41871062E+03 E0= -.41871062E+03  d E =-.574119E-38  mag=     0.0000
  in kB      -2.38785    -2.34812    -2.39888     0.37776     0.02443     1.24460
  largest force 92.3 meV/Å
point 4
DAV:  10    -0.418712040445E+03    0.25881E-06   -0.34044E-06  2872   0.216E-02
   1 F= -.41871204E+03 E0= -.41871204E+03  d E =-.157355E-37  mag=    -0.0000
  in kB      -2.37878    -2.39683    -2.40324     0.19207     0.03279     1.15953
  largest force 15.4 meV/Å
point 5
DAV:  14    -0.418712141423E+03   -0.61078E-07   -0.40914E-07  1976   0.105E-02
   1 F= -.41871214E+03 E0= -.41871214E+03  d E =-.743967E-37  mag=     0.0000
  in kB      -2.36541    -2.35030    -2.40106     0.37810     0.03396     1.28698
  largest force 15.2 meV/Å
point 6
DAV:  14    -0.418712180160E+03   -0.29810E-07   -0.24584E-07  1904   0.882E-03
   1 F= -.41871218E+03 E0= -.41871218E+03  d E =-.766249E-37  mag=     0.0000
  in kB      -2.37823    -2.36518    -2.41950     0.31970     0.03138     1.27780
  largest force 6.6 meV/Å
point 7
DAV:  14    -0.418712183988E+03   -0.92514E-08   -0.27122E-07  1884   0.822E-03
   1 F= -.41871218E+03 E0= -.41871218E+03  d E =-.121302E-36  mag=     0.0000
  in kB      -2.36694    -2.36715    -2.40835     0.28694     0.03282     1.29343
  largest force 4.7 meV/Å
point 8
DAV:  14    -0.418712188785E+03   -0.33036E-07   -0.21298E-07  1848   0.988E-03
   1 F= -.41871219E+03 E0= -.41871219E+03  d E =-.117738E-36  mag=     0.0000
  in kB      -2.36183    -2.36249    -2.40203     0.28870     0.03315     1.29794
  largest force 4.1 meV/Å
point 9
DAV:  14    -0.418712124276E+03   -0.75364E-07   -0.22090E-07  1940   0.754E-03
   1 F= -.41871212E+03 E0= -.41871212E+03  d E =-.766311E-37  mag=     0.0000
  in kB      -2.38616    -2.37504    -2.40554     0.34713     0.03622     1.31709
  largest force 12.6 meV/Å
point 10
DAV:  14    -0.418712188173E+03   -0.85973E-07   -0.27983E-07  1868   0.870E-03
   1 F= -.41871219E+03 E0= -.41871219E+03  d E =-.908592E-37  mag=     0.0000
  in kB      -2.36912    -2.36582    -2.40162     0.31265     0.03309     1.30408
  largest force 1.8 meV/Å
point 11
DAV:  14    -0.418712188118E+03   -0.20969E-07   -0.51973E-08  1788   0.377E-03
   1 F= -.41871219E+03 E0= -.41871219E+03  d E =-.907771E-37  mag=     0.0000
  in kB      -2.38975    -2.38602    -2.42213     0.31165     0.03309     1.30404
  largest force 1.5 meV/Å
```

The last point's cell, positions and forces are:

```
  volume of cell :      572.06
      direct lattice vectors                 reciprocal lattice vectors
     7.314936100  0.006103000 -0.047314200     0.136404038 -0.056319791 -0.054040786
     3.649866600  8.846765100 -0.007243000    -0.000112120  0.113079674 -0.002748050
     3.584330700  0.217899000  8.820100400     0.000731628 -0.000209259  0.113085243

 POSITION                                       TOTAL-FORCE (eV/Angst)
 -----------------------------------------------------------------------------------
      9.18583      4.39845      6.41315         0.001092      0.000934      0.000245
      5.73487      8.72041      1.99190         0.000709     -0.000304     -0.001118
      5.70210      4.40598      6.40558         0.000709     -0.000304     -0.001118
      9.20885      5.11770      2.80099        -0.000911     -0.000091      0.000492
      5.69192      0.81077      7.20606        -0.000102     -0.000421     -0.000516
      9.21860      8.71288      1.99948         0.001092      0.000934      0.000245
      7.45153      2.24513      4.30062        -0.000895      0.000423     -0.000370
      7.45972      7.27930      4.90597         0.000225     -0.000590      0.000652
     11.06863      6.77746      8.70705        -0.000895      0.000423     -0.000370
      3.84262      2.74697      0.49954         0.000225     -0.000590      0.000652
      5.72469      5.12520      2.79239        -0.000102     -0.000421     -0.000516
      9.17608      0.80326      7.21466        -0.000911     -0.000091      0.000492
      7.47198      6.91892      2.39705         0.000323      0.001097     -0.000239
      7.45476      4.76247      4.60301        -0.000306     -0.000640      0.001121
      3.83766      0.23013      0.19658        -0.000306     -0.000640      0.001121
      7.43921      2.60449      6.81072         0.000323      0.001097     -0.000239
      3.79471      2.17066      4.25239        -0.000093     -0.000239     -0.000142
      7.49951      2.82110      0.54654        -0.000042     -0.000169     -0.000123
      7.41181      6.70299      8.65882        -0.000093     -0.000239     -0.000142
     11.11661      7.35343      4.95296        -0.000042     -0.000169     -0.000123
 -----------------------------------------------------------------------------------
    total drift:                               -0.005761      0.008468      0.012247
```

Strain 6 is ε₆ = 1.5%.

```
point 1
DAV:  23    -0.418709006346E+03    0.28584E-06   -0.45016E-07  2688   0.140E-02
   1 F= -.41870901E+03 E0= -.41870901E+03  d E =-.549462E-12  mag=     0.0000
  in kB      -2.29565    -2.32121    -2.40502    -2.61314     0.03678    -0.29919
  largest force 46.7 meV/Å
point 2
DAV:  13    -0.418711883773E+03   -0.88227E-06   -0.14355E-06  2460   0.205E-02
   1 F= -.41871188E+03 E0= -.41871188E+03  d E =-.542734E-71  mag=     0.0000
  in kB      -2.17457    -2.18976    -2.27647    -1.04014     0.07216    -0.06395
  largest force 34.2 meV/Å
point 3
DAV:  12    -0.418711253181E+03   -0.94371E-06   -0.76981E-07  2260   0.154E-02
   1 F= -.41871125E+03 E0= -.41871125E+03  d E =-.966011E-57  mag=    -0.0000
  in kB      -2.43645    -2.44999    -2.48253    -1.35787     0.03329    -0.39251
  largest force 80.5 meV/Å
point 4
DAV:   9    -0.418712215953E+03    0.60649E-06   -0.69768E-06  3784   0.267E-02
   1 F= -.41871222E+03 E0= -.41871222E+03  d E =-.280574E-46  mag=     0.0000
  in kB      -2.29086    -2.29537    -2.37333    -1.16537     0.05853    -0.18167
  largest force 22.4 meV/Å
point 5
DAV:  14    -0.418712310590E+03   -0.61544E-07   -0.53097E-07  2032   0.126E-02
   1 F= -.41871231E+03 E0= -.41871231E+03  d E =-.522233E-39  mag=     0.0000
  in kB      -2.35447    -2.36260    -2.41728    -1.31978     0.04222    -0.38004
  largest force 28.2 meV/Å
point 6
DAV:  14    -0.418712371860E+03   -0.59037E-07   -0.45203E-07  2092   0.136E-02
   1 F= -.41871237E+03 E0= -.41871237E+03  d E =-.413108E-38  mag=     0.0000
  in kB      -2.32611    -2.35755    -2.37337    -1.31604     0.05035    -0.39400
  largest force 16.5 meV/Å
point 7
DAV:  14    -0.418712422224E+03    0.39370E-07   -0.22015E-07  1904   0.813E-03
   1 F= -.41871242E+03 E0= -.41871242E+03  d E =-.122855E-38  mag=     0.0000
  in kB      -2.33057    -2.35251    -2.40013    -1.32299     0.04482    -0.31189
  largest force 4.2 meV/Å
point 8
DAV:  14    -0.418712423991E+03   -0.67448E-08   -0.23291E-07  1844   0.850E-03
   1 F= -.41871242E+03 E0= -.41871242E+03  d E =-.109141E-38  mag=     0.0000
  in kB      -2.34621    -2.36105    -2.40634    -1.32790     0.04525    -0.33264
  largest force 3.5 meV/Å
point 9
DAV:  14    -0.418712423689E+03    0.14156E-06   -0.21763E-07  1856   0.924E-03
   1 F= -.41871242E+03 E0= -.41871242E+03  d E =-.171620E-38  mag=     0.0000
  in kB      -2.32726    -2.34296    -2.38853    -1.33629     0.04798    -0.36265
  largest force 2.4 meV/Å
point 10
DAV:  14    -0.418712423592E+03   -0.82582E-09   -0.28633E-08  1836   0.359E-03
   1 F= -.41871242E+03 E0= -.41871242E+03  d E =-.170755E-38  mag=     0.0000
  in kB      -2.33199    -2.34732    -2.39258    -1.33629     0.04780    -0.36323
  largest force 2.7 meV/Å
```

The last point's cell, positions and forces are:

```
  volume of cell :      572.06
      direct lattice vectors                 reciprocal lattice vectors
     7.315038500  0.060965400  0.007548200     0.137239461 -0.057349086 -0.055063814
     3.716368300  8.874140200  0.020132100    -0.000939659  0.113086722 -0.002747210
     3.652321000  0.245279200  8.847480600    -0.000114947 -0.000208397  0.113079755

 POSITION                                       TOTAL-FORCE (eV/Angst)
 -----------------------------------------------------------------------------------
      9.26119      4.45768      6.47241        -0.001219     -0.000664     -0.000587
      5.80919      8.77398      2.04476        -0.000648     -0.000545      0.001247
      5.77717      4.45955      6.45843        -0.000648     -0.000545      0.001247
      9.27479      5.17637      2.86026         0.001896      0.000548     -0.001806
      5.75908      0.86416      7.25931         0.000918      0.001011     -0.000370
      9.29322      8.77211      2.05873        -0.001219     -0.000664     -0.000587
      7.51926      2.30158      4.35667         0.000030     -0.001020      0.000660
      7.53307      7.33506      4.96229         0.000192      0.001237     -0.000274
     11.20361      6.86129      8.79048         0.000030     -0.001020      0.000660
      3.84873      2.77535      0.52848         0.000192      0.001237     -0.000274
      5.79111      5.17859      2.84563         0.000918      0.001011     -0.000370
      9.24277      0.86194      7.27393         0.001896      0.000548     -0.001806
      7.54261      6.97562      2.45309        -0.000991     -0.000731      0.000475
      7.52552      4.81856      4.65922        -0.001005     -0.000086      0.000863
      3.84117      0.25885      0.22542        -0.001005     -0.000086      0.000863
      7.51059      2.66118      6.86676        -0.000991     -0.000731      0.000475
      3.86076      2.19859      4.28201         0.000919     -0.000095      0.000125
      7.50717      2.87770      0.60207        -0.000091      0.000346     -0.000333
      7.54510      6.75830      8.71582         0.000919     -0.000095      0.000125
     11.19152      7.43741      5.03587        -0.000091      0.000346     -0.000333
 -----------------------------------------------------------------------------------
    total drift:                               -0.005752      0.007090      0.011594
```

Strain 6 reversed is ε₆ = −1.5%.

```
point 1
DAV:  20    -0.418708530099E+03   -0.76667E-07   -0.18588E-06  2932   0.287E-02
   1 F= -.41870853E+03 E0= -.41870853E+03  d E =-.254199E-21  mag=     0.0000
  in kB      -2.41357    -2.41401    -2.49134     2.60344     0.02240     0.25362
  largest force 46.2 meV/Å
point 2
DAV:  13    -0.418711431055E+03   -0.17126E-06   -0.16726E-06  2528   0.203E-02
   1 F= -.41871143E+03 E0= -.41871143E+03  d E =-.741453E-11  mag=     0.0000
  in kB      -2.19023    -2.21233    -2.29760     1.02645     0.05114     0.02180
  largest force 33.5 meV/Å
point 3
DAV:  10    -0.418710881101E+03    0.98165E-06   -0.10772E-06  2468   0.166E-02
   1 F= -.41871088E+03 E0= -.41871088E+03  d E =-.345912E-44  mag=    -0.0000
  in kB      -2.46433    -2.42736    -2.44885     1.34059     0.01776     0.35487
  largest force 77.0 meV/Å
point 4
DAV:   9    -0.418711760115E+03    0.48037E-06   -0.98763E-06  4160   0.272E-02
   1 F= -.41871176E+03 E0= -.41871176E+03  d E =-.235744E-38  mag=     0.0000
  in kB      -2.29874    -2.29973    -2.37617     1.15209     0.04018     0.13933
  largest force 22.0 meV/Å
point 5
DAV:  14    -0.418711879086E+03   -0.59543E-07   -0.47470E-07  2088   0.126E-02
   1 F= -.41871188E+03 E0= -.41871188E+03  d E =-.330179E-37  mag=    -0.0000
  in kB      -2.38455    -2.36744    -2.41652     1.30008     0.02791     0.32538
  largest force 25.5 meV/Å
point 6
DAV:  14    -0.418711917397E+03    0.12653E-07   -0.32683E-07  2080   0.108E-02
   1 F= -.41871192E+03 E0= -.41871192E+03  d E =-.227853E-36  mag=     0.0000
  in kB      -2.35657    -2.36634    -2.37315     1.30944     0.04105     0.34313
  largest force 17.6 meV/Å
point 7
DAV:  14    -0.418711972356E+03   -0.52929E-07   -0.20692E-07  1948   0.748E-03
   1 F= -.41871197E+03 E0= -.41871197E+03  d E =-.139055E-36  mag=    -0.0000
  in kB      -2.36541    -2.36457    -2.40506     1.31302     0.03206     0.26722
  largest force 3.4 meV/Å
point 8
DAV:  14    -0.418711973349E+03   -0.21006E-07   -0.26681E-07  1856   0.993E-03
   1 F= -.41871197E+03 E0= -.41871197E+03  d E =-.106396E-36  mag=    -0.0000
  in kB      -2.37502    -2.37284    -2.40917     1.31840     0.03196     0.28521
  largest force 3.9 meV/Å
point 9
DAV:  14    -0.418711962209E+03   -0.33764E-07   -0.18328E-07  1892   0.829E-03
   1 F= -.41871196E+03 E0= -.41871196E+03  d E =-.111055E-36  mag=    -0.0000
  in kB      -2.36712    -2.36606    -2.39740     1.32812     0.03332     0.33050
  largest force 3.4 meV/Å
point 10
DAV:  14    -0.418711962178E+03   -0.38235E-08   -0.29550E-08  1808   0.350E-03
   1 F= -.41871196E+03 E0= -.41871196E+03  d E =-.111540E-36  mag=    -0.0000
  in kB      -2.36812    -2.36702    -2.39797     1.32812     0.03332     0.33200
  largest force 4.8 meV/Å
```

The last point's cell, positions and forces are:

```
  volume of cell :      572.06
      direct lattice vectors                 reciprocal lattice vectors
     7.314946900 -0.048759400  0.007548200     0.136394619 -0.055296832 -0.055063817
     3.583666900  8.819390000  0.020132100     0.000756630  0.113085349 -0.002747208
     3.649052600  0.190518800  8.847480600    -0.000118086 -0.000210145  0.113079755

 POSITION                                       TOTAL-FORCE (eV/Angst)
 -----------------------------------------------------------------------------------
      9.20077      4.35024      6.46083         0.003473     -0.000510      0.003202
      5.68467      8.65682      2.05608         0.000582     -0.000744     -0.000547
      5.71736      4.34238      6.46975         0.000582     -0.000744     -0.000547
      9.19234      5.06921      2.84860        -0.002692      0.002335     -0.000084
      5.74073      0.74622      7.27096        -0.000622      0.001489     -0.002047
      9.16807      8.66467      2.04716         0.003473     -0.000510      0.003202
      7.46650      2.18943      4.35661         0.000173     -0.001778      0.000104
      7.44303      7.22290      4.96237         0.000107      0.000913     -0.001599
     11.08286      6.69439      8.79042         0.000173     -0.001778      0.000104
      3.82667      2.71794      0.52856         0.000107      0.000913     -0.001599
      5.70804      5.06065      2.85729        -0.000622      0.001489     -0.002047
      9.22503      0.75477      7.26228        -0.002692      0.002335     -0.000084
      7.43758      6.86303      2.45262        -0.000719     -0.001071      0.000954
      7.45488      4.70674      4.65889        -0.000195     -0.000792      0.000847
      3.83852      0.20179      0.22508        -0.000195     -0.000792      0.000847
      7.47027      2.54860      6.86629        -0.000719     -0.001071      0.000954
      3.81033      2.14063      4.28257        -0.000074      0.000252     -0.000443
      7.48317      2.76528      0.60253        -0.000033     -0.000093     -0.000387
      7.42669      6.64558      8.71638        -0.000074      0.000252     -0.000443
     11.09953      7.27024      5.03634        -0.000033     -0.000093     -0.000387
 -----------------------------------------------------------------------------------
    total drift:                               -0.009662      0.007971      0.003602
```

### From the stresses to their changes

With a finite basis, VASP's normal stresses carry an offset, which its energies don't, and which falls as one over the volume. It can be read from any strain that changes the volume, provided that both its cells settled and stayed in the same state. Between the two signs, Simpson's rule gives the work per volume as (σ₊ + 4σ₀ + σ₋)·ε/3, and the excess of that over the rise in energy per volume, divided by the change in relative volume, is the offset.

| strain | work (MPa) | rise in energy (MPa) | change in relative volume | offset (GPa) |
| --- | --- | --- | --- | --- |
| 1 | 4.63 | -0.18 | 0.020 | 0.241 |
| 2 | 4.75 | -0.08 | 0.020 | 0.241 |
| 3 | 4.82 | -0.05 | 0.020 | 0.243 |

Their median, 0.241 GPa, times the unstrained volume over the cell's own, is taken off every normal stress from here on. The values span 0.003 GPa. That leaves the unstrained cell with a stress of -0.003 0.001 0.005 -0.003 0.002 0.000 GPa.

Strain 1. Less the offset, the relaxed stress is 0.327 0.102 0.104 0.023 0.001 -0.001 GPa, and the opposite strain's -0.375 -0.106 -0.100 -0.030 0.004 0.002. Half their difference is 0.351 0.104 0.102 0.027 -0.001 -0.001 GPa. From the first points, with the atoms clamped, it is 0.614 0.218 0.218 0.011 -0.001 -0.001 GPa. The atoms relaxed away from where the strain put them. Taking half the difference between the two signs, the root mean square and the largest shift of each element are, in mÅ: Cl 11.2 and 13.9; Mn 0.2 and 0.2; Fr 8.4 and 8.4.

Strain 2. Less the offset, the relaxed stress is 0.095 0.314 0.196 -0.048 0.002 0.000 GPa, and the opposite strain's -0.110 -0.345 -0.192 0.046 0.002 0.001. Half their difference is 0.103 0.329 0.194 -0.047 0.000 -0.001 GPa. From the first points, with the atoms clamped, it is 0.219 0.575 0.263 -0.006 0.000 0.000 GPa. The atoms relaxed away from where the strain put them. Taking half the difference between the two signs, the root mean square and the largest shift of each element are, in mÅ: Cl 13.9 and 19.5; Mn 0.8 and 1.0; Fr 4.3 and 4.4.

Strain 3. Less the offset, the relaxed stress is 0.095 0.192 0.321 -0.054 0.002 0.000 GPa, and the opposite strain's -0.110 -0.195 -0.346 0.051 0.003 0.000. Half their difference is 0.102 0.194 0.334 -0.052 -0.001 0.000 GPa. From the first points, with the atoms clamped, it is 0.210 0.254 0.565 -0.008 0.000 0.000 GPa. The atoms relaxed away from where the strain put them. Taking half the difference between the two signs, the root mean square and the largest shift of each element are, in mÅ: Cl 13.8 and 19.5; Mn 0.9 and 1.1; Fr 4.2 and 4.2.

Strain 4. Less the offset, the relaxed stress is 0.037 -0.074 -0.078 0.273 0.002 0.000 GPa, and the opposite strain's -0.046 0.068 0.080 -0.284 0.003 0.001. Half their difference is 0.041 -0.071 -0.079 0.278 -0.001 -0.001 GPa. From the first points, with the atoms clamped, it is 0.011 -0.015 -0.019 0.315 0.000 0.000 GPa. The atoms relaxed away from where the strain put them. Taking half the difference between the two signs, the root mean square and the largest shift of each element are, in mÅ: Cl 6.2 and 7.4; Mn 0.2 and 0.3; Fr 6.2 and 6.4.

Strain 5. Less the offset, the relaxed stress is -0.010 -0.007 -0.004 -0.004 0.135 0.032 GPa, and the opposite strain's -0.003 -0.003 0.001 -0.003 -0.130 -0.031. Half their difference is -0.004 -0.002 -0.002 -0.001 0.133 0.032 GPa. From the first points, with the atoms clamped, it is -0.005 -0.003 -0.003 0.000 0.259 0.028 GPa. The atoms relaxed away from where the strain put them. Taking half the difference between the two signs, the root mean square and the largest shift of each element are, in mÅ: Cl 14.7 and 17.2; Mn 0.6 and 0.6; Fr 8.9 and 9.0.

Strain 6. Less the offset, the relaxed stress is -0.008 -0.007 -0.002 -0.005 0.036 0.134 GPa, and the opposite strain's -0.005 -0.005 -0.002 -0.003 -0.033 -0.133. Half their difference is -0.002 -0.001 0.000 -0.001 0.035 0.133 GPa. From the first points, with the atoms clamped, it is -0.006 -0.005 -0.004 -0.001 0.028 0.261 GPa. The atoms relaxed away from where the strain put them. Taking half the difference between the two signs, the root mean square and the largest shift of each element are, in mÅ: Cl 14.9 and 17.2; Mn 0.6 and 0.7; Fr 9.1 and 9.2.

### Checks

The energies give a second estimate of each strain's stiffness, ε·Cε/|ε|², which owes nothing to the stresses. It can be much noisier, since the number of plane waves changes in steps with the cell, and so is only a check against gross errors. The sag is the work done on a cell, by the trapezoid rule, less its rise in energy, as a mean over the two signs. It is near zero if the response is linear, and large if the atoms or electrons fell into another state.

| strain | stiffness from the stresses (GPa) | from the energies (GPa) | mean sag (meV/atom) | largest shift of an atom (mÅ) | largest stress that the fit misses (GPa) |
| --- | --- | --- | --- | --- | --- |
| 1 | 35.1 | 33.8 | 0.011 | 14.2 | 0.001 |
| 2 | 32.9 | 31.6 | 0.012 | 20.3 | 0.001 |
| 3 | 33.4 | 32.2 | 0.010 | 20.3 | 0.001 |
| 4 | 18.6 | 18.7 | -0.002 | 7.5 | 0.000 |
| 5 | 8.8 | 8.4 | 0.008 | 17.4 | 0.001 |
| 6 | 8.9 | 8.7 | 0.004 | 17.3 | 0.001 |

To test the k-mesh, strain 1's relaxed cells were calculated again on a 4×3×3 mesh, without relaxing further. Less the offset, the stress came out, in GPa, as:

```
strain 1          0.3317 0.1041 0.1068 0.0238 0.0013 -0.0005
strain 1 reversed -0.3686 -0.1022 -0.0967 -0.0295 0.0035 0.0014
```

Divided by the strain's smallest component, 1%, the change in half their difference moves a constant by at most 0.05 GPa.

To test the strain's size, strain 6 was repeated at half of it.

For ε₆ = 0.75%, the points were:

```
point 1
DAV:  25    -0.418714190231E+03   -0.67215E-06   -0.38230E-07  2664   0.123E-02
   1 F= -.41871419E+03 E0= -.41871419E+03  d E =-.123458E-11  mag=     0.0000
  in kB      -2.34476    -2.38080    -2.43346    -1.30889     0.03416    -0.15914
  largest force 23.8 meV/Å
point 2
DAV:  12    -0.418714919521E+03   -0.41819E-07   -0.84040E-07  2348   0.148E-02
   1 F= -.41871492E+03 E0= -.41871492E+03  d E =-.165564E-57  mag=     0.0000
  in kB      -2.34926    -2.38140    -2.43316    -0.52873     0.04409    -0.03718
  largest force 14.4 meV/Å
point 3
DAV:   7    -0.418714788963E+03   -0.33038E-06   -0.50423E-06  3948   0.244E-02
   1 F= -.41871479E+03 E0= -.41871479E+03  d E =-.966739E-53  mag=    -0.0000
  in kB      -2.40496    -2.44610    -2.48743    -0.69172     0.03489    -0.20453
  largest force 40.1 meV/Å
point 4
DAV:   8    -0.418715011173E+03   -0.73767E-06   -0.30189E-06  3100   0.364E-02
   1 F= -.41871501E+03 E0= -.41871501E+03  d E =-.527638E-48  mag=     0.0000
  in kB      -2.39055    -2.42200    -2.46885    -0.67359     0.03671    -0.16481
  largest force 13.6 meV/Å
point 5
DAV:  14    -0.418715021210E+03   -0.16592E-06   -0.27280E-07  1976   0.107E-02
   1 F= -.41871502E+03 E0= -.41871502E+03  d E =-.256936E-39  mag=     0.0000
  in kB      -2.36243    -2.39945    -2.44477    -0.70186     0.03888    -0.20168
  largest force 14.2 meV/Å
point 6
DAV:  14    -0.418715046640E+03   -0.45791E-07   -0.24538E-07  1908   0.953E-03
   1 F= -.41871505E+03 E0= -.41871505E+03  d E =-.478210E-38  mag=     0.0000
  in kB      -2.36971    -2.40790    -2.45041    -0.67132     0.03781    -0.17486
  largest force 2.7 meV/Å
point 7
DAV:  14    -0.418715046782E+03   -0.37617E-08   -0.40456E-08  1868   0.374E-03
   1 F= -.41871505E+03 E0= -.41871505E+03  d E =-.494967E-38  mag=     0.0000
  in kB      -2.36852    -2.40691    -2.44953    -0.67107     0.03796    -0.17509
  largest force 2.1 meV/Å
```

For ε₆ = −0.75%, the points were:

```
point 1
DAV:  25    -0.418714055895E+03    0.69317E-06   -0.39584E-07  2648   0.141E-02
   1 F= -.41871406E+03 E0= -.41871406E+03  d E =-.813057E-59  mag=    -0.0000
  in kB      -2.36519    -2.38931    -2.43918     1.30095     0.02578     0.11507
  largest force 23.9 meV/Å
point 2
DAV:  12    -0.418714779865E+03   -0.72747E-06   -0.56258E-07  2344   0.136E-02
   1 F= -.41871478E+03 E0= -.41871478E+03  d E =-.970318E-45  mag=    -0.0000
  in kB      -2.39405    -2.42352    -2.47449     0.51809     0.02549    -0.00645
  largest force 15.6 meV/Å
point 3
DAV:  11    -0.418714056363E+03    0.38324E-06   -0.93823E-07  2600   0.176E-02
   1 F= -.41871406E+03 E0= -.41871406E+03  d E =-.107898E-37  mag=    -0.0000
  in kB      -2.39910    -2.41247    -2.44681     0.66149     0.02527     0.15482
  largest force 72.6 meV/Å
point 4
DAV:   9    -0.418714907368E+03   -0.39365E-06   -0.81867E-06  4304   0.457E-02
   1 F= -.41871491E+03 E0= -.41871491E+03  d E =-.308125E-37  mag=     0.0000
  in kB      -2.36358    -2.38812    -2.43354     0.66140     0.03044     0.11202
  largest force 11.7 meV/Å
point 5
DAV:  14    -0.418714856922E+03   -0.16204E-07   -0.26279E-07  1992   0.837E-03
   1 F= -.41871486E+03 E0= -.41871486E+03  d E =-.592884E-37  mag=    -0.0000
  in kB      -2.39269    -2.41984    -2.44563     0.67194     0.03035     0.21217
  largest force 14.7 meV/Å
point 6
DAV:  14    -0.418714921385E+03   -0.40236E-08   -0.19909E-07  1940   0.728E-03
   1 F= -.41871492E+03 E0= -.41871492E+03  d E =-.483907E-37  mag=    -0.0000
  in kB      -2.39319    -2.42011    -2.45349     0.65809     0.02967     0.14167
  largest force 2.6 meV/Å
point 7
DAV:  14    -0.418714921558E+03   -0.50422E-08   -0.37112E-08  1856   0.349E-03
   1 F= -.41871492E+03 E0= -.41871492E+03  d E =-.489742E-37  mag=    -0.0000
  in kB      -2.38824    -2.41507    -2.44867     0.65851     0.02970     0.14031
  largest force 3.0 meV/Å
```

Less the offset, the relaxed stress is -0.005 -0.001 0.003 -0.004 0.018 0.067 GPa, and the opposite strain's -0.003 0.000 0.003 -0.003 -0.014 -0.066. Half their difference is -0.001 0.000 0.000 0.000 0.016 0.066 GPa. Doubled, that is -0.002 -0.001 0.000 -0.001 0.032 0.133 GPa, against the whole strain's -0.002 -0.001 0.000 -0.001 0.035 0.133. The difference has a part of 0.0001 GPa that is common to the three normal stresses, and at most 0.0032 GPa besides. The first is read as noise in the pressure, which any strain would have, and over a normal strain of 1% it is 0.01 GPa in a constant. The second holds noise as well as any curvature, and over the whole strain's smallest component, 1.5%, it is 0.21 GPa.

### The tensor

A least-squares fit of a tensor with the crystal's symmetry to all these stresses has 15 to spare. It leaves at most 0.15 GPa unexplained in a constant, and a standard deviation of 0.06 GPa. With the atoms relaxed it is, in GPa:

```
    35.1     10.3     10.2      2.7     -0.2     -0.1
    10.3     32.9     19.4     -4.7     -0.1     -0.1
    10.2     19.4     33.4     -5.2     -0.1      0.0
     2.7     -4.7     -5.2     18.6      0.0      0.0
    -0.2     -0.1     -0.1      0.0      8.8      2.2
    -0.1     -0.1      0.0      0.0      2.2      8.9
```

With the atoms clamped it is:

```
    61.4     21.9     21.4      0.8     -0.2     -0.3
    21.9     57.5     25.9     -0.9     -0.1     -0.2
    21.4     25.9     56.5     -1.1     -0.2     -0.2
     0.8     -0.9     -1.1     21.0      0.0      0.0
    -0.2     -0.1     -0.2      0.0     17.3      1.8
    -0.3     -0.2     -0.2      0.0      1.8     17.4
```

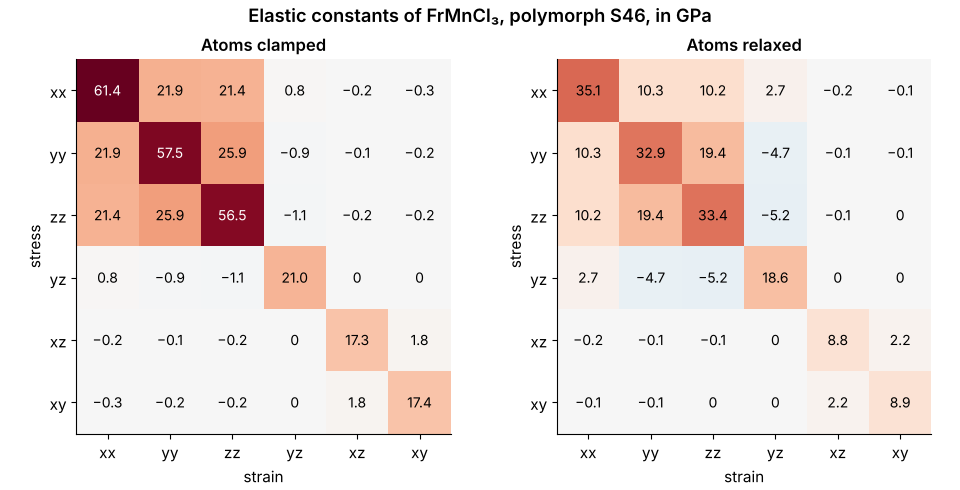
The elastic constants of polymorph S46 in GPa, with the atoms carried along by the strain (left) and after they relax (right). The atoms' own relaxation lowers the six diagonal constants by 12 to 49%.

The error bar of a constant is taken as the root of the summed squares of the fit's scatter, the change with the mesh and the change with the size of the strain, which is √(0.06² + 0.05² + 0.21²) = 0.23 GPa. A constant with an index of 1, 2 or 3 also has the noise in the pressure, which makes √(0.23² + 0.01²) = 0.23 GPa. It covers those alone, as far as the runs here test them. It leaves out the cutoff, the Fourier grids, the limit on forces, the stress left in the unstrained cell, the functional's error and the effect of temperature.

A crystal is mechanically stable if every strain costs energy, which needs all six eigenvalues to be positive in Kelvin's form, where each shear's row and column is multiplied by √2. They are 13.3, 13.8, 22.0, 22.2, 40.1 and 62.7 GPa. It is mechanically stable, since the tensor's least eigenvalue is 13.3 GPa, for a strain in the proportions ε₂ = −0.06, ε₃ = 0.06, ε₅ = 1, ε₆ = −0.99. This tests uniform strains only. The atoms relax within each strained cell's own size and symmetry, so an unstable vibration need not show.

### A polycrystal's moduli

The compliance is the tensor's inverse. In 1/TPa it is:

```
   33.53    -7.47    -7.32    -8.89     0.50     0.22
   -7.47    48.16   -24.69     6.38     0.05     0.22
   -7.32   -24.69    47.85     8.32     0.28    -0.21
   -8.89     6.38     8.32    59.14     0.17     0.20
    0.50     0.05     0.28     0.17   120.76   -30.15
    0.22     0.22    -0.21     0.20   -30.15   120.13
```

Voigt's bound gives every grain the same strain. With A = C₁₁ + C₂₂ + C₃₃ = 101.4, B = C₁₂ + C₁₃ + C₂₃ = 39.9 and D = C₄₄ + C₅₅ + C₆₆ = 36.3 GPa, the bulk modulus is (A + 2B)/9 = 20.1 GPa and the shear modulus (A − B + 3D)/15 = 11.4 GPa. Reuss's bound gives every grain the same stress. The same sums of the compliance are A′ = 129.55, B′ = -39.48 and D′ = 300.03 per TPa, so the bulk modulus is 1/(A′ + 2B′) = 19.8 GPa and the shear modulus 15/(4A′ − 4B′ + 3D′) = 9.5 GPa.

Hill's means of the two bounds are K = 19.9 GPa and G = 10.4 GPa. Young's modulus is then 9KG/(3K + G) = 26.7 GPa, and Poisson's ratio (3K − 2G)/(6K + 2G) = 0.277. The universal index of anisotropy comes from the ratios of the bounds, as 5 × 11.354/9.517 + 20.134/19.764 − 6 = 0.98, where an isotropic solid has 0.

Pugh's ratio K/G is 1.91. The larger it is, the more easily the crystal shears for its resistance to compression.

### How it depends on direction

Written with four indices, C_ijkl is the entry of Voigt's matrix, and S_ijkl is that of the compliance above, halved for each of its two pairs of indices that is a shear. Along a unit vector n, Young's modulus is 1/(S_ijkl n_i n_j n_k n_l), and the linear compressibility, by which a pressure shortens that direction, is S_ijkk n_i n_j. The shear modulus and Poisson's ratio also depend on a second direction at right angles, so the table has their ranges. The squares of the three sound speeds are the eigenvalues of C_ijkl n_j n_l over the density. The directions are those of the conventional cell.

| direction | Young's modulus (GPa) | linear compressibility (1/TPa) | shear modulus (GPa) | Poisson's ratio | sound speeds (km/s) |
| --- | --- | --- | --- | --- | --- |
| [1 0 0] | 29.8 | 18.75 | 6.6 to 11.1 | 0.09 to 0.35 | 1.22, 1.58, 2.80 |
| [0 1 0] | 30.0 | 18.49 | 6.8 to 11.0 | 0.09 to 0.35 | 1.24, 1.57, 2.81 |
| [0 0 1] | 52.4 | 13.02 | 6.6 to 6.9 | 0.15 to 0.16 | 1.22, 1.24, 3.51 |
| [1 1 0] | 29.5 | 19.13 | 6.8 to 11.0 | 0.09 to 0.34 | 1.23, 1.57, 2.79 |
| [1 −1 0] | 30.2 | 18.45 | 6.7 to 11.0 | 0.09 to 0.35 | 1.23, 1.57, 2.82 |
| [1 0 1] | 20.0 | 16.58 | 8.8 to 16.4 | 0.16 to 0.51 | 1.45, 2.00, 2.68 |
| [1 0 −1] | 20.1 | 16.15 | 8.8 to 16.4 | 0.17 to 0.51 | 1.45, 2.00, 2.69 |
| [0 1 1] | 20.6 | 16.10 | 8.7 to 16.4 | 0.17 to 0.50 | 1.44, 2.00, 2.70 |
| [0 1 −1] | 20.5 | 16.33 | 8.7 to 16.4 | 0.17 to 0.50 | 1.44, 2.00, 2.70 |
| [1 1 1] | 20.4 | 16.69 | 8.7 to 16.2 | 0.16 to 0.50 | 1.44, 1.99, 2.69 |
| [1 1 −1] | 20.4 | 16.49 | 8.7 to 16.2 | 0.17 to 0.50 | 1.44, 1.98, 2.69 |
| [1 −1 1] | 22.4 | 17.56 | 9.8 to 10.8 | 0.22 to 0.38 | 1.51, 1.77, 2.67 |
| [1 −1 −1] | 22.6 | 17.25 | 9.8 to 10.8 | 0.23 to 0.38 | 1.51, 1.77, 2.68 |

Over all directions, given as Cartesian unit vectors, Young's modulus runs from 20.0 GPa along (0.76, -0.40, 0.51) to 52.4 GPa along (0.00, -0.70, 0.71), and the linear compressibility runs from 13.01 per TPa along (-0.04, -0.70, 0.72) to 19.17 per TPa along (0.67, 0.52, 0.54). The shear modulus runs from 6.6 to 17.2 GPa, and Poisson's ratio from 0.09 to 0.54.

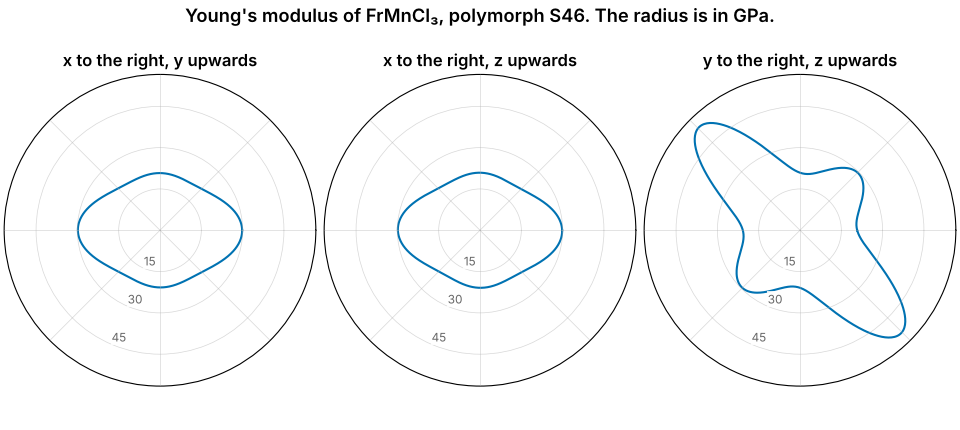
Young's modulus of polymorph S46 along each direction in the three Cartesian planes. An isotropic solid would give three equal circles. Over all directions, in these planes or not, it runs from 20.0 to 52.4 GPa.

### Sound and the Debye temperature

With the standard atomic masses, or that of one of its longest-lived isotopes for an element that has none, the cell's 1537.23 u in 572.09 Å³ make a density ρ of 4.462 g/cm³. In a polycrystal the longitudinal speed is √((K + 4G/3)/ρ) = 2.755 km/s and the transverse √(G/ρ) = 1.529 km/s. With these as v_l and v_t, Debye's mean speed is v = [(2/v_t³ + 1/v_l³)/3]^(−1/3) = 1.703 km/s. Averaging the single crystal's own 1/v³ over directions gives 1.671 km/s instead. With 20 atoms in the cell, Debye's wave number is k_D = (6π² N/V)^(1/3) = 1.2745 per Å, and the Debye temperature is ħ k_D v/k_B = 166 K. It governs the lattice's heat capacity at low temperatures, and ignores the optical branches.

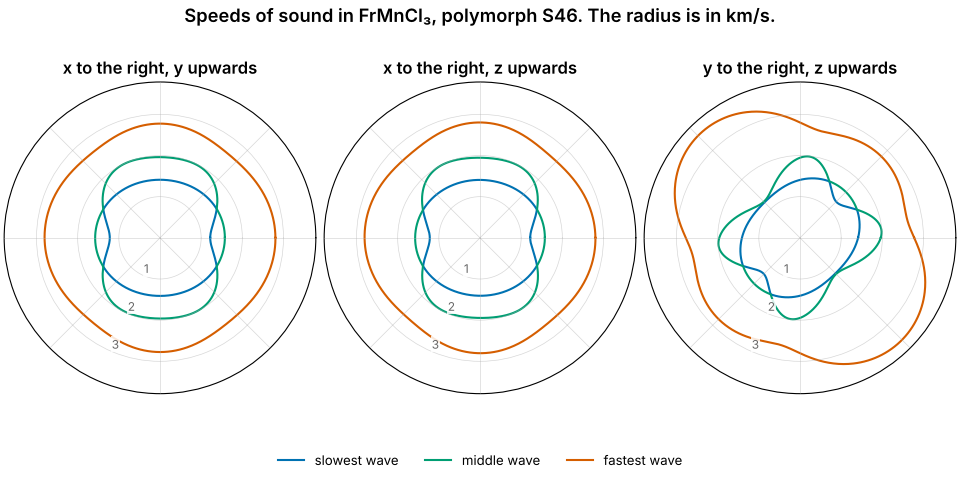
The phase speeds of the three sound waves of polymorph S46 along each direction in the three Cartesian planes. In these planes the slowest falls to 1.22 km/s, and the fastest reaches 3.51 km/s.

For error bars, the working above was repeated on 1,000 tensors. In each, every independent constant was shifted by a Gaussian draw with a standard deviation of 0.23 GPa. The noise in the pressure, 0.01 GPa, was drawn once for all the constants whose indices are both at most 3, and separately for each that has one such index. Half the range that holds the middle 68% of the results gives K = 19.9 ± 0.1 GPa, G = 10.4 ± 0.1 GPa, a Young's modulus of 26.7 ± 0.2 GPa, a Poisson's ratio of 0.277 ± 0.002, a longitudinal speed of 2.75 ± 0.01 km/s, a transverse speed of 1.53 ± 0.01 km/s and a Debye temperature of 166 ± 1 K. These leave out the uncertainty of Hill's mean itself, which the bounds put within ±0.2 GPa for K and ±0.9 GPa for G.

### Films

A film that is held to a substrate has an equal strain e in its plane and no stress on its faces. Its energy per volume is M e², where M is the plane's biaxial modulus, and its strain along the normal is proportional to e. The tensor gives these for the low-index planes:

| plane | biaxial modulus (GPa) | normal strain over e | energy at a misfit of 2% (meV/atom) |
| --- | --- | --- | --- |
| (1 0 0) | 46.7 | -0.59 | 3.3 |
| (0 1 0) | 46.3 | -0.59 | 3.3 |
| (0 0 1) | 45.8 | -0.28 | 3.3 |
| (1 1 0) | 46.7 | -0.59 | 3.3 |
| (1 0 1) | 30.9 | -0.92 | 2.2 |
| (1 0 −1) | 30.6 | -0.92 | 2.2 |
| (1 −1 0) | 46.4 | -0.58 | 3.3 |
| (0 1 1) | 31.0 | -0.91 | 2.2 |
| (0 1 −1) | 31.0 | -0.91 | 2.2 |
| (1 1 1) | 32.4 | -0.92 | 2.3 |
| (1 1 −1) | 32.2 | -0.92 | 2.3 |
| (1 −1 1) | 30.6 | -0.92 | 2.2 |
| (1 −1 −1) | 30.5 | -0.92 | 2.2 |

### How far to trust it

These are the constants of a perfect crystal at 0 K without vibrations. Warming usually softens a crystal, and pores soften a polycrystal much more. No error bar here covers the functional's own error.

## Compression and biaxial strain of FrMnCl3, polymorph S46

The elastic constants hold for small strains. These calculations go further, to see how the crystal stiffens under pressure, which of its bonds give way, and what it would cost to hold it to a substrate. They also follow its gap.

### The set-up

The settings and the unstrained structure are those of the elastic constants: VASP with plane waves up to 600 eV and r²SCAN+rVV10 with a Hubbard U of 1.6 eV on Mn's d shell (fitted to HSE06's moment), in a cell of 20 atoms with a 3×2×2 k-mesh. There is no spin–orbit coupling. The spins are in the lowest collinear order that fits this cell. A larger cell may hold a lower one. Normal stresses first have the finite basis's offset taken off, which the strained cells put at 0.241 GPa, with tension positive, times the unstrained volume over the cell's own. The unstrained cell keeps a stress of -0.003 0.001 0.005 -0.003 0.002 0.000 GPa, with tension positive and in the order xx, yy, zz, yz, xz, xy. All pressures, stresses and energies here are counted from the unstrained cell's. A gap is the least over the k-mesh and the two k-points at which an earlier k-mesh had its band edges, so an edge that moved elsewhere, or to another k-point that was equivalent before the strain, would be missed. That earlier run had no U, so the true gap may be smaller even at rest. The k-points are in the calculated cell's reciprocal vectors. A relaxation starts from a guess in the open learned potential PET-MAD, as far as that stays near the start, and DFT takes it to forces under 10 meV/Å, or 20 after eight points. One that doesn't get there may end by repeating its best geometry. For each point the listings have VASP's last cycle, its energy in eV and its stress, and then the largest force. The stress is in kbar, in the order xx, yy, zz, xy, yz, zx, and is positive in compression, so a tenth of the mean of the first three is a pressure in GPa. The unstrained cell's last point was:

```
DAV:  14    -0.418715685231E+03   -0.44456E-08   -0.43459E-08  1796   0.379E-03
   1 F= -.41871569E+03 E0= -.41871569E+03  d E =-.133715E-36  mag=    -0.0000
  in kB      -2.38753    -2.42915    -2.46975    -0.00182     0.03445    -0.02211
```

The levels, in eV, are:

```
on the mesh  k = 0.0000 0.0000 0.5000  spin 1  highest filled 1.1715  lowest empty 5.6699
on the mesh  k = 0.0000 0.5000 0.5000  spin 1  highest filled 1.1675  lowest empty 5.5387
at an edge   k = 0.0000 0.0000 0.0000  spin 1  highest filled 1.1665  lowest empty 5.6429
at an edge   k = 0.0000 0.0000 0.0000  spin 2  highest filled 1.1664  lowest empty 5.6430
```

The gap is 5.5387 − 1.1715 = 4.3672 eV.

### Under pressure

At each pressure the cell and the atoms relax to the least enthalpy, E + PV. The cell keeps its atoms and whatever symmetry it has, so a transition that needs a larger or less symmetric one would not show. Space groups are those found within 0.01 Å.

At a target of -0.50 GPa the points were:

```
point 1
DAV:  20    -0.418223962206E+03   -0.46521E-06   -0.80882E-06  3840   0.261E-02
   1 F= -.41822396E+03 E0= -.41822396E+03  d E =-.231302E-17  mag=    -0.0000
  in kB     -12.65990   -13.38275   -13.47996    -0.06929     0.85732    -0.15048
  largest force 1393.3 meV/Å
point 2
DAV:  15    -0.418626590007E+03   -0.57715E-06   -0.59114E-06  3360   0.272E-02
   1 F= -.41862659E+03 E0= -.41862659E+03  d E =-.102425E-40  mag=    -0.0000
  in kB      -6.82280    -7.59418    -7.59718    -0.01573     0.76634    -0.07916
  largest force 274.8 meV/Å
point 3
DAV:  17    -0.418679776227E+03    0.35933E-06   -0.74150E-06  3828   0.222E-02
   1 F= -.41867978E+03 E0= -.41867978E+03  d E =-.471803E-34  mag=    -0.0000
  in kB      -7.92532    -8.99957    -9.37583     0.17733     0.96365     0.10248
  largest force 209.4 meV/Å
point 4
DAV:  13    -0.418686608927E+03   -0.30208E-06   -0.48185E-06  3376   0.283E-02
   1 F= -.41868661E+03 E0= -.41868661E+03  d E =-.170263E-18  mag=    -0.0000
  in kB      -7.16061    -6.18515    -5.93849    -0.38687    -0.62278    -0.23878
  largest force 107.8 meV/Å
point 5
DAV:  16    -0.418664420615E+03    0.41585E-06   -0.65946E-07  2336   0.163E-02
   1 F= -.41866442E+03 E0= -.41866442E+03  d E =-.544485E-11  mag=     0.0000
  in kB      -6.46800    -6.83451    -6.94969     0.91548    -0.75821     0.51370
  largest force 271.5 meV/Å
point 6
DAV:  11    -0.418687251079E+03   -0.66053E-06   -0.49091E-06  3876   0.185E-02
   1 F= -.41868725E+03 E0= -.41868725E+03  d E =-.108466E-20  mag=    -0.0000
  in kB      -7.93126    -7.79913    -7.77969    -0.18086    -0.01545    -0.03633
  largest force 33.7 meV/Å
point 7
DAV:  13    -0.418690274105E+03   -0.25206E-06   -0.69566E-07  2292   0.166E-02
   1 F= -.41869027E+03 E0= -.41869027E+03  d E =-.657677E-19  mag=    -0.0000
  in kB      -7.00696    -7.22819    -7.17077     0.23614    -0.02009    -0.04393
  largest force 23.3 meV/Å
point 8
DAV:  10    -0.418690499511E+03    0.35043E-06   -0.91262E-07  2548   0.191E-02
   1 F= -.41869050E+03 E0= -.41869050E+03  d E =-.981907E-19  mag=     0.0000
  in kB      -7.09629    -7.04036    -7.31794    -0.05709     0.03282     0.14938
  largest force 27.4 meV/Å
point 9
DAV:  12    -0.418690038789E+03    0.11858E-06   -0.58560E-07  2216   0.167E-02
   1 F= -.41869004E+03 E0= -.41869004E+03  d E =-.954737E-20  mag=    -0.0000
  in kB      -7.32126    -7.39966    -7.40050     0.11639     0.00592    -0.07182
  largest force 9.1 meV/Å
```

The last point's cell, positions and forces are:

```
  volume of cell :      588.08
      direct lattice vectors                 reciprocal lattice vectors
     7.391081696  0.002584112  0.009431873     0.135387230 -0.055685925 -0.054515387
     3.683653526  8.919703615  0.037011581    -0.000035478  0.112138123 -0.002921519
     3.690738562  0.233743372  8.927069657    -0.000142896 -0.000406089  0.112088552

 POSITION                                       TOTAL-FORCE (eV/Angst)
 -----------------------------------------------------------------------------------
      9.30860      4.44064      6.52710         0.000251      0.005202     -0.005613
      5.82044      8.78292      2.07736         0.000674     -0.004844      0.003369
      5.82399      4.43994      6.52239         0.000674     -0.004844      0.003369
      9.30921      5.17575      2.89812         0.000019     -0.002680      0.001940
      5.82994      0.82880      7.34074        -0.001742     -0.000966     -0.000996
      9.30506      8.78362      2.08207         0.000251      0.005202     -0.005613
      7.57018      2.28042      4.41702        -0.000214      0.008767     -0.002316
      7.56431      7.33189      5.00536        -0.000135     -0.000965     -0.000117
     11.25738      6.85714      8.89907        -0.000214      0.008767     -0.002316
      3.87711      2.75517      0.52332        -0.000135     -0.000965     -0.000117
      5.82639      5.17178      2.89571        -0.001742     -0.000966     -0.000996
      9.31276      0.83277      7.34315         0.000019     -0.002680      0.001940
      7.56546      6.97943      2.48770        -0.002623     -0.002240      0.004168
      7.56619      4.80764      4.71159         0.004187     -0.002694      0.000079
      3.87900      0.23092      0.22955         0.004187     -0.002694      0.000079
      7.56900      2.63645      6.93273        -0.002623     -0.002240      0.004168
      3.87473      2.19315      4.32458         0.001099      0.001341     -0.000275
      7.57313      2.84265      0.61446        -0.001517     -0.000921     -0.000239
      7.56192      6.76987      8.80662         0.001099      0.001341     -0.000275
     11.26033      7.41938      5.09650        -0.001517     -0.000921     -0.000239
 -----------------------------------------------------------------------------------
    total drift:                               -0.007398      0.016960      0.018620
```

The levels, in eV, are:

```
on the mesh  k = 0.0000 0.0000 0.0000  spin 1  highest filled 0.9656  lowest empty 5.4681
on the mesh  k = 0.0000 0.5000 0.5000  spin 1  highest filled 0.9633  lowest empty 5.3799
at an edge   k = 0.0000 0.0000 0.0000  spin 1  highest filled 0.9656  lowest empty 5.4681
at an edge   k = 0.0000 0.0000 0.0000  spin 2  highest filled 0.9624  lowest empty 5.4686
```

The gap is 5.3799 − 0.9656 = 4.4143 eV.

At a target of 0.50 GPa the points were:

```
point 1
DAV:  25    -0.418675015965E+03   -0.26771E-06   -0.31763E-07  2664   0.120E-02
   1 F= -.41867502E+03 E0= -.41867502E+03  d E =-.431414E-14  mag=     0.0000
  in kB       4.97338     5.92519     5.93241    -0.01598    -0.99555    -0.05026
  largest force 36.5 meV/Å
point 2
DAV:  15    -0.418667739539E+03    0.47350E-06   -0.70671E-07  2488   0.194E-02
   1 F= -.41866774E+03 E0= -.41866774E+03  d E =-.500354E-69  mag=    -0.0000
  in kB       1.29427     0.41827     0.29848    -0.02806     0.92553    -0.05182
  largest force 411.7 meV/Å
point 3
DAV:  16    -0.418686020832E+03    0.75503E-07   -0.47124E-07  2316   0.111E-02
   1 F= -.41868602E+03 E0= -.41868602E+03  d E =-.835837E-66  mag=    -0.0000
  in kB       2.95395     3.63339     3.62975    -0.01520    -0.71075    -0.04605
  largest force 40.2 meV/Å
point 4
DAV:  12    -0.418698135019E+03    0.14484E-06   -0.60409E-06  3776   0.157E-02
   1 F= -.41869814E+03 E0= -.41869814E+03  d E =-.451688E-55  mag=     0.0000
  in kB       2.61070     2.36786     2.31488    -0.00330     0.24223    -0.02324
  largest force 15.7 meV/Å
point 5
DAV:   9    -0.418695745573E+03   -0.25317E-06   -0.21618E-06  2908   0.290E-02
   1 F= -.41869575E+03 E0= -.41869575E+03  d E =-.882931E-58  mag=     0.0000
  in kB       2.32085     2.35364     2.32062    -0.00254    -0.04696    -0.02362
  largest force 13.7 meV/Å
point 6
DAV:  11    -0.418693890937E+03   -0.96841E-06   -0.72608E-07  2236   0.182E-02
   1 F= -.41869389E+03 E0= -.41869389E+03  d E =-.958869E-58  mag=    -0.0000
  in kB       2.69829     2.63570     2.59465    -0.00180     0.06002    -0.01989
  largest force 19.6 meV/Å
point 7
DAV:   9    -0.418695354954E+03   -0.61047E-06   -0.87402E-07  2324   0.143E-02
   1 F= -.41869535E+03 E0= -.41869535E+03  d E =-.232296E-56  mag=     0.0000
  in kB       2.58413     2.51907     2.47601    -0.00197     0.05650    -0.02111
  largest force 4.2 meV/Å
```

The last point's cell, positions and forces are:

```
  volume of cell :      558.75
      direct lattice vectors                 reciprocal lattice vectors
     7.251824729  0.005463864  0.006777814     0.137991029 -0.056801089 -0.055534575
     3.617791125  8.780692686  0.008459770    -0.000083384  0.113923114 -0.002622868
     3.618289388  0.204818089  8.781152698    -0.000106429 -0.000065911  0.113925657

 POSITION                                       TOTAL-FORCE (eV/Angst)
 -----------------------------------------------------------------------------------
      9.16511      4.36857      6.41886         0.001103      0.000597      0.000588
      5.68195      8.65351      2.02959        -0.001201      0.000852      0.000703
      5.68219      4.36557      6.41593        -0.001201      0.000852      0.000703
      9.16810      5.07453      2.81979         0.001423     -0.000388     -0.000343
      5.68425      0.78347      7.20308        -0.001343     -0.000475     -0.000425
      9.16486      8.65651      2.03251         0.001103      0.000597      0.000588
      7.42746      2.21025      4.30872         0.000113     -0.001400     -0.001504
      7.42237      7.23046      4.92760         0.000155      0.000449      0.000406
     11.04550      6.70300      8.70352         0.000113     -0.001400     -0.001504
      3.80433      2.73770      0.53280         0.000155      0.000449      0.000406
      5.68400      5.07141      2.81673        -0.001343     -0.000475     -0.000425
      9.16835      0.78659      7.20613         0.001423     -0.000388     -0.000343
      7.42463      6.86342      2.42521         0.000244      0.003344     -0.002109
      7.42477      4.72065      4.61719        -0.000027     -0.002553      0.003295
      3.80673      0.22789      0.22238        -0.000027     -0.002553      0.003295
      7.42488      2.57548      6.81156         0.000244      0.003344     -0.002109
      3.80165      2.14871      4.24744        -0.000233     -0.000030     -0.000347
      7.43028      2.79891      0.59390        -0.000234     -0.000397     -0.000264
      7.41970      6.64146      8.64225        -0.000233     -0.000030     -0.000347
     11.04832      7.29166      4.98871        -0.000234     -0.000397     -0.000264
 -----------------------------------------------------------------------------------
    total drift:                               -0.003402     -0.001334     -0.002158
```

The levels, in eV, are:

```
on the mesh  k = 0.0000 0.0000 0.5000  spin 1  highest filled 1.3573  lowest empty 5.8197
on the mesh  k = 0.0000 0.5000 0.5000  spin 1  highest filled 1.3514  lowest empty 5.6788
at an edge   k = 0.0000 0.0000 0.0000  spin 1  highest filled 1.3490  lowest empty 5.7949
at an edge   k = 0.0000 0.0000 0.0000  spin 2  highest filled 1.3490  lowest empty 5.7950
```

The gap is 5.6788 − 1.3573 = 4.3215 eV.

At a target of 1.00 GPa the points were:

```
point 1
DAV:  23    -0.418574280274E+03    0.29764E-06   -0.45859E-07  2684   0.145E-02
   1 F= -.41857428E+03 E0= -.41857428E+03  d E =-.551254E-11  mag=    -0.0000
  in kB      12.25306    14.14691    14.22935    -0.04389    -2.00679    -0.02083
  largest force 82.4 meV/Å
point 2
DAV:  18    -0.418454001175E+03    0.80277E-06   -0.43325E-07  2196   0.144E-02
   1 F= -.41845400E+03 E0= -.41845400E+03  d E =-.984338E-20  mag=    -0.0000
  in kB       5.32487     4.02012     3.78502    -0.08008     1.52575    -0.13842
  largest force 1035.5 meV/Å
point 3
DAV:  20    -0.418614018042E+03   -0.64220E-06   -0.25621E-07  2276   0.996E-03
   1 F= -.41861402E+03 E0= -.41861402E+03  d E =-.101677E-14  mag=    -0.0000
  in kB       7.92208     9.35715     9.41850    -0.04092    -1.52734    -0.02309
  largest force 60.3 meV/Å
point 4
DAV:  14    -0.418644337189E+03    0.64254E-07   -0.52214E-07  2284   0.134E-02
   1 F= -.41864434E+03 E0= -.41864434E+03  d E =-.448041E-11  mag=    -0.0000
  in kB       8.05700     7.54622     7.48631    -0.01602     0.51941    -0.02197
  largest force 41.8 meV/Å
point 5
DAV:   9    -0.418647802099E+03    0.79215E-06   -0.25386E-06  3036   0.317E-02
   1 F= -.41864780E+03 E0= -.41864780E+03  d E =-.167038E-11  mag=     0.0000
  in kB       6.83267     7.05840     7.04143    -0.00225    -0.25640    -0.02192
  largest force 62.1 meV/Å
point 6
DAV:  13    -0.418644610065E+03   -0.99193E-06   -0.45109E-07  2292   0.149E-02
   1 F= -.41864461E+03 E0= -.41864461E+03  d E =-.713531E-11  mag=    -0.0000
  in kB       7.61360     7.34266     7.29443    -0.01038     0.27358    -0.02197
  largest force 9.9 meV/Å
```

The last point's cell, positions and forces are:

```
  volume of cell :      547.65
      direct lattice vectors                 reciprocal lattice vectors
     7.197151014  0.005908426  0.006777305     0.139043562 -0.057245469 -0.055963629
     3.591096384  8.726107897 -0.003775800    -0.000091774  0.114635324 -0.002479033
     3.591093342  0.191582868  8.726223880    -0.000108029  0.000094062  0.114639498

 POSITION                                       TOTAL-FORCE (eV/Angst)
 -----------------------------------------------------------------------------------
      9.10888      4.33845      6.37840         0.001224      0.000493      0.000557
      5.62700      8.60257      2.01013        -0.000755      0.000222      0.000482
      5.62700      4.33531      6.37513        -0.000755      0.000222      0.000482
      9.11087      5.03467      2.79058         0.005820     -0.002192     -0.002564
      5.63022      0.76435      7.15256        -0.005825     -0.001909     -0.002538
      9.10888      8.60571      2.01340         0.001224      0.000493      0.000557
      7.37162      2.18030      4.26824        -0.000022     -0.000367      0.000034
      7.36683      7.18811      4.89600        -0.000283      0.005498      0.005054
     10.96271      6.63915      8.62946        -0.000022     -0.000367      0.000034
      3.77574      2.72926      0.53478        -0.000283      0.005498      0.005054
      5.63022      5.03161      2.78756        -0.005825     -0.001909     -0.002538
      9.11087      0.76740      7.15558         0.005820     -0.002192     -0.002564
      7.36937      6.81864      2.39954        -0.000354     -0.007299      0.006662
      7.36943      4.68420      4.58271        -0.000416      0.006079     -0.006595
      3.77834      0.22535      0.22149        -0.000416      0.006079     -0.006595
      7.36937      2.55137      6.76454        -0.000354     -0.007299      0.006662
      3.77299      2.12988      4.21849         0.000448     -0.000266     -0.001107
      7.37412      2.78106      0.58636         0.000163     -0.000260      0.000016
      7.36409      6.58873      8.57972         0.000448     -0.000266     -0.001107
     10.96522      7.23990      4.94759         0.000163     -0.000260      0.000016
 -----------------------------------------------------------------------------------
    total drift:                                0.004424     -0.006541     -0.006802
```

The levels, in eV, are:

```
on the mesh  k = 0.0000 0.5000 0.0000  spin 2  highest filled 1.5224  lowest empty 5.9537
on the mesh  k = 0.0000 0.5000 0.5000  spin 2  highest filled 1.5148  lowest empty 5.8045
at an edge   k = 0.0000 0.0000 0.0000  spin 1  highest filled 1.5114  lowest empty 5.9309
at an edge   k = 0.0000 0.0000 0.0000  spin 2  highest filled 1.5118  lowest empty 5.9309
at an edge   k = 0.0000 0.0000 0.0000  spin 2  highest filled 1.5118  lowest empty 5.9308
```

The gap is 5.8045 − 1.5224 = 4.2821 eV.

At a target of 2.00 GPa the points were:

```
point 1
DAV:  23    -0.418285289292E+03    0.94658E-06   -0.58168E-07  2660   0.166E-02
   1 F= -.41828529E+03 E0= -.41828529E+03  d E =-.645860E-15  mag=     0.0000
  in kB      26.11734    29.29601    29.49788    -0.04946    -3.40102     0.00850
  largest force 166.3 meV/Å
point 2
DAV:  15    -0.418483246820E+03    0.69002E-06   -0.11040E-06  2492   0.216E-02
   1 F= -.41848325E+03 E0= -.41848325E+03  d E =-.498922E-23  mag=    -0.0000
  in kB      12.57385    11.10416    11.00799    -0.03769     1.50245    -0.03460
  largest force 171.8 meV/Å
point 3
DAV:  14    -0.418474974975E+03   -0.74865E-06   -0.92826E-07  2328   0.162E-02
   1 F= -.41847497E+03 E0= -.41847497E+03  d E =-.676804E-14  mag=     0.0000
  in kB      16.68491    16.25341    16.21411     0.00543     0.39860     0.00900
  largest force 124.2 meV/Å
point 4
DAV:  14    -0.418280553637E+03    0.99742E-07   -0.11209E-06  2696   0.198E-02
   1 F= -.41828055E+03 E0= -.41828055E+03  d E =-.441048E-21  mag=    -0.0000
  in kB      23.24931    24.58567    24.54105    -0.01983    -1.29664    -0.07063
  largest force 832.1 meV/Å
point 5
DAV:  16    -0.418453622264E+03   -0.54399E-06   -0.65665E-07  2364   0.199E-02
   1 F= -.41845362E+03 E0= -.41845362E+03  d E =-.416787E-14  mag=     0.0000
  in kB      17.69108    17.77625    17.75672    -0.00263    -0.10806    -0.01805
  largest force 19.6 meV/Å
point 6
DAV:  12    -0.418466782175E+03    0.40643E-06   -0.76085E-07  2240   0.163E-02
   1 F= -.41846678E+03 E0= -.41846678E+03  d E =-.127869E-13  mag=    -0.0000
  in kB      17.43861    17.38139    17.34225     0.00208     0.05926    -0.01862
  largest force 16.8 meV/Å
point 7
DAV:  12    -0.418472193250E+03   -0.76353E-06   -0.26195E-07  2056   0.117E-02
   1 F= -.41847219E+03 E0= -.41847219E+03  d E =-.382473E-13  mag=     0.0000
  in kB      17.31333    17.25128    17.21262     0.00180     0.05589    -0.01692
  largest force 3.7 meV/Å
```

The last point's cell, positions and forces are:

```
  volume of cell :      528.74
      direct lattice vectors                 reciprocal lattice vectors
     7.109617017  0.005863780  0.006866614     0.140757074 -0.057953259 -0.056660155
     3.547449089  8.626787686 -0.010976128    -0.000093308  0.115953307 -0.002409187
     3.547631104  0.182097597  8.626891769    -0.000112155  0.000193657  0.115958638

 POSITION                                       TOTAL-FORCE (eV/Angst)
 -----------------------------------------------------------------------------------
      9.01849      4.29200      6.31056         0.001582      0.000745      0.000747
      5.53866      8.51104      1.98825        -0.003105      0.001417      0.001364
      5.53875      4.28870      6.30719        -0.003105      0.001417      0.001364
      9.02157      4.96621      2.74606        -0.000848      0.000363      0.000425
      5.54069      0.74106      7.06218        -0.000684     -0.000346     -0.000293
      9.01840      8.51435      1.99163         0.001582      0.000745      0.000747
      7.28194      2.13539      4.20198         0.000024     -0.001940     -0.002037
      7.27721      7.11998      4.85196         0.000121     -0.000071     -0.000196
     10.82948      6.53983      8.50993         0.000024     -0.001940     -0.002037
      3.72967      2.71554      0.54400         0.000121     -0.000071     -0.000196
      5.54060      4.96340      2.74325        -0.000684     -0.000346     -0.000293
      9.02166      0.74386      7.06500        -0.000848      0.000363      0.000425
      7.27986      6.73839      2.36745         0.001441      0.000402     -0.000604
      7.27998      4.62751      4.52642         0.001271     -0.000221      0.000130
      3.73244      0.22307      0.21846         0.001271     -0.000221      0.000130
      7.27995      2.51605      6.68639         0.001441      0.000402     -0.000604
      3.72701      2.10223      4.16830         0.000343     -0.000293      0.000207
      7.28443      2.74890      0.57732        -0.000145     -0.000056      0.000256
      7.27455      6.50667      8.47625         0.000343     -0.000293      0.000207
     10.83197      7.15334      4.88527        -0.000145     -0.000056      0.000256
 -----------------------------------------------------------------------------------
    total drift:                                0.011174     -0.005710     -0.004722
```

The levels, in eV, are:

```
on the mesh  k = 0.0000 0.5000 0.0000  spin 1  highest filled 1.8219  lowest empty 6.1829
on the mesh  k = 0.0000 0.5000 0.5000  spin 1  highest filled 1.8205  lowest empty 6.0233
at an edge   k = 0.0000 0.0000 0.0000  spin 1  highest filled 1.8132  lowest empty 6.1680
at an edge   k = 0.0000 0.0000 0.0000  spin 2  highest filled 1.8130  lowest empty 6.1681
at an edge   k = 0.0000 0.0000 0.0000  spin 2  highest filled 1.8130  lowest empty 6.1680
```

The gap is 6.0233 − 1.8219 = 4.2014 eV.

At a target of 3.00 GPa the points were:

```
point 1
DAV:  25    -0.417927564926E+03    0.11229E-06   -0.37399E-07  2688   0.133E-02
   1 F= -.41792756E+03 E0= -.41792756E+03  d E =-.612941E-17  mag=     0.0000
  in kB      39.38911    43.60384    43.72609    -0.00479    -4.47476     0.04734
  largest force 250.4 meV/Å
point 2
DAV:  18    -0.418262869720E+03    0.50172E-06   -0.31171E-07  2288   0.103E-02
   1 F= -.41826287E+03 E0= -.41826287E+03  d E =-.550051E-22  mag=     0.0000
  in kB      20.91035    20.85045    20.92964    -0.33208     0.22717    -0.15218
  largest force 184.4 meV/Å
point 3
DAV:  15    -0.418235003052E+03    0.49441E-06   -0.61786E-07  2212   0.173E-02
   1 F= -.41823500E+03 E0= -.41823500E+03  d E =-.125374E-15  mag=     0.0000
  in kB      27.31653    26.88525    26.79855     0.16605     0.42271    -0.01408
  largest force 22.4 meV/Å
point 4
DAV:  10    -0.418231086897E+03   -0.17863E-06   -0.57983E-06  3912   0.274E-02
   1 F= -.41823109E+03 E0= -.41823109E+03  d E =-.337461E-15  mag=     0.0000
  in kB      27.42734    27.45127    27.35098    -0.12210     0.12461    -0.10469
  largest force 76.0 meV/Å
point 5
DAV:  12    -0.418232535446E+03   -0.60992E-06   -0.98151E-07  2288   0.215E-02
   1 F= -.41823254E+03 E0= -.41823254E+03  d E =-.231632E-15  mag=     0.0000
  in kB      27.29178    27.11027    27.04375     0.13233     0.14719     0.00991
  largest force 6.0 meV/Å
point 6
DAV:  11    -0.418231333520E+03    0.69180E-07   -0.72146E-07  2248   0.165E-02
   1 F= -.41823133E+03 E0= -.41823133E+03  d E =-.200149E-15  mag=     0.0000
  in kB      27.28254    27.29020    27.22210    -0.02859     0.05656    -0.04812
  largest force 17.8 meV/Å
point 7
DAV:   9    -0.418231576354E+03    0.58307E-06   -0.17848E-06  2516   0.195E-02
   1 F= -.41823158E+03 E0= -.41823158E+03  d E =-.227918E-15  mag=     0.0000
  in kB      27.26337    27.21534    27.15790     0.03805     0.05801    -0.02564
  largest force 6.0 meV/Å
```

The last point's cell, positions and forces are:

```
  volume of cell :      513.17
      direct lattice vectors                 reciprocal lattice vectors
     7.035063426  0.003791803  0.006497180     0.142229548 -0.058525813 -0.057251245
     3.507820494  8.542383176 -0.018064137    -0.000060949  0.117083439 -0.002335839
     3.510005233  0.172277978  8.543809752    -0.000108288  0.000292055  0.117082403

 POSITION                                       TOTAL-FORCE (eV/Angst)
 -----------------------------------------------------------------------------------
      8.93951      4.25049      6.25293        -0.001467     -0.001912     -0.000704
      5.46074      8.43195      1.96893         0.001300      0.002170      0.000798
      5.46184      4.24690      6.24987         0.001300      0.002170      0.000798
      8.94159      4.90759      2.70885        -0.000856     -0.002366     -0.001057
      5.46573      0.71892      6.98675         0.001651      0.001917      0.000978
      8.93841      8.43554      1.97199        -0.001467     -0.001912     -0.000704
      7.20389      2.09519      4.14592         0.003593      0.000327      0.000250
      7.19992      7.05847      4.81224        -0.003607     -0.000106     -0.000173
     10.71281      6.45252      8.40879         0.003593      0.000327      0.000250
      3.69101      2.70114      0.54936        -0.003607     -0.000106     -0.000173
      5.46464      4.90397      2.70581         0.001651      0.001917      0.000978
      8.94268      0.72253      6.98979        -0.000856     -0.002366     -0.001057
      7.20139      6.67019      2.33822        -0.000357     -0.004134      0.004170
      7.20203      4.57636      4.47973        -0.000482      0.004055     -0.004373
      3.69312      0.21903      0.21686        -0.000482      0.004055     -0.004373
      7.20248      2.48514      6.61916        -0.000357     -0.004134      0.004170
      3.68644      2.07759      4.12629         0.002265     -0.000605      0.000899
      7.20838      2.71939      0.56946        -0.002041      0.000654     -0.000788
      7.19535      6.43492      8.38916         0.002265     -0.000605      0.000899
     10.71729      7.07672      4.83233        -0.002041      0.000654     -0.000788
 -----------------------------------------------------------------------------------
    total drift:                                0.001245     -0.003105     -0.002963
```

The levels, in eV, are:

```
on the mesh  k = 0.0000 0.5000 0.5000  spin 1  highest filled 2.0974  lowest empty 6.2202
at an edge   k = 0.0000 0.0000 0.0000  spin 1  highest filled 2.0859  lowest empty 6.3821
at an edge   k = 0.0000 0.0000 0.0000  spin 2  highest filled 2.0855  lowest empty 6.3821
```

The gap is 6.2202 − 2.0974 = 4.1228 eV.

Together, the points are:

| pressure (GPa) | volume (Å³/atom) | energy (meV/atom) | a, b, c (Å) | space group | gap (eV) | cell's moment (μB) | largest atom's moment (μB) | Fr–Cl (Å) | Mn–Cl (Å) |
| --- | --- | --- | --- | --- | --- | --- | --- | --- | --- |
| -0.501 | 29.404 | 1.28 | 7.3911, 7.3923, 6.2145 | C2/m | 4.414 | 0.00 | 4.49 | 3.7688 | 2.5416 |
| 0.000 | 28.604 | 0.00 | 7.3150, 7.3149, 6.1721 | P63/mmc | 4.367 | 0.00 | 4.48 | 3.7280 | 2.5351 |
| 0.501 | 27.938 | 1.02 | 7.2518, 7.2522, 6.1340 | P63/mmc | 4.322 | 0.00 | 4.47 | 3.6936 | 2.5292 |
| 0.995 | 27.382 | 3.55 | 7.1972, 7.1968, 6.1043 | P63/mmc | 4.282 | 0.00 | 4.46 | 3.6649 | 2.5236 |
| 1.989 | 26.437 | 12.17 | 7.1096, 7.1088, 6.0400 | P63/mmc | 4.201 | 0.00 | 4.45 | 3.6152 | 2.5135 |
| 2.992 | 25.658 | 24.21 | 7.0351, 7.0359, 5.9867 | P63/mmc | 4.123 | 0.00 | 4.44 | 3.5739 | 2.5041 |

By 2.99 GPa the crystal's lengths have changed by -3.56% on average, and its mean bond lengths by -4.13% for Fr–Cl and -1.23% for Mn–Cl. The columns of bonds follow the same pairs of atoms at every pressure, those that at rest are within 1.2 times an atom's nearest distance and under 1 Å longer than the sum of the covalent radii, or else under 1.1 times that sum, counting only a cation's distances to anions.

The Birch–Murnaghan equation of third order is P = (3K/2)(x⁷ − x⁵)[1 + (3/4)(K′ − 4)(x² − 1)], with x = (V₀/V)^(1/3). With V₀ held at 28.604 Å³/atom, a fit to 6 points gives K = 19.9 ± 0.1 GPa and K′ = 6.00 ± 0.09, where the error bars are the standard errors of the fit. It returns the pressures -0.505 0.000 0.504 0.991 1.986 2.994 GPa, and misses none by more than 0.004. The same equation fitted to the energies, with V₀ free, gives V₀ = 28.604 Å³/atom, K = 19.6 GPa and K′ = 6.40. A single crystal under pressure has the same stress everywhere, so K should equal Reuss's bound from the elastic tensor, which is 19.8 GPa.

The parabola through the three points nearest to zero pressure gives the gap a slope of -92.6 ± 3.0 meV/GPa. Against the logarithm of the volume the slope, which is the gap's deformation potential, is +1.83 ± 0.04 eV. The error bar is the largest change as further points join the fit.

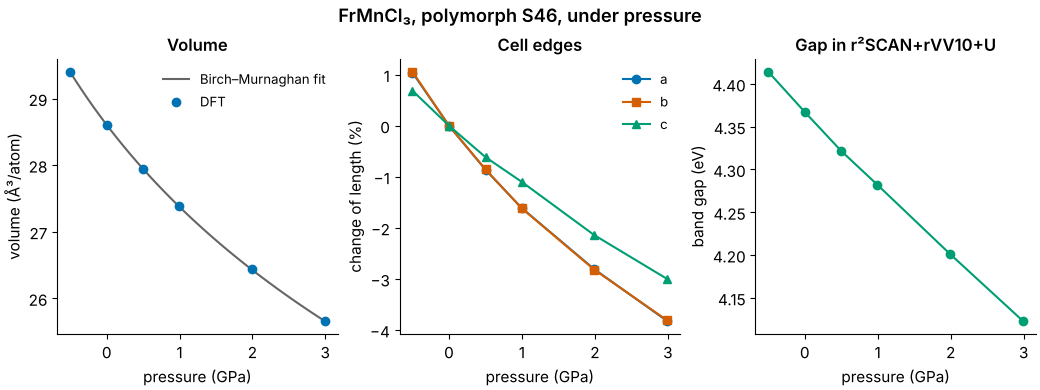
The volume of polymorph S46 against pressure (left), and the change in its cell's edges (middle) and its gap in DFT (right). That is the conventional P63/mmc cell of these runs, whose a, b and c at rest are 7.31, 7.31 and 6.17 Å. At 2.99 GPa the volume is 10.3% smaller than at rest.

### As a strained film

The (0 1 1) planes are the calculated supercell's most widely spaced, with the normal (0.00, 0.00, 1.00), and are the one orientation tried for a film. That plane is stretched or squeezed equally in all directions, as a substrate would hold it, with a positive misfit for a stretch, while the atoms, the thickness and the tilt of the cell's third axis relax. The cell is bulk crystal, with no surface or interface.

At a misfit of -3.0% the points were:

```
point 1
DAV:  22    -0.418588289048E+03   -0.42111E-06   -0.92127E-07  2612   0.183E-02
   1 F= -.41858829E+03 E0= -.41858829E+03  d E =-.160890E-72  mag=     0.0000
  in kB      13.61286    11.81122     2.06869    -0.00950    -0.94302     0.01138
  largest force 59.9 meV/Å
point 2
DAV:  18    -0.418406481172E+03    0.14131E-06   -0.10463E-06  2408   0.113E-02
   1 F= -.41840648E+03 E0= -.41840648E+03  d E =-.398513E-70  mag=     0.0000
  in kB       9.46962     6.14512    -4.46797    -0.32093     0.92043    -0.20451
  largest force 1006.5 meV/Å
point 3
DAV:  17    -0.418594323331E+03   -0.49049E-06   -0.72059E-07  2540   0.145E-02
   1 F= -.41859432E+03 E0= -.41859432E+03  d E =-.342690E-65  mag=     0.0000
  in kB      11.12722     8.93596    -1.28067    -0.01455    -0.48584    -0.00185
  largest force 39.5 meV/Å
point 4
DAV:  13    -0.418598345168E+03    0.28001E-06   -0.10044E-06  2296   0.201E-02
   1 F= -.41859835E+03 E0= -.41859835E+03  d E =-.474595E-58  mag=     0.0000
  in kB      11.30678     8.06764    -2.21491    -0.05787     0.31298    -0.03411
  largest force 45.1 meV/Å
point 5
DAV:  15    -0.418593930094E+03   -0.52060E-06   -0.44385E-07  2264   0.114E-02
   1 F= -.41859393E+03 E0= -.41859393E+03  d E =-.436652E-55  mag=    -0.0000
  in kB      11.39795     7.00770    -2.60794     0.52038     0.65701     0.16083
  largest force 67.9 meV/Å
point 6
DAV:  14    -0.418598841009E+03    0.13293E-07   -0.44685E-07  2232   0.122E-02
   1 F= -.41859884E+03 E0= -.41859884E+03  d E =-.751420E-60  mag=    -0.0000
  in kB      10.66895     7.17325    -2.70344    -0.07749    -0.23460    -0.04485
  largest force 35.8 meV/Å
point 7
DAV:  13    -0.418599239662E+03    0.48144E-06   -0.44018E-07  2236   0.124E-02
   1 F= -.41859924E+03 E0= -.41859924E+03  d E =-.280876E-58  mag=     0.0000
  in kB      10.90950     7.29084    -2.58168     0.03382     0.08096     0.00714
  largest force 5.6 meV/Å
```

The last point's cell, positions and forces are:

```
  volume of cell :      554.15
      direct lattice vectors                 reciprocal lattice vectors
     7.095543379  0.005922131  0.006859951     0.141033624 -0.058026101 -0.053434472
     3.540511276  8.581310640  0.026034485    -0.000094654  0.116579675 -0.002737888
     3.540060771  0.216780025  9.108140938    -0.000105951 -0.000289525  0.109839960

 POSITION                                       TOTAL-FORCE (eV/Angst)
 -----------------------------------------------------------------------------------
      8.99085      4.31001      6.62967        -0.000012      0.000585      0.001099
      5.53700      8.48960      2.08581         0.002125      0.000102      0.000843
      5.53678      4.30734      6.62687         0.002125      0.000102      0.000843
      8.99389      4.93689      2.97134        -0.003368      0.000294     -0.001051
      5.53830      0.75200      7.50934         0.003078      0.001156     -0.000399
      8.99108      8.49227      2.08861        -0.000012      0.000585      0.001099
      7.26795      2.11733      4.55217         0.001200      0.002581      0.000517
      7.26229      7.12583      5.04433        -0.001672     -0.001071      0.001572
     10.80823      6.51638      9.11926         0.001200      0.002581      0.000517
      3.72200      2.72679      0.47724        -0.001672     -0.001071      0.001572
      5.53852      4.93426      2.96828         0.003078      0.001156     -0.000399
      8.99367      0.75462      7.51239        -0.003368      0.000294     -0.001051
      7.26568      6.71334      2.52750        -0.000608     -0.001717     -0.001521
      7.26518      4.62177      4.79871        -0.001132     -0.002306     -0.001065
      3.72489      0.22273      0.23162        -0.001132     -0.002306     -0.001065
      7.26545      2.53108      7.06856        -0.000608     -0.001717     -0.001521
      3.72128      2.09695      4.40115        -0.004137     -0.002991      0.000254
      7.26830      2.74796      0.63109         0.004527      0.003366     -0.000250
      7.26157      6.49599      8.96824        -0.004137     -0.002991      0.000254
     10.80859      7.14700      5.19818         0.004527      0.003366     -0.000250
 -----------------------------------------------------------------------------------
    total drift:                                0.007289     -0.009748     -0.014808
```

The levels, in eV, are:

```
on the mesh  k = 0.0000 0.5000 0.0000  spin 1  highest filled 1.4853  lowest empty 5.8871
on the mesh  k = 0.0000 0.5000 0.5000  spin 1  highest filled 1.4804  lowest empty 5.7589
at an edge   k = 0.0000 0.0000 0.0000  spin 1  highest filled 1.4630  lowest empty 5.8765
at an edge   k = 0.0000 0.0000 0.0000  spin 2  highest filled 1.4348  lowest empty 5.8773
```

The gap is 5.7589 − 1.4853 = 4.2736 eV.

At a misfit of -1.5% the points were:

```
point 1
DAV:  24    -0.418496787835E+03    0.91993E-06   -0.40529E-07  2672   0.144E-02
   1 F= -.41849679E+03 E0= -.41849679E+03  d E =-.357964E-15  mag=     0.0000
  in kB       4.04773     3.16567    -1.45027     0.04679    -0.70795     0.11962
  largest force 1027.9 meV/Å
point 2
DAV:  18    -0.418594281126E+03    0.22384E-06   -0.60710E-07  2316   0.153E-02
   1 F= -.41859428E+03 E0= -.41859428E+03  d E =-.498744E-47  mag=    -0.0000
  in kB       6.23118     5.28254     1.42089    -0.05040    -0.29177    -0.05965
  largest force 638.8 meV/Å
point 3
DAV:  16    -0.418671700382E+03    0.92902E-06   -0.77409E-07  2364   0.169E-02
   1 F= -.41867170E+03 E0= -.41867170E+03  d E =-.201309E-55  mag=     0.0000
  in kB       1.04478    -0.97054    -5.84336    -0.07608     1.02657    -0.10687
  largest force 176.7 meV/Å
point 4
DAV:  15    -0.418683815661E+03   -0.42469E-06   -0.14627E-06  2496   0.153E-02
   1 F= -.41868382E+03 E0= -.41868382E+03  d E =-.328908E-38  mag=    -0.0000
  in kB       4.70203     3.40080    -0.91996     0.03425    -0.61105     0.02044
  largest force 119.8 meV/Å
point 5
DAV:  11    -0.418688123085E+03    0.67980E-06   -0.21340E-06  2848   0.176E-02
   1 F= -.41868812E+03 E0= -.41868812E+03  d E =-.820564E-45  mag=    -0.0000
  in kB       3.49654     1.70606    -2.85569    -0.02807    -0.00652     0.00617
  largest force 24.2 meV/Å
point 6
DAV:   9    -0.418688005359E+03    0.61030E-06   -0.66426E-06  4080   0.220E-02
   1 F= -.41868801E+03 E0= -.41868801E+03  d E =-.220649E-45  mag=     0.0000
  in kB       3.29564     1.88949    -2.46592    -0.00235     0.25247    -0.03329
  largest force 44.6 meV/Å
point 7
DAV:   7    -0.418688678590E+03    0.40156E-06   -0.89776E-06  4480   0.330E-02
   1 F= -.41868868E+03 E0= -.41868868E+03  d E =-.399115E-44  mag=    -0.0000
  in kB       3.58813     1.90979    -2.67027    -0.01769     0.17169    -0.12835
  largest force 18.1 meV/Å
point 8
DAV:   7    -0.418688799220E+03    0.81988E-06   -0.22032E-06  3004   0.232E-02
   1 F= -.41868880E+03 E0= -.41868880E+03  d E =-.237796E-44  mag=    -0.0000
  in kB       3.64897     2.12844    -2.27536    -0.00493     0.06905     0.02015
  largest force 6.6 meV/Å
```

The last point's cell, positions and forces are:

```
  volume of cell :      562.75
      direct lattice vectors                 reciprocal lattice vectors
     7.205271191  0.006018671  0.004435004     0.138868365 -0.057130653 -0.054200930
     3.595257038  8.714032694  0.026366495    -0.000094171  0.114804774 -0.002805933
     3.591962519  0.222152437  8.968817474    -0.000068392 -0.000309252  0.111532470

 POSITION                                       TOTAL-FORCE (eV/Angst)
 -----------------------------------------------------------------------------------
      9.10946      4.35992      6.54207         0.002680      0.000051      0.000288
      5.64045      8.60299      2.06804        -0.002530      0.000260     -0.000250
      5.63880      4.35705      6.53927        -0.002530      0.000260     -0.000250
      9.11471      5.03171      2.91056        -0.002618      0.000478      0.001448
      5.63912      0.78274      7.37911         0.001787      0.001022     -0.000317
      9.11110      8.60586      2.07085         0.002680      0.000051      0.000288
      7.37821      2.18350      4.44763        -0.000040     -0.000013     -0.000351
      7.37369      7.20551      4.99956         0.000172      0.005067      0.004174
     10.97182      6.65160      8.94523        -0.000040     -0.000013     -0.000351
      3.78008      2.73742      0.50197         0.000172      0.005067      0.004174
      5.64076      5.02868      2.90789         0.001787      0.001022     -0.000317
      9.11306      0.78577      7.38179        -0.002618      0.000478      0.001448
      7.37670      6.81626      2.48823        -0.000047     -0.002893     -0.001579
      7.37586      4.69536      4.72551         0.001271     -0.002198     -0.000324
      3.78225      0.22727      0.22792         0.001271     -0.002198     -0.000324
      7.37506      2.57032      6.95945        -0.000047     -0.002893     -0.001579
      3.77614      2.13424      4.33642        -0.001669     -0.000399     -0.001532
      7.38232      2.78771      0.61656         0.000993     -0.001376     -0.001555
      7.36975      6.60234      8.83401        -0.001669     -0.000399     -0.001532
     10.97593      7.25580      5.11415         0.000993     -0.001376     -0.001555
 -----------------------------------------------------------------------------------
    total drift:                               -0.001444     -0.009376      0.000175
```

The levels, in eV, are:

```
on the mesh  k = 0.0000 0.5000 0.0000  spin 1  highest filled 1.3259  lowest empty 5.7777
on the mesh  k = 0.0000 0.5000 0.5000  spin 1  highest filled 1.3227  lowest empty 5.6481
at an edge   k = 0.0000 0.0000 0.0000  spin 1  highest filled 1.3117  lowest empty 5.7604
at an edge   k = 0.0000 0.0000 0.0000  spin 2  highest filled 1.3043  lowest empty 5.7606
```

The gap is 5.6481 − 1.3259 = 4.3222 eV.

At a misfit of +1.5% the points were:

```
point 1
DAV:  24    -0.418690464812E+03    0.75298E-06   -0.31521E-07  2608   0.103E-02
   1 F= -.41869046E+03 E0= -.41869046E+03  d E =-.647611E-67  mag=    -0.0000
  in kB      -7.64498    -7.36329    -4.18853    -0.00416     0.57626    -0.06284
  largest force 12.6 meV/Å
point 2
DAV:  15    -0.418691415934E+03    0.33355E-06   -0.92922E-07  2244   0.205E-02
   1 F= -.41869142E+03 E0= -.41869142E+03  d E =-.157620E-71  mag=     0.0000
  in kB      -6.64290    -5.20171    -1.46299     0.01827    -0.41762     0.02451
  largest force 89.5 meV/Å
point 3
DAV:  15    -0.418670152421E+03    0.65308E-06   -0.25312E-06  3016   0.130E-02
   1 F= -.41867015E+03 E0= -.41867015E+03  d E =-.865318E-66  mag=    -0.0000
  in kB      -6.01906    -3.49916     0.81425     0.02108    -1.09204     0.07196
  largest force 302.9 meV/Å
point 4
DAV:  17    -0.418693084999E+03    0.94805E-06   -0.33102E-07  2320   0.113E-02
   1 F= -.41869308E+03 E0= -.41869308E+03  d E =-.179366E-39  mag=     0.0000
  in kB      -7.36028    -6.01645    -2.59332     0.00988    -0.03131    -0.01163
  largest force 13.4 meV/Å
point 5
DAV:  12    -0.418693111765E+03   -0.95825E-06   -0.41837E-07  2320   0.155E-02
   1 F= -.41869311E+03 E0= -.41869311E+03  d E =-.225898E-30  mag=    -0.0000
  in kB      -6.97005    -5.86228    -2.39335     0.00287     0.04250    -0.03695
  largest force 11.6 meV/Å
point 6
DAV:  10    -0.418693193500E+03   -0.54369E-06   -0.10244E-06  2388   0.208E-02
   1 F= -.41869319E+03 E0= -.41869319E+03  d E =-.676208E-30  mag=     0.0000
  in kB      -7.10618    -5.94617    -2.49022     0.00144     0.02068    -0.04446
  largest force 6.1 meV/Å
```

The last point's cell, positions and forces are:

```
  volume of cell :      581.56
      direct lattice vectors                 reciprocal lattice vectors
     7.424716023  0.006195420  0.008327851     0.134794353 -0.055565561 -0.055901306
     3.704786360  8.979476296  0.007775091    -0.000090016  0.111404481 -0.002624679
     3.706548054  0.208676300  8.730145472    -0.000128503 -0.000046212  0.114601291

 POSITION                                       TOTAL-FORCE (eV/Angst)
 -----------------------------------------------------------------------------------
      9.34770      4.44597      6.39334         0.001509     -0.000303     -0.000169
      5.85598      8.82827      2.02948        -0.000441     -0.000871     -0.000710
      5.85686      4.44287      6.39067        -0.000441     -0.000871     -0.000710
      9.34988      5.21153      2.79227        -0.001086      0.000449      0.000613
      5.85958      0.82280      7.15046         0.001743      0.001003      0.000988
      9.34682      8.83137      2.03215         0.001509     -0.000303     -0.000169
      7.60594      2.30669      4.26552        -0.000001      0.002958      0.003183
      7.60092      7.34593      4.91801        -0.000383      0.001284      0.001052
     11.31161      6.90076      8.63448        -0.000001      0.002958      0.003183
      3.89525      2.75185      0.54905        -0.000383      0.001284      0.001052
      5.85870      5.20820      2.78928         0.001743      0.001003      0.000988
      9.35076      0.82613      7.15346        -0.001086      0.000449      0.000613
      7.60290      7.02134      2.41172        -0.001013     -0.003211     -0.000599
      7.60313      4.82618      4.59033        -0.001056     -0.002043     -0.005677
      3.89747      0.23210      0.22136        -0.001056     -0.002043     -0.005677
      7.60378      2.63594      6.77290        -0.001013     -0.003211     -0.000599
      3.89358      2.20663      4.23416         0.000911      0.000129      0.002372
      7.60755      2.85207      0.58089        -0.000184      0.000604     -0.001053
      7.59925      6.80070      8.60312         0.000911      0.000129      0.002372
     11.31322      7.44614      4.94985        -0.000184      0.000604     -0.001053
 -----------------------------------------------------------------------------------
    total drift:                               -0.006215      0.003310     -0.013520
```

The levels, in eV, are:

```
on the mesh  k = 0.0000 0.0000 0.0000  spin 1  highest filled 1.0597  lowest empty 5.5328
on the mesh  k = 0.0000 0.5000 0.5000  spin 1  highest filled 1.0560  lowest empty 5.4383
at an edge   k = 0.0000 0.0000 0.0000  spin 1  highest filled 1.0598  lowest empty 5.5329
at an edge   k = 0.0000 0.0000 0.0000  spin 2  highest filled 1.0572  lowest empty 5.5325
```

The gap is 5.4383 − 1.0598 = 4.3785 eV.

At a misfit of +3.0% the points were:

```
point 1
DAV:  24    -0.418619145311E+03    0.56751E-06   -0.53022E-07  2640   0.134E-02
   1 F= -.41861915E+03 E0= -.41861915E+03  d E =-.320398E-31  mag=     0.0000
  in kB     -11.82457   -11.25960    -5.99354    -0.01277     1.10528    -0.05821
  largest force 25.8 meV/Å
point 2
DAV:  18    -0.418627056143E+03   -0.66791E-06   -0.28816E-07  2272   0.127E-02
   1 F= -.41862706E+03 E0= -.41862706E+03  d E =-.740645E-22  mag=    -0.0000
  in kB     -10.27714    -7.68959    -0.46714     0.04124    -0.78053     0.04024
  largest force 61.3 meV/Å
point 3
DAV:  15    -0.418615312332E+03   -0.61380E-06   -0.65536E-07  2352   0.128E-02
   1 F= -.41861531E+03 E0= -.41861531E+03  d E =-.589816E-21  mag=     0.0000
  in kB     -10.90205    -8.33420    -1.70319    -0.02004    -0.19002    -0.07658
  largest force 276.3 meV/Å
point 4
DAV:  17    -0.418628610695E+03    0.68110E-06   -0.39930E-07  2220   0.125E-02
   1 F= -.41862861E+03 E0= -.41862861E+03  d E =-.184169E-21  mag=    -0.0000
  in kB     -10.53871    -7.93530    -0.95706     0.02911    -0.60861     0.02104
  largest force 27.6 meV/Å
point 5
DAV:  11    -0.418629884416E+03   -0.71818E-06   -0.69604E-07  2224   0.176E-02
   1 F= -.41862988E+03 E0= -.41862988E+03  d E =-.113936E-20  mag=    -0.0000
  in kB     -10.64547    -8.14201    -1.49132     0.01737    -0.33579    -0.00067
  largest force 12.8 meV/Å
point 6
DAV:  13    -0.418630417218E+03    0.84338E-06   -0.62824E-07  2160   0.115E-02
   1 F= -.41863042E+03 E0= -.41863042E+03  d E =-.414448E-19  mag=    -0.0000
  in kB     -10.87588    -8.81534    -2.43095     0.00249     0.02329    -0.02607
  largest force 21.0 meV/Å
point 7
DAV:   9    -0.418630386821E+03   -0.28548E-06   -0.23326E-06  2924   0.244E-02
   1 F= -.41863039E+03 E0= -.41863039E+03  d E =-.290684E-18  mag=     0.0000
  in kB     -10.83978    -8.82601    -2.43043    -0.01239     0.04830    -0.04030
  largest force 22.2 meV/Å
point 8
DAV:  10    -0.418630551319E+03   -0.12447E-06   -0.24521E-06  2588   0.196E-02
   1 F= -.41863055E+03 E0= -.41863055E+03  d E =-.788676E-19  mag=     0.0000
  in kB     -10.83337    -8.74854    -2.41225     0.00136     0.01221    -0.03556
  largest force 6.4 meV/Å
```

The last point's cell, positions and forces are:

```
  volume of cell :      591.35
      direct lattice vectors                 reciprocal lattice vectors
     7.534442147  0.006287421  0.007734171     0.132827800 -0.054851203 -0.056696697
     3.759555752  9.112196248 -0.007785393    -0.000089071  0.109777664 -0.002472186
     3.760745584  0.197169676  8.619842016    -0.000119260  0.000148366  0.116060045

 POSITION                                       TOTAL-FORCE (eV/Angst)
 -----------------------------------------------------------------------------------
      9.46123      4.48604      6.32412         0.003712      0.000429     -0.000479
      5.96700      8.94050      2.00694        -0.003763      0.000309     -0.000266
      5.96759      4.48299      6.32075        -0.003763      0.000309     -0.000266
      9.46453      5.29854      2.72948        -0.002943      0.000234      0.000261
      5.96927      0.83808      7.04078         0.001790     -0.000751      0.000759
      9.46063      8.94355      2.01031         0.003712      0.000429     -0.000479
      7.71776      2.36920      4.17721         0.000470      0.004039      0.003595
      7.71292      7.40992      4.87257        -0.000576      0.005924      0.001948
     11.47791      7.02389      8.48324         0.000470      0.004039      0.003595
      3.95277      2.75524      0.56654        -0.000576      0.005924      0.001948
      5.96868      5.29559      2.72697         0.001790     -0.000751      0.000759
      9.46512      0.84103      7.04329        -0.002943      0.000234      0.000261
      7.71486      7.11947      2.36812        -0.000046     -0.004265     -0.003960
      7.71625      4.89015      4.52478         0.000300     -0.005807     -0.002594
      3.95610      0.23546      0.21876         0.000300     -0.005807     -0.002594
      7.71545      2.66195      6.68193        -0.000046     -0.004265     -0.003960
      3.95028      2.24267      4.19317         0.000957     -0.000489      0.001358
      7.71944      2.88512      0.55187         0.000098      0.000378     -0.000623
      7.71043      6.89736      8.49920         0.000957     -0.000489      0.001358
     11.47959      7.53980      4.85790         0.000098      0.000378     -0.000623
 -----------------------------------------------------------------------------------
    total drift:                                0.008170     -0.016074     -0.016103
```

The levels, in eV, are:

```
on the mesh  k = 0.0000 0.5000 0.5000  spin 1  highest filled 0.9531  lowest empty 5.3427
at an edge   k = 0.0000 0.0000 0.0000  spin 1  highest filled 0.9521  lowest empty 5.4250
at an edge   k = 0.0000 0.0000 0.0000  spin 2  highest filled 0.9486  lowest empty 5.4239
```

The gap is 5.3427 − 0.9531 = 4.3896 eV.

The stress that the unstrained cell keeps does work on any strain, which would favour one sign. So the strain energy is the energy less V₀ σ₀:ε, where ε is the whole strain of the relaxed cell. Together, the points are:

| misfit (%) | energy (meV/atom) | strain energy (meV/atom) | from the elastic tensor (meV/atom) | mean tension in the plane (GPa) | strain along the normal (%) | space group | gap (eV) | cell's moment (μB) | largest atom's moment (μB) |
| --- | --- | --- | --- | --- | --- | --- | --- | --- | --- |
| -3.0 | 5.82 | 5.79 | 4.98 | -1.159 | 2.95 | C2/m | 4.274 | 0.00 | 4.47 |
| -1.5 | 1.34 | 1.33 | 1.25 | -0.534 | 1.39 | C2/m | 4.322 | 0.00 | 4.47 |
| 0.0 | 0.00 | 0.00 | 0.00 | 0.000 | 0.00 | P63/mmc | 4.367 | 0.00 | 4.48 |
| 1.5 | 1.12 | 1.14 | 1.25 | 0.416 | -1.33 | C2/m | 4.378 | 0.00 | 4.48 |
| 3.0 | 4.26 | 4.28 | 4.98 | 0.746 | -2.57 | C2/m | 4.390 | 0.00 | 4.48 |

The elastic tensor gives this plane a biaxial modulus M of 31.0 GPa, an energy of M e² per volume, and a strain along the normal of -0.91 e. The strain energies depart from that as the response stops being linear.

A strain can split a band edge or change which band it is, so the gap's slope is given for each side, from the unstrained point and the nearest other. For each 1% by which the misfit rises it is +30 ± 1 meV when squeezed and +7.5 ± 0.1 meV when stretched. The error bar is the change when the further point is used instead.

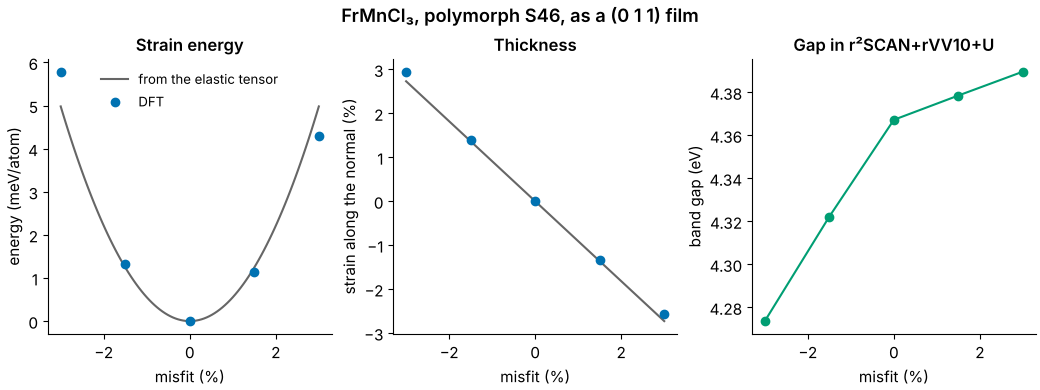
The strain energy of polymorph S46 when its (0 1 1) plane is stretched or squeezed equally in all directions (left), and its strain along the normal (middle) and its gap in DFT (right). The grey lines are what the elastic tensor predicts.

### How far to trust it

The error bars are those of the fits, and leave out the functional's error and the effect of temperature. These runs follow this polymorph alone, in its own cell and symmetry, so they would miss most transitions. These gaps are those of r²SCAN+rVV10+U, which are usually too small, so their changes mean more than their sizes.

## Ideal strength of FrMnCl3, polymorph S46

The ideal strength is the highest stress that a perfect crystal bears before it gives way. A real one fails at its flaws far sooner, but the ideal strength sets the limit, and shows which bonds go first and whether shear or tension is the easier way to fail.

The settings and the unstrained structure are those of the elastic constants: VASP with plane waves up to 600 eV and r²SCAN+rVV10 with a Hubbard U of 1.6 eV on Mn's d shell (fitted to HSE06's moment), in a cell of 20 atoms with a 3×2×2 k-mesh. There is no spin–orbit coupling. The spins are in the lowest collinear order that fits this cell. A larger cell may hold a lower one. A load is applied in steps, each to the last one's relaxed cell. One strain is imposed, and the other five and the atoms relax until those stresses match the unstrained cell's, to forces under 10 meV/Å, or 20 after eight points. A relaxation starts from a guess in the open learned potential PET-MAD, where that stays near the start. That guess could break a bond too soon, so where the stress falls by over 3% straight after its highest, the step is done again without it. A load ends once its stress has fallen by about 2% from its highest, or after twelve steps, or at a step that doesn't settle. So only the first peak is found, which may be a slip or a change of structure rather than a fracture. The first pull is across the most widely spaced planes. The shear slides the most widely spaced planes along their shortest repeat, in one sense only. Spacings and repeats are those of the calculated supercell, and the crystal's own may differ. The cell keeps whatever symmetry the load leaves it, so a weaker way of failing that breaks that symmetry, or needs a larger cell, would be missed. The numbers of k-points and of points in the Fourier grids stay as they were, so along a stretch the k-mesh gets finer and the grids coarser.

For each point the listings have VASP's last cycle, its energy in eV and its stress, and then the largest force. The stress is in kbar, in the order xx, yy, zz, xy, yz, zx, and is positive in compression. In the tables it is multiplied by −0.1 and resolved on the load. It is the true stress, and the strain is the engineering one. Normal stresses first have the finite basis's offset taken off, which is 0.241 GPa, with tension positive, times the unstrained volume over the cell's own. The unstrained cell keeps a stress of -0.003 0.001 0.005 -0.003 0.002 0.000 GPa, with tension positive and in the order xx, yy, zz, yz, xz, xy. Indices are the conventional cell's, and Cartesian directions refer to the frame that has x along a. The unstrained cell's last point was:

```
DAV:  14    -0.418715685231E+03   -0.44456E-08   -0.43459E-08  1796   0.379E-03
   1 F= -.41871569E+03 E0= -.41871569E+03  d E =-.133715E-36  mag=    -0.0000
  in kB      -2.38753    -2.42915    -2.46975    -0.00182     0.03445    -0.02211
```

Gaps are followed on the k-mesh alone, whose points are in the calculated cell's reciprocal vectors, so the true one may be smaller.

The levels, in eV, are:

```
on the mesh  k = 0.0000 0.0000 0.5000  spin 1  highest filled 1.1715  lowest empty 5.6699
on the mesh  k = 0.0000 0.5000 0.5000  spin 1  highest filled 1.1675  lowest empty 5.5387
```

The gap is 5.5387 − 1.1715 = 4.3672 eV.

### The pull across (0 1 1)

In Cartesian axes the pull is along (0.00, 0.00, 1.00). Each step adds a strain of 3% to the last cell. Step 7, where the stress falls, started without a guess.

Step 1:

```
point 1
DAV:  24    -0.418680338113E+03    0.68569E-06   -0.41960E-07  2644   0.106E-02
   1 F= -.41868034E+03 E0= -.41868034E+03  d E =-.238451E-11  mag=     0.0000
  in kB      -3.55935    -4.76511   -10.08861    -0.04455     0.63553    -0.00646
  largest force 23.0 meV/Å
point 2
DAV:  16    -0.418682978282E+03   -0.46192E-06   -0.62626E-07  2296   0.115E-02
   1 F= -.41868298E+03 E0= -.41868298E+03  d E =-.814020E-51  mag=    -0.0000
  in kB      -1.71491    -0.64533    -6.76077    -0.01409    -0.43448    -0.00900
  largest force 51.8 meV/Å
point 3
DAV:  13    -0.418659685270E+03   -0.29363E-06   -0.41162E-06  3108   0.190E-02
   1 F= -.41865969E+03 E0= -.41865969E+03  d E =-.117311E-45  mag=     0.0000
  in kB      -1.67770    -0.84092    -6.80797     0.04884    -0.24999    -0.03934
  largest force 359.3 meV/Å
point 4
DAV:  15    -0.418684173102E+03   -0.16118E-06   -0.71434E-07  2372   0.123E-02
   1 F= -.41868417E+03 E0= -.41868417E+03  d E =-.311926E-36  mag=     0.0000
  in kB      -2.54423    -1.79420    -7.58048    -0.01978    -0.29749    -0.01598
  largest force 13.9 meV/Å
point 5
DAV:  14    -0.418684484306E+03    0.94718E-07   -0.43024E-07  2160   0.164E-02
   1 F= -.41868448E+03 E0= -.41868448E+03  d E =-.282950E-30  mag=     0.0000
  in kB      -2.43267    -2.27346    -7.89690    -0.01157     0.02272    -0.02251
  largest force 6.7 meV/Å
point 6
DAV:   9    -0.418684566207E+03   -0.93871E-06   -0.53748E-06  3420   0.216E-02
   1 F= -.41868457E+03 E0= -.41868457E+03  d E =-.373908E-28  mag=     0.0000
  in kB      -2.16632    -2.35901    -8.00008     0.00377     0.04974    -0.01000
  largest force 13.5 meV/Å
point 7
DAV:   9    -0.418684640117E+03    0.53579E-06   -0.29460E-06  2924   0.203E-02
   1 F= -.41868464E+03 E0= -.41868464E+03  d E =-.212487E-29  mag=     0.0000
  in kB      -2.32698    -2.33154    -7.98377    -0.00493     0.04613    -0.01529
  largest force 3.8 meV/Å
```

The last point's cell, positions and forces are:

```
  volume of cell :      578.51
      direct lattice vectors                 reciprocal lattice vectors
     7.289067340  0.006136952  0.007359178     0.137293668 -0.057064701 -0.053346445
     3.637227878  8.716439188  0.036878928    -0.000093729  0.114777040 -0.002878982
     3.637230187  0.231558066  9.113163580    -0.000110490 -0.000418395  0.109786108

 POSITION                                       TOTAL-FORCE (eV/Angst)
 -----------------------------------------------------------------------------------
      9.19835      4.37176      6.63785         0.000368     -0.000466     -0.000323
      5.72636      8.61156      2.09656         0.000334     -0.000658     -0.000381
      5.72636      4.36912      6.63470         0.000334     -0.000658     -0.000381
      9.20109      5.03269      2.98065         0.000949     -0.000726     -0.000371
      5.72857      0.78683      7.51584        -0.000331     -0.000660     -0.000185
      9.19834      8.61420      2.09971         0.000368     -0.000466     -0.000323
      7.46623      2.18365      4.55767         0.000065     -0.000588     -0.001461
      7.46128      7.21855      5.05630         0.000280     -0.000158     -0.000846
     11.10346      6.65765      9.13269         0.000065     -0.000588     -0.001461
      3.82405      2.74455      0.48128         0.000280     -0.000158     -0.000846
      5.72857      5.02927      2.97769        -0.000331     -0.000660     -0.000185
      9.20109      0.79025      7.51879         0.000949     -0.000726     -0.000371
      7.46293      6.82067      2.53669        -0.001828      0.002934      0.001591
      7.46396      4.70187      4.80801        -0.000330      0.000760      0.001803
      3.82674      0.22787      0.23299        -0.000330      0.000760      0.001803
      7.46293      2.57823      7.07483        -0.001828      0.002934      0.001591
      3.82194      2.14396      4.41385        -0.000008     -0.003102     -0.001932
      7.46850      2.78334      0.62701         0.000502      0.002664      0.002105
      7.45917      6.61796      8.98888        -0.000008     -0.003102     -0.001932
     11.10572      7.25734      5.20204         0.000502      0.002664      0.002105
 -----------------------------------------------------------------------------------
    total drift:                               -0.010965      0.003757     -0.005534
```

The levels, in eV, are:

```
on the mesh  k = 0.0000 0.5000 0.0000  spin 1  highest filled 1.1069  lowest empty 5.6040
on the mesh  k = 0.0000 0.5000 0.5000  spin 1  highest filled 1.1069  lowest empty 5.4864
```

The gap is 5.4864 − 1.1069 = 4.3795 eV.

Step 2:

```
point 1
DAV:  26    -0.418592275185E+03   -0.58095E-06   -0.37353E-07  2600   0.143E-02
   1 F= -.41859228E+03 E0= -.41859228E+03  d E =-.167054E-31  mag=    -0.0000
  in kB      -3.48056    -4.77728   -14.66245    -0.04789     0.70213    -0.01023
  largest force 32.1 meV/Å
point 2
DAV:  13    -0.418539901887E+03    0.43734E-06   -0.28956E-06  3160   0.236E-02
   1 F= -.41853990E+03 E0= -.41853990E+03  d E =-.153556E-33  mag=    -0.0000
  in kB      -1.16404    -0.86093   -11.42834     0.04396    -0.46904    -0.01823
  largest force 549.9 meV/Å
point 3
DAV:  16    -0.418595788884E+03    0.56798E-06   -0.59634E-07  2480   0.148E-02
   1 F= -.41859579E+03 E0= -.41859579E+03  d E =-.643499E-20  mag=    -0.0000
  in kB      -2.42663    -3.49765   -13.64181    -0.03256     0.34652    -0.01234
  largest force 25.9 meV/Å
point 4
DAV:  12    -0.418597936996E+03    0.55954E-06   -0.12962E-06  2368   0.239E-02
   1 F= -.41859794E+03 E0= -.41859794E+03  d E =-.111924E-21  mag=     0.0000
  in kB      -2.42320    -2.82717   -13.15028    -0.01373     0.04442    -0.02757
  largest force 13.6 meV/Å
point 5
DAV:  11    -0.418598006277E+03    0.75503E-07   -0.52908E-06  3540   0.186E-02
   1 F= -.41859801E+03 E0= -.41859801E+03  d E =-.272665E-23  mag=     0.0000
  in kB      -2.31127    -2.34478   -12.41626    -0.02481     0.09627    -0.02047
  largest force 15.2 meV/Å
point 6
DAV:   9    -0.418597919677E+03    0.36551E-06   -0.75904E-06  4144   0.218E-02
   1 F= -.41859792E+03 E0= -.41859792E+03  d E =-.431015E-23  mag=    -0.0000
  in kB      -2.34044    -2.02375   -12.30911     0.03806    -0.02582     0.01936
  largest force 15.5 meV/Å
point 7
DAV:  11    -0.418598285919E+03    0.46248E-06   -0.98979E-07  2280   0.186E-02
   1 F= -.41859829E+03 E0= -.41859829E+03  d E =-.252181E-22  mag=     0.0000
  in kB      -2.27733    -2.27746   -12.48154    -0.01012     0.10478    -0.00412
  largest force 7.2 meV/Å
point 8
DAV:  11    -0.418598205792E+03   -0.61058E-06   -0.67210E-07  2268   0.132E-02
   1 F= -.41859821E+03 E0= -.41859821E+03  d E =-.157643E-21  mag=     0.0000
  in kB      -2.39321    -2.31205   -12.63011    -0.02701     0.06985     0.00646
  largest force 7.8 meV/Å
```

The last point's cell, positions and forces are:

```
  volume of cell :      586.91
      direct lattice vectors                 reciprocal lattice vectors
     7.270395456  0.007305557  0.006525428     0.137648500 -0.057731664 -0.051684875
     3.629399678  8.608100741  0.050719714    -0.000114131  0.116235271 -0.002971146
     3.626583743  0.243492083  9.386432870    -0.000095076 -0.000587944  0.106588730

 POSITION                                       TOTAL-FORCE (eV/Angst)
 -----------------------------------------------------------------------------------
      9.17120      4.34919      6.81223         0.002191      0.002221      0.000525
      5.71564      8.52932      2.14142         0.002391      0.000739     -0.002818
      5.71423      4.34702      6.80928         0.002391      0.000739     -0.002818
      9.17419      4.95480      3.10653        -0.000321     -0.000786      0.000397
      5.71631      0.76899      7.77078         0.003497      0.000962      0.002441
      9.17261      8.53150      2.14438         0.002191      0.002221      0.000525
      7.44701      2.13290      4.76771        -0.000445      0.002353      0.002896
      7.44252      7.16803      5.14795        -0.000251     -0.001111      0.001281
      7.44842      6.31520      0.09985        -0.000445      0.002353      0.002896
      3.81453      2.74223      0.42938        -0.000251     -0.001111      0.001281
      5.71772      4.95129      3.10292         0.003497      0.000962      0.002441
      9.17278      0.77250      7.77438        -0.000321     -0.000786      0.000397
      7.44468      6.74267      2.62527        -0.003095     -0.005439      0.002017
      7.44547      4.64977      4.95863        -0.004360      0.002370     -0.006037
      3.81748      0.22398      0.24005        -0.004360      0.002370     -0.006037
      7.44327      2.56036      7.29313        -0.003095     -0.005439      0.002017
      3.81196      2.12823      4.55263         0.000661      0.002441      0.000055
      7.44979      2.74886      0.64203        -0.000268     -0.003750     -0.000757
      7.43995      6.55402      9.27121         0.000661      0.002441      0.000055
     11.07778      7.17466      5.36061        -0.000268     -0.003750     -0.000757
 -----------------------------------------------------------------------------------
    total drift:                               -0.006261     -0.000950      0.019189
```

The levels, in eV, are:

```
on the mesh  k = 0.0000 0.5000 0.5000  spin 1  highest filled 1.0162  lowest empty 5.4189
```

The gap is 5.4189 − 1.0162 = 4.4027 eV.

Step 3:

```
point 1
DAV:  24    -0.418411440640E+03    0.51383E-06   -0.39667E-07  2608   0.105E-02
   1 F= -.41841144E+03 E0= -.41841144E+03  d E =-.315271E-22  mag=    -0.0000
  in kB      -7.54459    -9.18370   -25.24409    -0.01774     0.29990     0.02257
  largest force 206.5 meV/Å
point 2
DAV:  19    -0.418411319157E+03    0.74871E-06   -0.43977E-07  2252   0.157E-02
   1 F= -.41841132E+03 E0= -.41841132E+03  d E =-.151259E-18  mag=    -0.0000
  in kB       2.33417     4.63568    -8.87553     0.16653    -1.40602    -0.06262
  largest force 315.9 meV/Å
point 3
DAV:  20    -0.418450696538E+03   -0.35307E-06   -0.63485E-07  2216   0.120E-02
   1 F= -.41845070E+03 E0= -.41845070E+03  d E =-.286089E-20  mag=     0.0000
  in kB      -2.81582    -4.28088   -20.35164    -0.03887     0.54740     0.01957
  largest force 91.8 meV/Å
point 4
DAV:  16    -0.418448866595E+03    0.46424E-06   -0.24638E-06  2596   0.195E-02
   1 F= -.41844887E+03 E0= -.41844887E+03  d E =-.106562E-14  mag=    -0.0000
  in kB      -2.03187    -1.60951   -15.96136    -0.02690     0.16879    -0.04236
  largest force 255.9 meV/Å
point 5
DAV:  17    -0.418457591954E+03    0.25986E-06   -0.45380E-07  2284   0.120E-02
   1 F= -.41845759E+03 E0= -.41845759E+03  d E =-.481516E-20  mag=     0.0000
  in kB      -2.48013    -3.34424   -18.97095    -0.01986     0.50421     0.01765
  largest force 53.0 meV/Å
point 6
DAV:  11    -0.418460820746E+03   -0.54122E-07   -0.15538E-06  2880   0.193E-02
   1 F= -.41846082E+03 E0= -.41846082E+03  d E =-.117699E-12  mag=    -0.0000
  in kB      -1.94712    -2.13904   -16.81674     0.01259     0.10391     0.00128
  largest force 92.3 meV/Å
point 7
DAV:  14    -0.418456062899E+03   -0.51325E-06   -0.76117E-07  2372   0.156E-02
   1 F= -.41845606E+03 E0= -.41845606E+03  d E =-.251226E-19  mag=     0.0000
  in kB      -2.19185    -1.89985   -15.66003    -0.08136    -0.30849    -0.04309
  largest force 152.6 meV/Å
point 8
DAV:  16    -0.418462428536E+03    0.25810E-06   -0.11501E-06  2364   0.121E-02
   1 F= -.41846243E+03 E0= -.41846243E+03  d E =-.218655E-13  mag=     0.0000
  in kB      -2.30703    -2.43822   -16.95471     0.00779     0.00824     0.00226
  largest force 27.6 meV/Å
point 9
DAV:  12    -0.418461796092E+03    0.23387E-06   -0.10709E-06  2288   0.149E-02
   1 F= -.41846180E+03 E0= -.41846180E+03  d E =-.247222E-12  mag=     0.0000
  in kB      -2.26560    -2.43511   -16.82030    -0.04475     0.13098     0.01156
  largest force 49.8 meV/Å
point 10
DAV:  12    -0.418462936749E+03    0.18944E-06   -0.84101E-07  2252   0.231E-02
   1 F= -.41846294E+03 E0= -.41846294E+03  d E =-.270051E-13  mag=     0.0000
  in kB      -2.21795    -2.32102   -16.83334    -0.00041     0.03510    -0.00969
  largest force 7.4 meV/Å
```

The last point's cell, positions and forces are:

```
  volume of cell :      597.05
      direct lattice vectors                 reciprocal lattice vectors
     7.252080698  0.006060564  0.007677042     0.137993072 -0.058169096 -0.050065285
     3.618857436  8.522793764  0.072186693    -0.000094776  0.117399344 -0.003150439
     3.618667006  0.262394699  9.669129308    -0.000108855 -0.000830282  0.103485199

 POSITION                                       TOTAL-FORCE (eV/Angst)
 -----------------------------------------------------------------------------------
      9.14338      4.33833      6.99670         0.002295      0.001619      0.001479
      5.70507      8.46583      2.19562         0.001741      0.000356     -0.001415
      5.70498      4.33563      6.99410         0.001741      0.000356     -0.001415
      9.14641      4.89554      3.24241         0.000629     -0.001234     -0.000018
      5.70729      0.76203      8.03729         0.002512     -0.001554      0.003002
      9.14347      8.46852      2.19823         0.002295      0.001619      0.001479
      7.42836      2.09799      4.98540        -0.000681      0.001147      0.006176
      7.42342      7.13126      5.24798         0.000211      0.002822      0.001996
      7.42845      6.22819      0.18693        -0.000681      0.001147      0.006176
      3.80466      2.73867      0.37732         0.000211      0.002822      0.001996
      5.70738      4.89223      3.23881         0.002512     -0.001554      0.003002
      9.14631      0.76534      8.04088         0.000629     -0.001234     -0.000018
      7.42524      6.68123      2.71819        -0.002536     -0.002517     -0.006198
      7.42691      4.61458      5.11775        -0.005371      0.001444     -0.004917
      3.80815      0.22199      0.24709        -0.005371      0.001444     -0.004917
      7.42514      2.55103      7.51666        -0.002536     -0.002517     -0.006198
      3.80199      2.12751      4.70214         0.001693      0.001224      0.001940
      7.43082      2.71077      0.66694        -0.000493     -0.003308     -0.002045
      7.42075      6.52010      9.57280         0.001693      0.001224      0.001940
     11.04958      7.10337      5.53760        -0.000493     -0.003308     -0.002045
 -----------------------------------------------------------------------------------
    total drift:                               -0.004585      0.006034     -0.028665
```

The levels, in eV, are:

```
on the mesh  k = 0.0000 0.5000 0.5000  spin 1  highest filled 0.9090  lowest empty 5.3366
```

The gap is 5.3366 − 0.9090 = 4.4276 eV.

Step 4:

```
point 1
DAV:  22    -0.418231749783E+03   -0.25547E-06   -0.69876E-07  2628   0.156E-02
   1 F= -.41823175E+03 E0= -.41823175E+03  d E =-.129630E-21  mag=     0.0000
  in kB      -6.97443    -8.85487   -28.31835     0.00278     0.43869     0.01133
  largest force 201.0 meV/Å
point 2
DAV:  13    -0.418240119953E+03   -0.73125E-06   -0.24365E-06  3120   0.345E-02
   1 F= -.41824012E+03 E0= -.41824012E+03  d E =-.131921E-12  mag=     0.0000
  in kB       1.80037     3.98131   -13.22479     0.02936    -1.34950     0.01966
  largest force 272.1 meV/Å
point 3
DAV:  15    -0.418269600421E+03    0.64394E-06   -0.18151E-06  2924   0.186E-02
   1 F= -.41826960E+03 E0= -.41826960E+03  d E =-.337394E-16  mag=    -0.0000
  in kB      -2.60749    -3.91586   -23.67577    -0.00905     0.67452     0.00275
  largest force 83.6 meV/Å
point 4
DAV:  17    -0.418222412762E+03    0.19111E-06   -0.71385E-07  2320   0.106E-02
   1 F= -.41822241E+03 E0= -.41822241E+03  d E =-.156624E-86  mag=    -0.0000
  in kB      -0.27278    -0.12042   -18.18046    -0.00862     0.33740    -0.04942
  largest force 536.4 meV/Å
point 5
DAV:  14    -0.418276953576E+03   -0.99669E-06   -0.13694E-06  2604   0.302E-02
   1 F= -.41827695E+03 E0= -.41827695E+03  d E =-.279342E-18  mag=    -0.0000
  in kB      -2.39937    -3.11640   -22.43296    -0.00327     0.61023     0.00531
  largest force 47.1 meV/Å
point 6
DAV:  14    -0.418280957119E+03    0.98075E-06   -0.67637E-07  2304   0.178E-02
   1 F= -.41828096E+03 E0= -.41828096E+03  d E =-.410376E-87  mag=     0.0000
  in kB      -2.08695    -2.25493   -20.73601     0.00601    -0.02501    -0.00724
  largest force 42.7 meV/Å
point 7
DAV:  14    -0.418274989563E+03   -0.84239E-06   -0.90660E-07  2236   0.173E-02
   1 F= -.41827499E+03 E0= -.41827499E+03  d E =-.120568E-13  mag=    -0.0000
  in kB      -1.97140    -1.73152   -18.99942    -0.00912    -0.35270    -0.03366
  largest force 128.1 meV/Å
point 8
DAV:  16    -0.418281981024E+03   -0.79059E-06   -0.43186E-07  2224   0.107E-02
   1 F= -.41828198E+03 E0= -.41828198E+03  d E =-.231992E-11  mag=     0.0000
  in kB      -2.26285    -2.23106   -20.04920    -0.00624     0.09434     0.00668
  largest force 16.2 meV/Å
point 9
DAV:  12    -0.418281967233E+03   -0.85474E-06   -0.79116E-07  2256   0.179E-02
   1 F= -.41828197E+03 E0= -.41828197E+03  d E =-.755890E-11  mag=     0.0000
  in kB      -2.19903    -2.30530   -20.23084    -0.00260     0.05013    -0.00953
  largest force 17.1 meV/Å
```

The last point's cell, positions and forces are:

```
  volume of cell :      609.10
      direct lattice vectors                 reciprocal lattice vectors
     7.241772430  0.006229247  0.008016625     0.138191592 -0.058462409 -0.048384665
     3.613935808  8.453984464  0.106960479    -0.000097936  0.118373708 -0.003511156
     3.613657636  0.298431073  9.960389384    -0.000110172 -0.001224113  0.100474329

 POSITION                                       TOTAL-FORCE (eV/Angst)
 -----------------------------------------------------------------------------------
      9.12666      4.34636      7.19342        -0.011635      0.000006     -0.009067
      5.70374      8.42057      2.26063        -0.001711      0.004236      0.002780
      5.70360      4.34279      7.18734        -0.001711      0.004236      0.002780
      9.12808      4.85331      3.38825        -0.008614     -0.000659      0.009032
      5.70692      0.77254      8.31458        -0.002478     -0.003652     -0.001414
      9.12680      8.42414      2.26671        -0.011635      0.000006     -0.009067
      7.41729      2.08281      5.22234         0.002378     -0.006234     -0.011917
      7.41252      7.11371      5.36094         0.001872     -0.000307     -0.005902
      7.41743      6.16058      0.29563         0.002378     -0.006234     -0.011917
      3.79873      2.73750      0.32727         0.001872     -0.000307     -0.005902
      5.70705      4.85032      3.38786        -0.002478     -0.003652     -0.001414
      9.12794      0.77554      8.31496        -0.008614     -0.000659      0.009032
      7.41499      6.63815      2.82560         0.007358      0.000310      0.015459
      7.41427      4.59812      5.28849         0.013272      0.004502      0.001213
      3.80047      0.22191      0.25481         0.013272      0.004502      0.001213
      7.41485      2.56037      7.75231         0.007358      0.000310      0.015459
      3.79645      2.14534      4.86847        -0.000417     -0.003691     -0.003668
      7.41926      2.67311      0.67393        -0.000025      0.005488      0.003483
      7.41025      6.52154      9.90215        -0.000417     -0.003691     -0.003668
     11.03306      7.04932      5.70760        -0.000025      0.005488      0.003483
 -----------------------------------------------------------------------------------
    total drift:                               -0.000398      0.011981      0.007201
```

The levels, in eV, are:

```
on the mesh  k = 0.0000 0.5000 0.5000  spin 1  highest filled 0.7802  lowest empty 5.2318
```

The gap is 5.2318 − 0.7802 = 4.4516 eV.

Step 5:

```
point 1
DAV:  22    -0.418011389634E+03   -0.64658E-07   -0.68128E-07  2628   0.160E-02
   1 F= -.41801139E+03 E0= -.41801139E+03  d E =-.844115E-18  mag=     0.0000
  in kB      -6.62687    -8.57796   -30.95172     0.00318     0.69400     0.01132
  largest force 192.1 meV/Å
point 2
DAV:  14    -0.418026966979E+03   -0.39427E-06   -0.12635E-06  2660   0.293E-02
   1 F= -.41802697E+03 E0= -.41802697E+03  d E =-.201805E-12  mag=    -0.0000
  in kB       1.95481     3.89444   -16.33251     0.02461    -0.90264     0.04764
  largest force 260.3 meV/Å
point 3
DAV:  18    -0.418050752116E+03   -0.12396E-06   -0.92462E-07  2280   0.169E-02
   1 F= -.41805075E+03 E0= -.41805075E+03  d E =-.698863E-12  mag=     0.0000
  in kB      -1.61341    -1.33682   -22.41703    -0.08266     0.08240    -0.06185
  largest force 145.0 meV/Å
point 4
DAV:  15    -0.417974362676E+03   -0.36384E-06   -0.16501E-06  2696   0.194E-02
   1 F= -.41797436E+03 E0= -.41797436E+03  d E =-.523766E-14  mag=     0.0000
  in kB      -4.87997    -6.97252   -27.39100     0.06718     0.76055    -0.43736
  largest force 397.6 meV/Å
point 5
DAV:  16    -0.418057532972E+03   -0.45680E-06   -0.98005E-07  2524   0.213E-02
   1 F= -.41805753E+03 E0= -.41805753E+03  d E =-.373911E-86  mag=     0.0000
  in kB      -2.53878    -2.34764   -23.38594     0.03666     0.15179     0.14752
  largest force 121.4 meV/Å
point 6
DAV:  11    -0.418044799438E+03    0.33174E-06   -0.59103E-06  3708   0.409E-02
   1 F= -.41804480E+03 E0= -.41804480E+03  d E =-.842557E-20  mag=    -0.0000
  in kB      -2.17647    -1.96510   -22.67941     0.00306     0.22488     0.06523
  largest force 273.3 meV/Å
point 7
DAV:  14    -0.418061523071E+03    0.88193E-06   -0.21170E-06  2788   0.187E-02
   1 F= -.41806152E+03 E0= -.41806152E+03  d E =-.878424E-86  mag=     0.0000
  in kB      -2.09061    -2.10342   -22.99424    -0.03514     0.09687     0.00726
  largest force 24.6 meV/Å
point 8
DAV:  14    -0.418061438997E+03   -0.26356E-06   -0.77383E-07  2228   0.149E-02
   1 F= -.41806144E+03 E0= -.41806144E+03  d E =-.313792E-21  mag=    -0.0000
  in kB      -2.14411    -2.24740   -22.80944     0.01845    -0.01065     0.00706
  largest force 23.9 meV/Å
point 9
DAV:   8    -0.418061762063E+03    0.62109E-06   -0.93082E-06  4016   0.288E-02
   1 F= -.41806176E+03 E0= -.41806176E+03  d E =-.970947E-22  mag=     0.0000
  in kB      -2.11159    -2.24629   -22.71157     0.00741    -0.03764    -0.00315
  largest force 12.8 meV/Å
```

The last point's cell, positions and forces are:

```
  volume of cell :      623.56
      direct lattice vectors                 reciprocal lattice vectors
     7.232970961  0.008106919  0.010031412     0.138385806 -0.058414888 -0.046548652
     3.611721546  8.414886002  0.177370854    -0.000127337  0.118983211 -0.004342601
     3.611793455  0.378429414 10.262703861    -0.000133066 -0.001999295  0.097560761

 POSITION                                       TOTAL-FORCE (eV/Angst)
 -----------------------------------------------------------------------------------
      9.11185      4.39142      7.40476        -0.001960      0.001712      0.004372
      5.70215      8.40617      2.35831         0.006242      0.001516     -0.000263
      5.70218      4.38794      7.40098         0.006242      0.001516     -0.000263
      9.11397      4.85294      3.57121         0.005503     -0.001872     -0.003867
      5.70626      0.83016      8.60972        -0.001203     -0.002542      0.000883
      9.11181      8.40965      2.36209        -0.001960      0.001712      0.004372
      7.41208      2.10476      5.47211        -0.000733     -0.005115     -0.008009
      7.40601      7.13735      5.50139        -0.000173     -0.001132     -0.008911
      7.41204      6.12299      0.42944        -0.000733     -0.005115     -0.008009
      3.79425      2.74070      0.28135        -0.000173     -0.001132     -0.008911
      5.70623      4.84839      3.56705        -0.001203     -0.002542      0.000883
      9.11401      0.83471      8.61388         0.005503     -0.001872     -0.003867
      7.40862      6.62856      2.96150        -0.003091      0.008008      0.009566
      7.41014      4.62213      5.48480        -0.005448      0.002500      0.010243
      3.79838      0.22547      0.26476        -0.005448      0.002500      0.010243
      7.40866      2.61034      8.00416        -0.003091      0.008008      0.009566
      3.79493      2.19016      5.06804         0.000491     -0.002423     -0.002239
      7.41070      2.65425      0.68736         0.000373     -0.000652     -0.001777
      7.40669      6.58682     10.28808         0.000491     -0.002423     -0.002239
     11.02246      7.05091      5.90740         0.000373     -0.000652     -0.001777
 -----------------------------------------------------------------------------------
    total drift:                                0.001995      0.015194     -0.002701
```

The levels, in eV, are:

```
on the mesh  k = 0.0000 0.5000 0.5000  spin 1  highest filled 0.6375  lowest empty 5.1051
on the mesh  k = 0.0000 0.0000 0.0000  spin 1  highest filled 0.6089  lowest empty 5.0484
```

The gap is 5.0484 − 0.6375 = 4.4109 eV.

Step 6:

```
point 1
DAV:  25    -0.417392017690E+03   -0.79841E-06   -0.73078E-07  2664   0.122E-02
   1 F= -.41739202E+03 E0= -.41739202E+03  d E =-.163127E-68  mag=    -0.0000
  in kB      -2.04443    -4.02312   -12.63791    -0.04767    -0.19657    -0.18245
  largest force 1345.8 meV/Å
point 2
DAV:  16    -0.417740777025E+03    0.79688E-06   -0.21808E-06  2888   0.269E-02
   1 F= -.41774078E+03 E0= -.41774078E+03  d E =-.274944E-61  mag=     0.0000
  in kB      -0.64558    -2.71529   -12.89155     0.01558    -0.47436    -0.11458
  largest force 326.3 meV/Å
point 3
DAV:  18    -0.417747433235E+03   -0.62534E-06   -0.24576E-06  2900   0.181E-02
   1 F= -.41774743E+03 E0= -.41774743E+03  d E =-.659784E-15  mag=     0.0000
  in kB      -1.84531    -4.57799   -16.99066    -0.09282     0.45477     0.64754
  largest force 307.1 meV/Å
point 4
DAV:  17    -0.417725832422E+03    0.60029E-06   -0.11337E-06  2600   0.170E-02
   1 F= -.41772583E+03 E0= -.41772583E+03  d E =-.297558E-72  mag=    -0.0000
  in kB      -3.63265    -0.75541   -19.67278     0.47017    -0.08737    -1.11893
  largest force 304.1 meV/Å
point 5
DAV:  17    -0.417787986071E+03   -0.13009E-06   -0.18640E-06  2536   0.177E-02
   1 F= -.41778799E+03 E0= -.41778799E+03  d E =-.732506E-19  mag=    -0.0000
  in kB      -1.80760    -2.57394   -16.47646    -0.19107     0.47542     0.26458
  largest force 76.2 meV/Å
point 6
DAV:  12    -0.417797030099E+03    0.73072E-06   -0.75261E-06  3908   0.235E-02
   1 F= -.41779703E+03 E0= -.41779703E+03  d E =-.246750E-12  mag=     0.0000
  in kB      -1.94844    -2.65903   -17.23274     0.48649    -0.06582    -0.43441
  largest force 77.6 meV/Å
point 7
DAV:  13    -0.417799417867E+03   -0.76911E-06   -0.21077E-06  3004   0.219E-02
   1 F= -.41779942E+03 E0= -.41779942E+03  d E =-.937053E-68  mag=     0.0000
  in kB      -2.96595    -1.28664   -18.83326    -0.40750    -0.38140     0.29091
  largest force 123.4 meV/Å
point 8
DAV:  12    -0.417806725721E+03    0.75283E-06   -0.32882E-06  3120   0.251E-02
   1 F= -.41780673E+03 E0= -.41780673E+03  d E =-.213415E-16  mag=     0.0000
  in kB      -2.82460    -1.12084   -18.97921    -0.13107     0.24081    -0.38162
  largest force 125.3 meV/Å
point 9
DAV:  16    -0.417813351225E+03   -0.54328E-06   -0.65554E-07  2244   0.157E-02
   1 F= -.41781335E+03 E0= -.41781335E+03  d E =-.852749E-13  mag=     0.0000
  in kB      -1.28564    -1.95072   -19.80511     0.18736     0.56556    -0.08475
  largest force 80.6 meV/Å
point 10
DAV:  12    -0.417820890305E+03    0.39319E-07   -0.24264E-06  2980   0.199E-02
   1 F= -.41782089E+03 E0= -.41782089E+03  d E =-.582027E-13  mag=     0.0000
  in kB      -1.64350    -2.54300   -20.73059    -0.01741     0.24731    -0.16065
  largest force 50.8 meV/Å
point 11
DAV:  12    -0.417821264045E+03    0.89108E-06   -0.72514E-06  3932   0.230E-02
   1 F= -.41782126E+03 E0= -.41782126E+03  d E =-.546752E-14  mag=     0.0000
  in kB      -2.81568    -1.87579   -22.06659     0.36722     0.08667     0.22309
  largest force 92.8 meV/Å
point 12
DAV:  15    -0.417823802383E+03   -0.15458E-06   -0.58543E-07  2208   0.139E-02
   1 F= -.41782380E+03 E0= -.41782380E+03  d E =-.211082E-11  mag=     0.0000
  in kB      -2.16778    -2.20059   -20.99362     0.03615     0.18565    -0.03330
  largest force 19.1 meV/Å
point 13
DAV:  14    -0.417825940146E+03    0.94658E-06   -0.43847E-07  2228   0.147E-02
   1 F= -.41782594E+03 E0= -.41782594E+03  d E =-.132755E-10  mag=     0.0000
  in kB      -2.03833    -1.93214   -21.35261     0.01043     0.13358     0.01934
  largest force 16.8 meV/Å
point 14
DAV:  13    -0.417827793520E+03   -0.82167E-06   -0.14656E-06  2460   0.186E-02
   1 F= -.41782779E+03 E0= -.41782779E+03  d E =-.625825E-14  mag=     0.0000
  in kB      -2.31298    -2.11934   -22.52010     0.00727     0.27372     0.00697
  largest force 15.4 meV/Å
point 15
DAV:  14    -0.417828742730E+03    0.97302E-06   -0.19365E-06  2644   0.142E-02
   1 F= -.41782874E+03 E0= -.41782874E+03  d E =-.145077E-16  mag=     0.0000
  in kB      -1.87011    -1.86708   -23.41632     0.01169     0.48025     0.01044
  largest force 14.0 meV/Å
```

The last point's cell, positions and forces are:

```
  volume of cell :      638.56
      direct lattice vectors                 reciprocal lattice vectors
     7.234672272  0.008977311  0.008921087     0.138350452 -0.058186372 -0.044593684
     3.613490223  8.380015961  0.276390642    -0.000141555  0.119575049 -0.005533167
     3.610551632  0.492855582 10.558534889    -0.000113189 -0.003080952  0.094892630

 POSITION                                       TOTAL-FORCE (eV/Angst)
 -----------------------------------------------------------------------------------
      9.10803      4.46288      7.62173         0.008269      0.003841      0.001762
      5.70903      8.40342      2.47696        -0.004483      0.001241      0.000206
      5.70756      4.45984      7.61803        -0.004483      0.001241      0.000206
      9.11293      4.86497      3.76745         0.004518      0.001106     -0.002595
      5.70944      0.91776      8.90440        -0.004710      0.001425     -0.002771
      9.10950      8.40646      2.48066         0.008269      0.003841      0.001762
      7.41262      2.14855      5.73153         0.000008     -0.013514      0.003804
      7.40786      7.17910      5.65183        -0.001166      0.000591      0.001722
      7.41409      6.09213      0.59045         0.000008     -0.013514      0.003804
      3.79584      2.74267      0.23436        -0.001166      0.000591      0.001722
      5.71091      4.86134      3.76333        -0.004710      0.001425     -0.002771
      9.11146      0.92139      8.90852         0.004518      0.001106     -0.002595
      7.41084      6.63483      3.12299        -0.002515     -0.002092     -0.003229
      7.41000      4.66233      5.69092        -0.000912      0.005937      0.000514
      3.79798      0.22589      0.27346        -0.000912      0.005937      0.000514
      7.40937      2.69125      8.26406        -0.002515     -0.002092     -0.003229
      3.79570      2.25749      5.34015        -0.000491      0.001432     -0.000382
      7.41204      2.63149      0.63202         0.001483      0.000033      0.000969
      7.40772      6.69393     10.75761        -0.000491      0.001432     -0.000382
     11.02406      7.06792      6.04949         0.001483      0.000033      0.000969
 -----------------------------------------------------------------------------------
    total drift:                               -0.002147     -0.000234     -0.012193
```

The levels, in eV, are:

```
on the mesh  k = 0.0000 0.5000 0.5000  spin 1  highest filled 0.4899  lowest empty 4.9695
on the mesh  k = 0.0000 0.0000 0.0000  spin 1  highest filled 0.4657  lowest empty 4.8500
```

The gap is 4.8500 − 0.4899 = 4.3601 eV.

Step 7:

```
point 1
DAV:  25    -0.417509729453E+03   -0.35949E-06   -0.51138E-07  2632   0.165E-02
   1 F= -.41750973E+03 E0= -.41750973E+03  d E =-.366554E-71  mag=    -0.0000
  in kB      -5.85018    -7.58366   -32.98742     0.00728     1.68874    -0.01199
  largest force 174.1 meV/Å
point 2
DAV:  16    -0.417558097034E+03   -0.35030E-06   -0.59951E-07  2416   0.157E-02
   1 F= -.41755810E+03 E0= -.41755810E+03  d E =-.311406E-58  mag=     0.0000
  in kB       1.68843     2.88623   -19.90018    -0.03805     0.91840    -0.01215
  largest force 218.5 meV/Å
point 3
DAV:  15    -0.417593946118E+03   -0.71582E-06   -0.22702E-06  2960   0.193E-02
   1 F= -.41759395E+03 E0= -.41759395E+03  d E =-.250027E-58  mag=    -0.0000
  in kB      -0.24711    -1.53727   -20.22542    -0.03266    -0.00933    -0.04361
  largest force 80.5 meV/Å
point 4
DAV:  19    -0.417542901725E+03   -0.40652E-06   -0.16147E-06  2628   0.103E-02
   1 F= -.41754290E+03 E0= -.41754290E+03  d E =-.102652E-64  mag=     0.0000
  in kB      -3.78781    -4.85261   -19.81868     0.04777     0.09657    -0.45356
  largest force 458.7 meV/Å
point 5
DAV:  16    -0.417604376860E+03    0.23542E-06   -0.11802E-06  2480   0.229E-02
   1 F= -.41760438E+03 E0= -.41760438E+03  d E =-.812956E-51  mag=     0.0000
  in kB      -2.49349    -2.62057   -20.79674     0.01232     0.15278     0.12382
  largest force 37.5 meV/Å
point 6
DAV:  15    -0.417607526507E+03   -0.75888E-08   -0.76046E-07  2352   0.141E-02
   1 F= -.41760753E+03 E0= -.41760753E+03  d E =-.689442E-54  mag=     0.0000
  in kB      -2.59062    -2.40071   -19.44196    -0.06341     0.27452    -0.01817
  largest force 139.4 meV/Å
point 7
DAV:  16    -0.417616100036E+03   -0.79149E-06   -0.59882E-07  2340   0.153E-02
   1 F= -.41761610E+03 E0= -.41761610E+03  d E =-.174469E-59  mag=     0.0000
  in kB      -1.56081    -1.85617   -16.74717    -0.10586     0.23446    -0.36920
  largest force 64.2 meV/Å
point 8
DAV:  16    -0.417595963549E+03    0.63163E-07   -0.87955E-07  2312   0.162E-02
   1 F= -.41759596E+03 E0= -.41759596E+03  d E =-.241731E-62  mag=    -0.0000
  in kB      -0.94748    -1.95011   -13.71143     0.11868    -0.28139     0.01748
  largest force 265.2 meV/Å
point 9
DAV:  16    -0.417620790891E+03    0.70544E-07   -0.66342E-07  2264   0.184E-02
   1 F= -.41762079E+03 E0= -.41762079E+03  d E =-.659229E-57  mag=     0.0000
  in kB      -2.20428    -2.13385   -16.82246     0.10284    -0.28414     0.17404
  largest force 28.2 meV/Å
point 10
DAV:  13    -0.417622210585E+03   -0.26365E-06   -0.10360E-06  2300   0.153E-02
   1 F= -.41762221E+03 E0= -.41762221E+03  d E =-.125068E-58  mag=    -0.0000
  in kB      -2.00538    -2.07024   -15.80694    -0.08834    -0.17957    -0.09369
  largest force 22.7 meV/Å
point 11
DAV:  11    -0.417622043776E+03    0.33833E-09   -0.53079E-06  3524   0.196E-02
   1 F= -.41762204E+03 E0= -.41762204E+03  d E =-.115549E-59  mag=     0.0000
  in kB      -1.66341    -2.00213   -14.82042     0.01764    -0.27777     0.05228
  largest force 23.1 meV/Å
point 12
DAV:  15    -0.417622372520E+03    0.68886E-06   -0.80000E-07  2228   0.161E-02
   1 F= -.41762237E+03 E0= -.41762237E+03  d E =-.273705E-59  mag=     0.0000
  in kB      -2.00273    -2.07123   -15.51325     0.02562    -0.21948     0.02258
  largest force 10.0 meV/Å
```

The last point's cell, positions and forces are:

```
  volume of cell :      660.09
      direct lattice vectors                 reciprocal lattice vectors
     7.249101057 -0.003711935 -0.005664330     0.137887632 -0.056080536 -0.040685064
     3.604957344  8.411800936  0.622850939     0.000053200  0.119620894 -0.010305722
     3.594002751  0.936576961 10.889617777     0.000068681 -0.006871099  0.092398879

 POSITION                                       TOTAL-FORCE (eV/Angst)
 -----------------------------------------------------------------------------------
      9.12137      4.78005      7.93828         0.002140      0.002358      0.003463
      5.69118      8.52171      2.80645         0.000828      0.003056      0.001762
      5.68570      4.78410      7.93983         0.000828      0.003056      0.001762
      9.12205      5.02740      4.14490        -0.004583     -0.002829     -0.000207
      5.68145      1.29466      9.27776         0.002461     -0.003615      0.001815
      9.12685      8.51767      2.80489         0.002140      0.002358      0.003463
      7.40185      2.38240      6.13369        -0.000238     -0.004993     -0.006917
      7.40623      7.43051      5.95102         0.000380      0.001011      0.002701
      7.40732      6.12001      1.00031        -0.000238     -0.004993     -0.006917
      7.40075      3.69290     11.08440         0.000380      0.001011      0.002701
      5.68693      5.03228      4.14437         0.002461     -0.003615      0.001815
      9.11657      1.28979      9.27828        -0.004583     -0.002829     -0.000207
      7.40763      6.77346      3.47542         0.000161     -0.001795      0.003853
      7.40287      4.90647      6.04509        -0.001359      0.003892     -0.009096
      3.80339      0.23228      0.28886        -0.001359      0.003892     -0.009096
      7.40216      3.03585      8.60880         0.000161     -0.001795      0.003853
      3.77951      2.47063      5.93179        -0.001443     -0.001213      0.001045
      7.42935      2.66776      0.38483         0.001654      0.004128      0.001580
      3.78499      6.20824      0.79841        -0.001443     -0.001213      0.001045
     11.02883      7.34195      6.14107         0.001654      0.004128      0.001580
 -----------------------------------------------------------------------------------
    total drift:                               -0.005487     -0.002335      0.022803
```

The levels, in eV, are:

```
on the mesh  k = 0.0000 0.5000 0.5000  spin 1  highest filled 0.2921  lowest empty 4.7345
on the mesh  k = 0.0000 0.0000 0.0000  spin 2  highest filled 0.2417  lowest empty 4.6504
```

The gap is 4.6504 − 0.2921 = 4.3583 eV.

The table follows the longest of each kind of bond that the unstrained crystal has, which are the contacts within 1.2 times an atom's nearest distance and under 1 Å longer than the sum of the covalent radii, or else under 1.1 times that sum, counting only a cation's distances to anions. Together, the steps are:

| strain (%) | stress (GPa) | energy (meV/atom) | volume (Å³/atom) | space group | gap on the mesh (eV) | cell's moment (μB) | largest atom's moment (μB) | longest Fr–Cl (Å) | longest Mn–Cl (Å) |
| --- | --- | --- | --- | --- | --- | --- | --- | --- | --- |
| 0.00 | 0.005 | 0.00 | 28.604 | P63/mmc | 4.367 | 0.00 | 4.48 | 3.798 | 2.536 |
| 3.00 | 0.560 | 1.55 | 28.926 | C2/m | 4.380 | 0.00 | 4.48 | 3.978 | 2.551 |
| 6.09 | 1.028 | 5.87 | 29.345 | C2/m | 4.403 | 0.00 | 4.48 | 4.171 | 2.561 |
| 9.27 | 1.452 | 12.64 | 29.853 | C2/m | 4.428 | 0.00 | 4.48 | 4.368 | 2.571 |
| 12.55 | 1.796 | 21.69 | 30.455 | C2/m | 4.452 | 0.00 | 4.48 | 4.587 | 2.580 |
| 15.94 | 2.050 | 32.70 | 31.178 | P1 | 4.411 | 0.00 | 4.49 | 4.818 | 2.590 |
| 19.26 | 2.125 | 44.35 | 31.928 | P-1 | 4.360 | 0.00 | 4.49 | 5.129 | 2.590 |
| 22.97 | 1.342 | 54.67 | 33.004 | P1 | 4.358 | 0.00 | 4.49 | 5.756 | 2.565 |

In the relaxed steps the other five stresses stay within 0.041 GPa of the unstrained cell's. The first step's rise in stress over its strain is 18.5 GPa, where the elastic tensor, calculated separately, gives 20.9 for a very small one. The work of a step is the mean of stress times volume at its two ends, times its logarithmic strain, summed over the components. Up to step 6 that comes to 44.0 meV per atom, against a rise in energy of 44.3.

The highest stress is 2.13 GPa, at step 6, so the peak lies at a strain between 15.9 and 23.0%. If the curve bends downwards, no step rises by more than the one before it, so the peak is at most 2 × 2.050 − 1.796 = 2.30 GPa. The strength is then 2.13 to 2.30 GPa. At step 7 the bond that has stretched most in proportion, which need not be the longest, is Fr–Cl, from 3.80 Å at rest to 5.76.

### The pull along [0 1 0]

In Cartesian axes the pull is along (-0.50, 0.62, 0.61). Each step adds a strain of 3% to the last cell.

Step 1:

```
point 1
DAV:  23    -0.418371481470E+03   -0.52417E-06   -0.70226E-07  2668   0.251E-02
   1 F= -.41837148E+03 E0= -.41837148E+03  d E =-.459981E-69  mag=    -0.0000
  in kB      -6.24372    -7.54471    -7.29211     1.97773    -2.45687     2.16809
  largest force 1257.6 meV/Å
point 2
DAV:  15    -0.418587918388E+03    0.94271E-07   -0.10188E-06  2636   0.326E-02
   1 F= -.41858792E+03 E0= -.41858792E+03  d E =-.621886E-37  mag=    -0.0000
  in kB      -0.64261    -1.68947    -1.58039     2.17872    -2.71514     2.20611
  largest force 512.2 meV/Å
point 3
DAV:  17    -0.418648099726E+03   -0.88370E-07   -0.81012E-07  2272   0.177E-02
   1 F= -.41864810E+03 E0= -.41864810E+03  d E =-.996647E-57  mag=    -0.0000
  in kB      -6.96030    -8.73909    -8.60871     2.30893    -1.76552     2.39476
  largest force 253.9 meV/Å
point 4
DAV:  15    -0.418670145520E+03   -0.81558E-06   -0.95175E-07  2400   0.195E-02
   1 F= -.41867015E+03 E0= -.41867015E+03  d E =-.321863E-25  mag=     0.0000
  in kB      -3.31598    -3.93913    -3.67017     2.12705    -3.33445     1.99325
  largest force 115.8 meV/Å
point 5
DAV:  15    -0.418672038398E+03   -0.70020E-07   -0.48446E-07  2292   0.151E-02
   1 F= -.41867204E+03 E0= -.41867204E+03  d E =-.768414E-27  mag=    -0.0000
  in kB      -4.87627    -5.12551    -5.27601     2.45721    -2.52542     2.50470
  largest force 69.8 meV/Å
point 6
DAV:  17    -0.418668718341E+03   -0.10945E-06   -0.84897E-07  2300   0.167E-02
   1 F= -.41866872E+03 E0= -.41866872E+03  d E =-.101224E-26  mag=     0.0000
  in kB      -4.03740    -6.59383    -6.37533     2.02735    -2.70871     1.96028
  largest force 97.1 meV/Å
point 7
DAV:  15    -0.418674379952E+03   -0.27185E-06   -0.23428E-06  2636   0.164E-02
   1 F= -.41867438E+03 E0= -.41867438E+03  d E =-.980394E-26  mag=    -0.0000
  in kB      -4.28368    -4.98504    -4.99963     2.34027    -2.63538     2.31259
  largest force 21.4 meV/Å
point 8
DAV:   9    -0.418674417504E+03    0.70247E-06   -0.99853E-06  4452   0.292E-02
   1 F= -.41867442E+03 E0= -.41867442E+03  d E =-.721280E-26  mag=     0.0000
  in kB      -4.14173    -5.37068    -5.23963     2.25918    -2.83069     2.16817
  largest force 16.3 meV/Å
point 9
DAV:  10    -0.418674632966E+03    0.52542E-06   -0.10695E-06  2316   0.201E-02
   1 F= -.41867463E+03 E0= -.41867463E+03  d E =-.327600E-26  mag=     0.0000
  in kB      -4.20012    -5.20144    -5.08732     2.25094    -2.72501     2.19097
  largest force 10.0 meV/Å
```

The last point's cell, positions and forces are:

```
  volume of cell :      581.34
      direct lattice vectors                 reciprocal lattice vectors
     7.311295558 -0.086948770 -0.083528189     0.135539841 -0.053542212 -0.052350407
     3.535195483  8.878246245  0.072566654     0.001288777  0.112153879 -0.003938944
     3.535813164  0.271145126  8.877215501     0.001264797 -0.001420594  0.112187555

 POSITION                                       TOTAL-FORCE (eV/Angst)
 -----------------------------------------------------------------------------------
      9.10478      4.40269      6.46030         0.000419     -0.000197     -0.003139
      5.61824      8.71168      2.06339         0.000655     -0.000666     -0.002718
      5.61855      4.40813      6.46571         0.000655     -0.000666     -0.002718
      9.11586      5.11262      2.84832         0.005316     -0.005065      0.000806
      5.63088      0.81276      7.25499         0.006845      0.003351      0.006447
      9.10447      8.70624      2.05798         0.000419     -0.000197     -0.003139
      7.37553      2.23845      4.34461         0.000949      0.002998      0.000767
      7.36113      7.28155      4.96852        -0.002886     -0.000133      0.006914
     10.91104      6.81315      8.81950         0.000949      0.002998      0.000767
      3.82563      2.70686      0.49363        -0.002886     -0.000133      0.006914
      5.63057      5.11631      2.85266         0.006845      0.003351      0.006447
      9.11617      0.80907      7.25064         0.005316     -0.005065      0.000806
      7.36805      6.91210      2.45688        -0.006762     -0.000144     -0.005557
      7.36806      4.75998      4.65786        -0.005278      0.000530     -0.004111
      3.83256      0.18528      0.18297        -0.005278      0.000530     -0.004111
      7.36835      2.60855      6.85920        -0.006762     -0.000144     -0.005557
      3.72371      2.17671      4.28207         0.001458     -0.001842     -0.001536
      7.47756      2.76810      0.55575        -0.000717      0.001167      0.002128
      7.25921      6.75141      8.75696         0.001458     -0.001842     -0.001536
     11.01306      7.34280      5.03064        -0.000717      0.001167      0.002128
 -----------------------------------------------------------------------------------
    total drift:                               -0.007773      0.013782      0.011963
```

The levels, in eV, are:

```
on the mesh  k = 0.0000 0.0000 0.0000  spin 1  highest filled 1.0862  lowest empty 5.5183
on the mesh  k = 0.0000 0.5000 0.5000  spin 1  highest filled 1.0789  lowest empty 5.4265
```

The gap is 5.4265 − 1.0862 = 4.3403 eV.

Step 2:

```
point 1
DAV:  24    -0.418235871683E+03   -0.59009E-06   -0.39978E-07  2656   0.128E-02
   1 F= -.41823587E+03 E0= -.41823587E+03  d E =-.652299E-60  mag=     0.0000
  in kB      -8.04791    -9.89230    -9.58073     3.73756    -4.57416     3.76195
  largest force 1307.5 meV/Å
point 2
DAV:  15    -0.418515424083E+03   -0.28620E-06   -0.34431E-06  3092   0.239E-02
   1 F= -.41851542E+03 E0= -.41851542E+03  d E =-.173486E-22  mag=     0.0000
  in kB      -3.25969    -5.05216    -4.79624     3.99426    -4.79790     3.94736
  largest force 373.8 meV/Å
point 3
DAV:  15    -0.418540223919E+03    0.31891E-06   -0.99630E-07  2596   0.241E-02
   1 F= -.41854022E+03 E0= -.41854022E+03  d E =-.104626E-39  mag=     0.0000
  in kB      -7.47876   -10.24318   -10.11012     3.96292    -3.63859     3.82077
  largest force 256.1 meV/Å
point 4
DAV:  16    -0.418563404610E+03   -0.40370E-06   -0.91131E-07  2244   0.162E-02
   1 F= -.41856340E+03 E0= -.41856340E+03  d E =-.130882E-24  mag=     0.0000
  in kB      -5.21585    -6.42935    -6.16894     3.82259    -5.14015     3.74298
  largest force 54.3 meV/Å
point 5
DAV:  13    -0.418563934338E+03    0.71867E-06   -0.12838E-06  2336   0.203E-02
   1 F= -.41856393E+03 E0= -.41856393E+03  d E =-.622614E-28  mag=    -0.0000
  in kB      -5.73046    -7.42080    -7.41324     3.98873    -4.60046     3.89537
  largest force 38.2 meV/Å
point 6
DAV:  12    -0.418564420362E+03    0.60827E-08   -0.91298E-07  2264   0.222E-02
   1 F= -.41856442E+03 E0= -.41856442E+03  d E =-.533548E-27  mag=     0.0000
  in kB      -5.30338    -7.47666    -7.15151     3.90504    -4.68335     3.76661
  largest force 34.0 meV/Å
point 7
DAV:  10    -0.418563899498E+03   -0.34578E-06   -0.27516E-06  3024   0.227E-02
   1 F= -.41856390E+03 E0= -.41856390E+03  d E =-.128800E-25  mag=     0.0000
  in kB      -5.44191    -6.72518    -6.51447     3.91995    -4.66976     3.83829
  largest force 44.4 meV/Å
point 8
DAV:  13    -0.418564978148E+03    0.54064E-06   -0.91919E-07  2308   0.186E-02
   1 F= -.41856498E+03 E0= -.41856498E+03  d E =-.115289E-26  mag=     0.0000
  in kB      -5.42250    -7.33400    -7.08639     3.93883    -4.66441     3.81116
  largest force 9.5 meV/Å
```

The last point's cell, positions and forces are:

```
  volume of cell :      590.67
      direct lattice vectors                 reciprocal lattice vectors
     7.304550337 -0.183628429 -0.177015268     0.134419645 -0.050803382 -0.049690567
     3.414585725  8.913479869  0.123815912     0.002673889  0.111235502 -0.005052904
     3.416483396  0.322709295  8.912109245     0.002632739 -0.002554468  0.111290113

 POSITION                                       TOTAL-FORCE (eV/Angst)
 -----------------------------------------------------------------------------------
      8.97231      4.40006      6.45421        -0.001457      0.000825      0.000401
      5.48370      8.70771      2.07248         0.000603      0.000733     -0.000216
      5.48465      4.41233      6.46663         0.000603      0.000733     -0.000216
      8.98974      5.10262      2.84531         0.008402     -0.001905     -0.003784
      5.50688      0.81823      7.25018        -0.000999      0.001050      0.000585
      8.97136      8.69545      2.06006        -0.001457      0.000825      0.000401
      7.25166      2.23136      4.33492         0.000136      0.001263      0.001611
      7.22578      7.28433      4.97614        -0.000577     -0.008650     -0.003956
     10.66720      6.84946      8.85288         0.000136      0.001263      0.001611
      3.81025      2.66624      0.45818        -0.000577     -0.008650     -0.003956
      5.50593      5.11361      2.85603        -0.000999      0.001050      0.000585
      8.99069      0.80723      7.23946         0.008402     -0.001905     -0.003784
      7.23796      6.90541      2.45833        -0.001066      0.000808      0.002132
      7.23859      4.75661      4.65562        -0.001847      0.005329      0.002347
      3.82306      0.13852      0.13766        -0.001847      0.005329      0.002347
      7.23890      2.61003      6.85247        -0.001066      0.000808      0.002132
      3.61061      2.17954      4.28180        -0.003222      0.001384      0.001622
      7.45281      2.71556      0.50952         0.000026     -0.000838     -0.000742
      7.02614      6.79764      8.79976        -0.003222      0.001384      0.001622
     10.86835      7.33366      5.02748         0.000026     -0.000838     -0.000742
 -----------------------------------------------------------------------------------
    total drift:                               -0.001675      0.002763      0.001983
```

The levels, in eV, are:

```
on the mesh  k = 0.0000 0.0000 0.0000  spin 2  highest filled 1.0083  lowest empty 5.3948
on the mesh  k = 0.0000 0.5000 0.5000  spin 1  highest filled 1.0033  lowest empty 5.3255
```

The gap is 5.3255 − 1.0083 = 4.3172 eV.

Step 3:

```
point 1
DAV:  20    -0.418016912769E+03    0.64511E-06   -0.35541E-06  3196   0.241E-02
   1 F= -.41801691E+03 E0= -.41801691E+03  d E =-.178829E-27  mag=     0.0000
  in kB      -9.45060   -11.91762   -11.46243     5.25609    -6.00219     5.13471
  largest force 1381.7 meV/Å
point 2
DAV:  17    -0.418355552365E+03   -0.29243E-06   -0.97331E-07  2604   0.185E-02
   1 F= -.41835555E+03 E0= -.41835555E+03  d E =-.956176E-21  mag=     0.0000
  in kB      -4.36572    -6.75962    -6.39206     5.55077    -6.25695     5.33650
  largest force 407.2 meV/Å
point 3
DAV:  15    -0.418358486165E+03   -0.73250E-06   -0.15514E-06  2752   0.252E-02
   1 F= -.41835849E+03 E0= -.41835849E+03  d E =-.325103E-22  mag=     0.0000
  in kB      -7.08748   -11.05516   -11.63449     4.64597    -5.28537     4.71845
  largest force 314.9 meV/Å
point 4
DAV:  15    -0.418373063816E+03   -0.15193E-06   -0.44289E-06  3332   0.208E-02
   1 F= -.41837306E+03 E0= -.41837306E+03  d E =-.110081E-12  mag=     0.0000
  in kB      -7.44686    -9.18246    -7.95242     5.27323    -5.88705     4.78812
  largest force 228.0 meV/Å
point 5
DAV:  15    -0.418349215803E+03   -0.60680E-06   -0.11822E-06  2628   0.211E-02
   1 F= -.41834922E+03 E0= -.41834922E+03  d E =-.299753E-15  mag=     0.0000
  in kB      -5.42627    -4.53115    -4.96360     5.65399    -7.12399     5.75337
  largest force 375.2 meV/Å
point 6
DAV:  17    -0.418396703611E+03    0.47622E-06   -0.23924E-06  2776   0.184E-02
   1 F= -.41839670E+03 E0= -.41839670E+03  d E =-.387584E-12  mag=     0.0000
  in kB      -7.68472    -8.96911    -8.37912     5.32935    -5.73574     5.13788
  largest force 64.7 meV/Å
point 7
DAV:  14    -0.418402066581E+03    0.76895E-06   -0.82473E-07  2336   0.160E-02
   1 F= -.41840207E+03 E0= -.41840207E+03  d E =-.861241E-22  mag=     0.0000
  in kB      -5.57144    -8.42073    -7.79393     5.26484    -6.34961     4.78937
  largest force 57.9 meV/Å
point 8
DAV:  14    -0.418401678898E+03   -0.47989E-06   -0.58539E-07  2228   0.137E-02
   1 F= -.41840168E+03 E0= -.41840168E+03  d E =-.787694E-22  mag=    -0.0000
  in kB      -6.30687    -7.90789    -8.34555     5.01581    -6.09732     5.27446
  largest force 48.3 meV/Å
point 9
DAV:  10    -0.418403329344E+03    0.66057E-06   -0.98261E-06  4912   0.319E-02
   1 F= -.41840333E+03 E0= -.41840333E+03  d E =-.462130E-22  mag=     0.0000
  in kB      -6.30516    -8.84511    -8.35798     5.19227    -6.31181     4.87262
  largest force 19.3 meV/Å
point 10
DAV:  10    -0.418403255493E+03   -0.16268E-06   -0.10010E-06  2508   0.210E-02
   1 F= -.41840326E+03 E0= -.41840326E+03  d E =-.543885E-22  mag=    -0.0000
  in kB      -6.35629    -8.43510    -8.50825     5.00273    -6.16582     4.94856
  largest force 26.3 meV/Å
point 11
DAV:   9    -0.418403432867E+03    0.72393E-06   -0.92065E-06  3916   0.269E-02
   1 F= -.41840343E+03 E0= -.41840343E+03  d E =-.475838E-21  mag=    -0.0000
  in kB      -6.40206    -8.69733    -8.31548     5.25996    -6.08252     5.15062
  largest force 28.6 meV/Å
point 12
DAV:  12    -0.418403517727E+03   -0.30132E-06   -0.74595E-07  2268   0.205E-02
   1 F= -.41840352E+03 E0= -.41840352E+03  d E =-.169226E-21  mag=    -0.0000
  in kB      -6.41830    -8.58146    -8.51590     5.08364    -6.17773     4.98562
  largest force 9.1 meV/Å
```

The last point's cell, positions and forces are:

```
  volume of cell :      599.97
      direct lattice vectors                 reciprocal lattice vectors
     7.296017157 -0.281289457 -0.272803475     0.133445083 -0.048138085 -0.047072906
     3.292251771  8.952259761  0.178237761     0.004024603  0.110345852 -0.006141987
     3.293804498  0.378081007  8.950837129     0.003986995 -0.003664466  0.110409012

 POSITION                                       TOTAL-FORCE (eV/Angst)
 -----------------------------------------------------------------------------------
      8.83577      4.40482      6.45503        -0.000409     -0.001877      0.000169
      5.34817      8.70553      2.08329        -0.000528     -0.000003      0.003292
      5.34895      4.41844      6.46959        -0.000528     -0.000003      0.003292
      8.86301      5.09830      2.84267         0.003908     -0.004859      0.000640
      5.37814      0.82115      7.24066         0.003402      0.004084      0.003783
      8.83499      8.69191      2.06873        -0.000409     -0.001877      0.000169
      7.12735      2.23067      4.32934        -0.001365      0.000911     -0.000921
      7.08400      7.28131      4.98311        -0.001571      0.008157     -0.003590
     10.42038      6.89584      8.89388        -0.001365      0.000911     -0.000921
      3.79097      2.61614      0.41857        -0.001571      0.008157     -0.003590
      5.37737      5.10824      2.85436         0.003402      0.004084      0.003783
      8.86378      0.81121      7.22897         0.003908     -0.004859      0.000640
      7.10658      6.90100      2.46164        -0.005439      0.000198      0.003954
      7.10561      4.75798      4.65681        -0.000188     -0.001967     -0.002451
      3.81258      0.09281      0.09227        -0.000188     -0.001967     -0.002451
      7.10735      2.61391      6.84794        -0.005439      0.000198      0.003954
      3.49392      2.19039      4.28925        -0.000688     -0.002093     -0.001975
      7.42109      2.66508      0.46414         0.002879     -0.002552     -0.002899
      6.78695      6.85556      8.85379        -0.000688     -0.002093     -0.001975
     10.71412      7.33025      5.02868         0.002879     -0.002552     -0.002899
 -----------------------------------------------------------------------------------
    total drift:                                0.007809      0.001871     -0.001456
```

The levels, in eV, are:

```
on the mesh  k = 0.0000 0.0000 0.0000  spin 2  highest filled 0.9316  lowest empty 5.2682
on the mesh  k = 0.0000 0.5000 0.5000  spin 2  highest filled 0.9303  lowest empty 5.2324
```

The gap is 5.2324 − 0.9316 = 4.3008 eV.

Step 4:

```
point 1
DAV:  23    -0.417749454458E+03   -0.85484E-06   -0.72291E-07  2664   0.204E-02
   1 F= -.41774945E+03 E0= -.41774945E+03  d E =-.213574E-20  mag=    -0.0000
  in kB     -10.85154   -12.63520   -12.45534     6.04723    -6.56881     6.11295
  largest force 1469.0 meV/Å
point 2
DAV:  17    -0.418141895056E+03    0.32407E-06   -0.12396E-06  2648   0.195E-02
   1 F= -.41814190E+03 E0= -.41814190E+03  d E =-.700920E-60  mag=     0.0000
  in kB      -5.50993    -7.20394    -7.11226     6.57460    -6.89150     6.49084
  largest force 417.9 meV/Å
point 3
DAV:  17    -0.418176885062E+03   -0.72951E-06   -0.23047E-06  2796   0.239E-02
   1 F= -.41817689E+03 E0= -.41817689E+03  d E =-.267744E-14  mag=    -0.0000
  in kB      -8.24524   -12.48555   -11.56208     5.65401    -7.03373     5.38344
  largest force 277.4 meV/Å
point 4
DAV:  17    -0.418188102273E+03    0.57495E-06   -0.96645E-07  2352   0.153E-02
   1 F= -.41818810E+03 E0= -.41818810E+03  d E =-.717886E-60  mag=    -0.0000
  in kB      -7.34129    -8.83446   -10.18111     6.29569    -7.50402     6.75105
  largest force 161.9 meV/Å
point 5
DAV:  18    -0.418149789467E+03   -0.64905E-07   -0.40090E-07  2240   0.141E-02
   1 F= -.41814979E+03 E0= -.41814979E+03  d E =-.131795E-34  mag=    -0.0000
  in kB      -4.62329    -7.23886    -3.94102     6.19010    -7.90858     4.13364
  largest force 413.5 meV/Å
point 6
DAV:  15    -0.418198328045E+03   -0.13004E-06   -0.64850E-06  3856   0.173E-02
   1 F= -.41819833E+03 E0= -.41819833E+03  d E =-.185767E-60  mag=     0.0000
  in kB      -7.47405    -9.96734   -10.24928     5.49634    -7.20970     6.19967
  largest force 79.4 meV/Å
point 7
DAV:  13    -0.418194518101E+03    0.12060E-07   -0.14307E-06  2584   0.179E-02
   1 F= -.41819452E+03 E0= -.41819452E+03  d E =-.607218E-58  mag=    -0.0000
  in kB      -7.11144   -10.99554    -9.52925     6.63958    -7.20657     5.32251
  largest force 125.4 meV/Å
point 8
DAV:  13    -0.418201347638E+03    0.92417E-06   -0.66203E-07  2316   0.174E-02
   1 F= -.41820135E+03 E0= -.41820135E+03  d E =-.694261E-58  mag=     0.0000
  in kB      -6.81375    -9.45293    -9.37842     5.90538    -7.25473     5.98431
  largest force 16.1 meV/Å
point 9
DAV:  11    -0.418200715581E+03    0.13484E-06   -0.82445E-07  2368   0.165E-02
   1 F= -.41820072E+03 E0= -.41820072E+03  d E =-.134699E-59  mag=    -0.0000
  in kB      -6.97024   -10.13546    -9.63960     6.11768    -7.50715     5.90176
  largest force 38.0 meV/Å
point 10
DAV:  11    -0.418201512615E+03    0.48961E-06   -0.10108E-06  2280   0.176E-02
   1 F= -.41820151E+03 E0= -.41820151E+03  d E =-.206617E-59  mag=     0.0000
  in kB      -7.14521    -9.76518    -9.55941     6.00860    -7.27358     5.90134
  largest force 7.0 meV/Å
```

The last point's cell, positions and forces are:

```
  volume of cell :      608.87
      direct lattice vectors                 reciprocal lattice vectors
     7.282207686 -0.382606243 -0.375953251     0.132634620 -0.045541350 -0.044427729
     3.162916071  8.989977754  0.227255443     0.005386453  0.109519930 -0.007122541
     3.160102961  0.429490953  8.993920297     0.005408133 -0.004670980  0.109509074

 POSITION                                       TOTAL-FORCE (eV/Angst)
 -----------------------------------------------------------------------------------
      8.68211      4.41127      6.45926        -0.002735     -0.003347     -0.002082
      5.19987      8.69703      2.08146         0.002502      0.000367     -0.000761
      5.19846      4.41679      6.46480         0.002502      0.000367     -0.000761
      8.72647      5.09136      2.84242        -0.005763      0.001170      0.000457
      5.24019      0.81362      7.22683         0.003514      0.003915      0.002879
      8.68352      8.69151      2.07593        -0.002735     -0.003347     -0.002082
      6.99770      2.22420      4.32255        -0.001789      0.002887      0.003794
      6.92218      7.28082      4.97997         0.000737      0.005065      0.003472
      6.99911      6.50445     -0.06078        -0.001789      0.002887      0.003794
      3.76067      2.57108      0.36938         0.000737      0.005065      0.003472
      5.24160      5.09386      2.84350         0.003514      0.003915      0.002879
      8.72506      0.81111      7.22575        -0.005763      0.001170      0.000457
      6.96256      6.89345      2.45978         0.000076     -0.001768     -0.002539
      6.96064      4.75368      4.65265         0.001208     -0.006745     -0.001653
      3.79913      0.04395      0.04206         0.001208     -0.006745     -0.001653
      6.96115      2.61321      6.84311         0.000076     -0.001768     -0.002539
      3.37744      2.18768      4.28635         0.000126      0.000094     -0.001273
      7.37710      2.61646      0.41788         0.002124     -0.001638     -0.002293
      6.53895      6.89741      8.89694         0.000126      0.000094     -0.001273
     10.53861      7.32620      5.02846         0.002124     -0.001638     -0.002293
 -----------------------------------------------------------------------------------
    total drift:                                0.007395     -0.017660     -0.016033
```

The levels, in eV, are:

```
on the mesh  k = 0.0000 0.5000 0.5000  spin 2  highest filled 0.8611  lowest empty 5.1493
on the mesh  k = 0.0000 0.0000 0.0000  spin 1  highest filled 0.8570  lowest empty 5.1392
```

The gap is 5.1392 − 0.8611 = 4.2781 eV.

Step 5:

```
point 1
DAV:  23    -0.417426942509E+03   -0.90393E-06   -0.73487E-07  2672   0.192E-02
   1 F= -.41742694E+03 E0= -.41742694E+03  d E =-.895645E-13  mag=    -0.0000
  in kB     -11.10232   -13.84583   -13.69571     5.80854    -6.72570     5.38885
  largest force 1482.5 meV/Å
point 2
DAV:  16    -0.417850113883E+03    0.88237E-06   -0.46446E-06  3192   0.261E-02
   1 F= -.41785011E+03 E0= -.41785011E+03  d E =-.281775E-35  mag=    -0.0000
  in kB      -6.17243    -8.27823    -8.03371     6.81354    -6.85640     6.27658
  largest force 409.2 meV/Å
point 3
DAV:  18    -0.417901454338E+03   -0.71162E-06   -0.68121E-07  2336   0.130E-02
   1 F= -.41790145E+03 E0= -.41790145E+03  d E =-.665374E-40  mag=     0.0000
  in kB      -7.82264   -12.09482   -12.80651     5.19666    -8.28301     5.89963
  largest force 326.6 meV/Å
point 4
DAV:  17    -0.417895967753E+03   -0.12868E-06   -0.63172E-07  2644   0.156E-02
   1 F= -.41789597E+03 E0= -.41789597E+03  d E =-.102826E-51  mag=    -0.0000
  in kB     -10.49649   -13.27168   -11.84245     8.54082    -8.26928     6.45646
  largest force 391.8 meV/Å
point 5
DAV:  16    -0.417885917702E+03    0.38003E-06   -0.12450E-06  2660   0.178E-02
   1 F= -.41788592E+03 E0= -.41788592E+03  d E =-.170724E-24  mag=    -0.0000
  in kB      -5.61131    -5.08870    -7.42836     6.58874    -8.55205     8.32624
  largest force 357.6 meV/Å
point 6
DAV:  13    -0.417937501300E+03    0.75587E-06   -0.36988E-06  3432   0.239E-02
   1 F= -.41793750E+03 E0= -.41793750E+03  d E =-.374655E-43  mag=    -0.0000
  in kB      -8.29104   -11.61048   -10.07846     8.43084    -8.16538     6.27800
  largest force 227.2 meV/Å
point 7
DAV:  16    -0.417961233281E+03   -0.93019E-07   -0.56989E-07  2204   0.123E-02
   1 F= -.41796123E+03 E0= -.41796123E+03  d E =-.271500E-38  mag=    -0.0000
  in kB      -7.99070   -10.50633   -10.46055     7.07300    -7.98693     6.68183
  largest force 61.5 meV/Å
point 8
DAV:  14    -0.417959973748E+03   -0.79577E-06   -0.11199E-06  2532   0.194E-02
   1 F= -.41795997E+03 E0= -.41795997E+03  d E =-.166616E-29  mag=    -0.0000
  in kB      -6.31762   -10.55086    -9.51780     6.20271    -8.79506     5.92353
  largest force 136.6 meV/Å
point 9
DAV:  12    -0.417965178482E+03   -0.50446E-06   -0.48582E-06  3488   0.238E-02
   1 F= -.41796518E+03 E0= -.41796518E+03  d E =-.327426E-35  mag=     0.0000
  in kB      -7.43462   -10.26937   -10.19151     6.86178    -8.05108     6.61208
  largest force 28.9 meV/Å
point 10
DAV:  10    -0.417965892889E+03    0.11559E-06   -0.67404E-06  4192   0.259E-02
   1 F= -.41796589E+03 E0= -.41796589E+03  d E =-.998805E-35  mag=    -0.0000
  in kB      -7.68006   -10.39189    -9.87487     6.58253    -8.04087     6.41555
  largest force 43.2 meV/Å
point 11
DAV:  15    -0.417966572821E+03   -0.26433E-06   -0.63042E-07  2224   0.136E-02
   1 F= -.41796657E+03 E0= -.41796657E+03  d E =-.524312E-35  mag=    -0.0000
  in kB      -7.13018   -10.77973   -10.26923     6.66981    -8.47306     6.82283
  largest force 28.6 meV/Å
point 12
DAV:  14    -0.417967468607E+03   -0.87064E-07   -0.62718E-07  2236   0.183E-02
   1 F= -.41796747E+03 E0= -.41796747E+03  d E =-.154083E-31  mag=     0.0000
  in kB      -7.65520   -10.36976   -10.23923     6.79984    -8.19865     6.47660
  largest force 36.3 meV/Å
point 13
DAV:   9    -0.417967608305E+03   -0.84741E-06   -0.74764E-06  3692   0.267E-02
   1 F= -.41796761E+03 E0= -.41796761E+03  d E =-.504126E-32  mag=    -0.0000
  in kB      -7.71573   -10.53280   -10.05538     6.64240    -7.97468     6.63913
  largest force 30.3 meV/Å
point 14
DAV:  13    -0.417967839029E+03   -0.61961E-06   -0.93223E-07  2236   0.161E-02
   1 F= -.41796784E+03 E0= -.41796784E+03  d E =-.841584E-35  mag=    -0.0000
  in kB      -7.50735   -10.51386   -10.21658     6.76733    -8.10535     6.54784
  largest force 5.9 meV/Å
```

The last point's cell, positions and forces are:

```
  volume of cell :      617.07
      direct lattice vectors                 reciprocal lattice vectors
     7.263884973 -0.491997249 -0.483705767     0.131976996 -0.042898806 -0.041819200
     3.021426074  9.030272971  0.271904033     0.006829455  0.108694407 -0.007998614
     3.016622269  0.475160744  9.032714999     0.006861844 -0.005569184  0.108710024

 POSITION                                       TOTAL-FORCE (eV/Angst)
 -----------------------------------------------------------------------------------
      8.51973      4.40610      6.45428        -0.004202      0.000386     -0.000144
      5.03972      8.68833      2.07535         0.003300     -0.003326     -0.002259
      5.03732      4.41077      6.45576         0.003300     -0.003326     -0.002259
      8.56552      5.07953      2.83401         0.003480      0.000994     -0.004600
      5.08132      0.80378      7.21084         0.003922      0.002109      0.003459
      8.52213      8.68365      2.07387        -0.004202      0.000386     -0.000144
      6.85271      2.21314      4.31083         0.000283      0.001979      0.002839
      6.75059      7.27274      4.97433         0.000871      0.002151      0.000714
      6.85511      6.49070     -0.06958         0.000283      0.001979      0.002839
      3.73156      2.52002      0.32202         0.000871      0.002151      0.000714
      5.08372      5.08134      2.83043         0.003922      0.002109      0.003459
      8.56312      0.80197      7.21442         0.003480      0.000994     -0.004600
      6.80239      6.88300      2.45219        -0.001008     -0.003508      0.000318
      6.80187      4.74274      4.64264        -0.001688      0.000607     -0.001159
      3.78285     -0.00998     -0.00967        -0.001688      0.000607     -0.001159
      6.79999      2.60544      6.83259        -0.001008     -0.003508      0.000318
      3.25505      2.18153      4.27532        -0.001076     -0.000505      0.000105
      7.33263      2.55871      0.35842        -0.003881     -0.000887      0.000727
      6.27407      6.93425      8.92763        -0.001076     -0.000505      0.000105
     10.35165      7.31143      5.01072        -0.003881     -0.000887      0.000727
 -----------------------------------------------------------------------------------
    total drift:                               -0.011026     -0.018527     -0.013746
```

The levels, in eV, are:

```
on the mesh  k = 0.0000 0.5000 0.5000  spin 1  highest filled 0.8009  lowest empty 5.0811
on the mesh  k = 0.0000 0.0000 0.0000  spin 1  highest filled 0.7916  lowest empty 5.0162
```

The gap is 5.0162 − 0.8009 = 4.2153 eV.

Step 6:

```
point 1
DAV:  25    -0.417650172328E+03    0.34387E-06   -0.43388E-07  2660   0.136E-02
   1 F= -.41765017E+03 E0= -.41765017E+03  d E =-.327109E-56  mag=    -0.0000
  in kB     -14.69885   -17.65567   -17.21316     8.40840   -10.84775     8.15335
  largest force 254.0 meV/Å
point 2
DAV:  15    -0.417631956517E+03   -0.39132E-06   -0.13142E-06  2764   0.204E-02
   1 F= -.41763196E+03 E0= -.41763196E+03  d E =-.157487E-23  mag=     0.0000
  in kB      -1.43148    -3.31033    -3.03953     5.37931    -6.72177     5.30455
  largest force 364.1 meV/Å
point 3
DAV:  17    -0.417699444236E+03   -0.23378E-06   -0.45634E-06  3520   0.171E-02
   1 F= -.41769944E+03 E0= -.41769944E+03  d E =-.519914E-15  mag=    -0.0000
  in kB      -9.62983   -12.61727   -12.18141     7.85666   -10.03980     7.64392
  largest force 72.9 meV/Å
point 4
DAV:  13    -0.417706210099E+03   -0.42233E-06   -0.12420E-06  2424   0.286E-02
   1 F= -.41770621E+03 E0= -.41770621E+03  d E =-.308374E-15  mag=    -0.0000
  in kB      -8.58907   -11.45406   -11.09044     7.12090    -8.72105     6.95216
  largest force 58.1 meV/Å
point 5
DAV:  16    -0.417695221881E+03   -0.77947E-06   -0.62341E-07  2312   0.147E-02
   1 F= -.41769522E+03 E0= -.41769522E+03  d E =-.725010E-15  mag=    -0.0000
  in kB      -7.13615   -10.46533   -10.12397     7.13414    -8.25942     6.95164
  largest force 156.2 meV/Å
point 6
DAV:  13    -0.417708152242E+03   -0.58275E-06   -0.51890E-06  3444   0.276E-02
   1 F= -.41770815E+03 E0= -.41770815E+03  d E =-.273826E-13  mag=    -0.0000
  in kB      -7.80047   -11.07879   -10.71322     7.43614    -8.88652     7.23955
  largest force 22.4 meV/Å
point 7
DAV:  15    -0.417708492734E+03   -0.58633E-07   -0.50487E-07  2228   0.151E-02
   1 F= -.41770849E+03 E0= -.41770849E+03  d E =-.902773E-13  mag=    -0.0000
  in kB      -7.97883   -11.09432   -10.74484     7.25758    -8.63061     7.07014
  largest force 35.5 meV/Å
point 8
DAV:  11    -0.417709848059E+03   -0.15933E-06   -0.84490E-06  4384   0.262E-02
   1 F= -.41770985E+03 E0= -.41770985E+03  d E =-.316708E-14  mag=    -0.0000
  in kB      -8.08388   -10.99498   -10.66428     7.06795    -8.53817     6.88391
  largest force 53.0 meV/Å
point 9
DAV:  16    -0.417714294246E+03   -0.97532E-06   -0.44659E-07  2376   0.132E-02
   1 F= -.41771429E+03 E0= -.41771429E+03  d E =-.215346E-18  mag=    -0.0000
  in kB      -8.15024   -10.67803   -10.38136     7.04424    -8.64600     6.81688
  largest force 76.7 meV/Å
point 10
DAV:  14    -0.417722074631E+03    0.39607E-06   -0.11762E-06  2784   0.210E-02
   1 F= -.41772207E+03 E0= -.41772207E+03  d E =-.644620E-22  mag=    -0.0000
  in kB      -8.13517   -10.42761   -10.26624     7.04839    -8.60087     6.72661
  largest force 92.9 meV/Å
point 11
DAV:  18    -0.417721660544E+03    0.74619E-07   -0.63470E-07  2300   0.169E-02
   1 F= -.41772166E+03 E0= -.41772166E+03  d E =-.762862E-23  mag=     0.0000
  in kB      -8.13871   -10.61358   -10.57491     6.09324    -7.54146     5.61246
  largest force 163.5 meV/Å
point 12
DAV:  16    -0.417723478166E+03    0.48072E-06   -0.78351E-07  2580   0.160E-02
   1 F= -.41772348E+03 E0= -.41772348E+03  d E =-.383991E-14  mag=    -0.0000
  in kB      -6.51837   -10.37647    -9.99401     7.09804    -7.80453     6.81466
  largest force 125.5 meV/Å
point 13
DAV:  12    -0.417733117063E+03   -0.64096E-06   -0.39563E-06  3600   0.207E-02
   1 F= -.41773312E+03 E0= -.41773312E+03  d E =-.153101E-16  mag=    -0.0000
  in kB      -7.01470    -9.88461    -9.76258     6.44379    -7.79984     6.18635
  largest force 25.1 meV/Å
point 14
DAV:  13    -0.417735435667E+03    0.75746E-06   -0.25707E-06  2700   0.193E-02
   1 F= -.41773544E+03 E0= -.41773544E+03  d E =-.231891E-18  mag=    -0.0000
  in kB      -7.42303    -9.86490    -9.65108     6.13823    -7.48495     5.84006
  largest force 21.6 meV/Å
point 15
DAV:  14    -0.417730929286E+03   -0.31346E-06   -0.10851E-06  2756   0.241E-02
   1 F= -.41773093E+03 E0= -.41773093E+03  d E =-.151478E-24  mag=     0.0000
  in kB      -6.66410    -8.58565    -8.95317     5.34823    -6.60296     4.94501
  largest force 54.7 meV/Å
point 16
DAV:  16    -0.417737195968E+03    0.70896E-06   -0.45449E-07  2408   0.146E-02
   1 F= -.41773720E+03 E0= -.41773720E+03  d E =-.244066E-20  mag=    -0.0000
  in kB      -7.03941    -9.73150    -9.48001     6.11832    -7.29797     5.80529
  largest force 15.0 meV/Å
point 17
DAV:  13    -0.417739962803E+03   -0.38098E-06   -0.22228E-06  2728   0.165E-02
   1 F= -.41773996E+03 E0= -.41773996E+03  d E =-.987806E-24  mag=    -0.0000
  in kB      -6.67493    -9.32368    -9.07404     6.13325    -7.10536     5.73211
  largest force 19.8 meV/Å
point 18
DAV:  13    -0.417743596497E+03   -0.31749E-06   -0.23489E-06  2976   0.146E-02
   1 F= -.41774360E+03 E0= -.41774360E+03  d E =-.727335E-29  mag=    -0.0000
  in kB      -5.95654    -8.58522    -8.47210     6.12166    -6.93419     5.64397
  largest force 58.3 meV/Å
```

The last point's cell, positions and forces are:

```
  volume of cell :      623.00
      direct lattice vectors                 reciprocal lattice vectors
     7.184874553 -0.440565851 -0.776316007     0.132669781 -0.044004880 -0.035291324
     3.030480147  8.938670704  0.246746458     0.005854581  0.110117919 -0.008308165
     2.648895320  0.557979399  9.262178516     0.010963844 -0.006621865  0.105229325

 POSITION                                       TOTAL-FORCE (eV/Angst)
 -----------------------------------------------------------------------------------
      8.12265      4.56170      6.59934         0.048196      0.026242      0.019796
      4.90042      8.57370      1.75657        -0.040146      0.007083     -0.002294
      4.70963      4.38335      6.26428        -0.040146      0.007083     -0.002294
      8.44185      5.14965      2.94978         0.024704     -0.015205     -0.003495
      4.83556      0.77046      7.10665        -0.008103      0.003782      0.017776
      8.31344      8.75205      2.09163         0.048196      0.026242      0.019796
      6.78361      2.23425      4.35148         0.001169     -0.024957     -0.025359
      6.36283      7.30191      4.86441        -0.000917     -0.019662     -0.017916
      6.97440      6.42459     -0.15624         0.001169     -0.024957     -0.025359
      3.52314      2.55359      0.10995        -0.000917     -0.019662     -0.017916
      5.02635      4.96080      2.59893        -0.008103      0.003782      0.017776
      8.25106      0.95930      7.45749         0.024704     -0.015205     -0.003495
      6.67264      6.86018      2.35061        -0.019956     -0.012610      0.030077
      6.57397      4.76179      4.60690        -0.012762      0.034338     -0.023456
      3.73428      0.01346     -0.14756        -0.012762      0.034338     -0.023456
      6.48185      2.66984      6.85833        -0.019956     -0.012610      0.030077
      3.19245      2.06667      4.03219        -0.000612      0.017771      0.011408
      7.11100      2.72112      0.41401         0.008428     -0.016781     -0.006537
      6.03213      6.81500      8.78666        -0.000612      0.017771      0.011408
      9.95069      7.46944      5.16847         0.008428     -0.016781     -0.006537
 -----------------------------------------------------------------------------------
    total drift:                                0.012477      0.004557      0.030638
```

The levels, in eV, are:

```
on the mesh  k = 0.0000 0.5000 0.5000  spin 1  highest filled 0.7360  lowest empty 5.0558
on the mesh  k = 0.0000 0.0000 0.0000  spin 2  highest filled 0.7340  lowest empty 4.9407
```

The gap is 4.9407 − 0.7360 = 4.2047 eV.

The table follows the longest of each kind of bond that the unstrained crystal has, which are the contacts within 1.2 times an atom's nearest distance and under 1 Å longer than the sum of the covalent radii, or else under 1.1 times that sum, counting only a cation's distances to anions. Together, the steps are:

| strain (%) | stress (GPa) | energy (meV/atom) | volume (Å³/atom) | space group | gap on the mesh (eV) | cell's moment (μB) | largest atom's moment (μB) | longest Fr–Cl (Å) | longest Mn–Cl (Å) |
| --- | --- | --- | --- | --- | --- | --- | --- | --- | --- |
| 0.00 | -0.002 | 0.00 | 28.604 | P63/mmc | 4.367 | 0.00 | 4.48 | 3.798 | 2.536 |
| 3.00 | 0.730 | 2.05 | 29.067 | Cmcm | 4.340 | 0.00 | 4.48 | 3.827 | 2.542 |
| 6.09 | 1.267 | 7.54 | 29.534 | Cmcm | 4.317 | 0.00 | 4.47 | 3.883 | 2.548 |
| 9.27 | 1.651 | 15.61 | 29.998 | Pm | 4.301 | 0.00 | 4.47 | 4.012 | 2.550 |
| 12.55 | 1.951 | 25.71 | 30.444 | P1 | 4.278 | 0.00 | 4.47 | 4.164 | 2.551 |
| 15.92 | 2.165 | 37.39 | 30.853 | P-1 | 4.215 | 0.00 | 4.47 | 4.300 | 2.553 |
| 19.40 | 1.808 | 48.60 | 31.150 | P1 | 4.205 | 0.00 | 4.47 | 5.000 | 2.571 |

At step 6 the atoms were still moving when the relaxation stopped, with a force of 58 meV/Å, so that row is no relaxed state. In the relaxed steps the other five stresses stay within 0.014 GPa of the unstrained cell's. The first step's rise in stress over its strain is 24.4 GPa, where the elastic tensor, calculated separately, gives 30.0 for a very small one. The work of a step is the mean of stress times volume at its two ends, times its logarithmic strain, summed over the components. Up to step 5 that comes to 37.1 meV per atom, against a rise in energy of 37.4.

The stress was at its highest in the last relaxed step, and the next step did not settle, so that stress, 2.16 GPa at a strain of 15.9%, is only a lower bound on this path's strength.

### The pull along [1 0 0]

In Cartesian axes the pull is along (1.00, 0.00, 0.00). Each step adds a strain of 3% to the last cell. Step 6, where the stress falls, started without a guess.

Step 1:

```
point 1
DAV:  24    -0.418380958006E+03   -0.19270E-06   -0.48747E-07  2640   0.129E-02
   1 F= -.41838096E+03 E0= -.41838096E+03  d E =-.144810E-53  mag=     0.0000
  in kB     -11.29336    -4.89995    -4.64712    -0.06502     0.11331    -0.22038
  largest force 1239.5 meV/Å
point 2
DAV:  17    -0.418588606065E+03   -0.35268E-06   -0.96634E-07  2528   0.206E-02
   1 F= -.41858861E+03 E0= -.41858861E+03  d E =-.204107E-22  mag=     0.0000
  in kB      -6.29008     0.83618     0.97544     0.04418     0.01012    -0.05330
  largest force 511.7 meV/Å
point 3
DAV:  18    -0.418648800114E+03   -0.27998E-06   -0.86249E-07  2296   0.167E-02
   1 F= -.41864880E+03 E0= -.41864880E+03  d E =-.700862E-35  mag=     0.0000
  in kB     -12.60658    -5.82447    -5.91312     0.21473     1.02199     0.19494
  largest force 230.2 meV/Å
point 4
DAV:  12    -0.418667672336E+03    0.85957E-06   -0.57097E-06  3328   0.402E-02
   1 F= -.41866767E+03 E0= -.41866767E+03  d E =-.277208E-21  mag=     0.0000
  in kB      -8.75563    -1.17230    -1.40099    -0.51213    -0.75451    -0.34009
  largest force 126.5 meV/Å
point 5
DAV:  14    -0.418662972133E+03   -0.85148E-06   -0.79150E-07  2356   0.160E-02
   1 F= -.41866297E+03 E0= -.41866297E+03  d E =-.712133E-19  mag=     0.0000
  in kB      -9.32772    -1.62208    -1.28007     0.92584    -0.11322     0.62368
  largest force 159.1 meV/Å
point 6
DAV:  17    -0.418673725790E+03   -0.23467E-06   -0.75852E-07  2232   0.138E-02
   1 F= -.41867373E+03 E0= -.41867373E+03  d E =-.525131E-24  mag=     0.0000
  in kB     -10.26284    -2.71615    -2.89586    -0.27729    -0.43461    -0.18828
  largest force 36.6 meV/Å
point 7
DAV:  13    -0.418674514233E+03   -0.89439E-06   -0.91103E-07  2268   0.180E-02
   1 F= -.41867451E+03 E0= -.41867451E+03  d E =-.274788E-21  mag=     0.0000
  in kB      -9.47480    -2.24277    -2.34322     0.08192    -0.02430     0.07334
  largest force 26.8 meV/Å
point 8
DAV:  11    -0.418674301127E+03   -0.93958E-06   -0.10063E-06  2244   0.176E-02
   1 F= -.41867430E+03 E0= -.41867430E+03  d E =-.377040E-21  mag=     0.0000
  in kB      -9.71813    -2.32894    -2.17984     0.00434     0.23687    -0.05716
  largest force 19.5 meV/Å
point 9
DAV:  11    -0.418674660227E+03    0.21319E-07   -0.79807E-07  2260   0.163E-02
   1 F= -.41867466E+03 E0= -.41867466E+03  d E =-.156348E-21  mag=     0.0000
  in kB      -9.75742    -2.42243    -2.47597    -0.03052     0.02330    -0.03048
  largest force 8.2 meV/Å
```

The last point's cell, positions and forces are:

```
  volume of cell :      581.49
      direct lattice vectors                 reciprocal lattice vectors
     7.534438585  0.006333339  0.007447710     0.132826772 -0.056934989 -0.055663850
     3.759889531  8.787956758 -0.016675719    -0.000093417  0.113827713 -0.002291620
     3.760224704  0.180021772  8.788629755    -0.000112738  0.000264227  0.113826203

 POSITION                                       TOTAL-FORCE (eV/Angst)
 -----------------------------------------------------------------------------------
      9.46636      4.35677      6.41493         0.000528     -0.001621     -0.001564
      5.96192      8.65668      2.00903        -0.004190      0.002396     -0.000047
      5.96209      4.35271      6.41169        -0.004190      0.002396     -0.000047
      9.47047      5.06919      2.80596        -0.005997      0.001883      0.002634
      5.96311      0.76186      7.20542         0.003595      0.002199      0.003088
      9.46619      8.66074      2.01227         0.000528     -0.001621     -0.001564
      7.71702      2.20039      4.30641         0.001599      0.005355      0.005988
      7.71340      7.22231      4.91153        -0.001443     -0.000978     -0.002439
     11.47708      6.68438      8.69238         0.001599      0.005355      0.005988
      3.95335      2.73832      0.52555        -0.001443     -0.000978     -0.002439
      5.96294      5.06583      2.80277         0.003595      0.002199      0.003088
      9.47064      0.76523      7.20861        -0.005997      0.001883      0.002634
      7.71492      6.86307      2.40852         0.003793     -0.002753     -0.005697
      7.71508      4.71250      4.60886         0.002953     -0.006978     -0.002352
      3.95502      0.22851      0.22288         0.002953     -0.006978     -0.002352
      7.71508      2.55911      6.81117         0.003793     -0.002753     -0.005697
      3.95055      2.16183      4.26747        -0.000911      0.001763      0.002920
      7.72002      2.77695      0.56458         0.000072     -0.001266     -0.002531
      7.71061      6.64582      8.65345        -0.000911      0.001763      0.002920
     11.48007      7.26094      4.95056         0.000072     -0.001266     -0.002531
 -----------------------------------------------------------------------------------
    total drift:                                0.002995     -0.000438      0.000823
```

The levels, in eV, are:

```
on the mesh  k = 0.0000 0.0000 0.0000  spin 2  highest filled 1.0826  lowest empty 5.5158
on the mesh  k = 0.0000 0.5000 0.5000  spin 1  highest filled 1.0745  lowest empty 5.4245
```

The gap is 5.4245 − 1.0826 = 4.3419 eV.

Step 2:

```
point 1
DAV:  23    -0.418562627236E+03   -0.46961E-06   -0.62780E-07  2688   0.205E-02
   1 F= -.41856263E+03 E0= -.41856263E+03  d E =-.141124E-27  mag=     0.0000
  in kB     -15.32912    -3.26454    -3.36438     0.00767     0.28263    -0.06512
  largest force 29.6 meV/Å
point 2
DAV:  14    -0.418563765220E+03   -0.18169E-06   -0.77923E-07  2376   0.202E-02
   1 F= -.41856377E+03 E0= -.41856377E+03  d E =-.549561E-15  mag=     0.0000
  in kB     -15.15321    -2.22998    -2.20492    -0.10912    -0.23164    -0.07816
  largest force 59.1 meV/Å
point 3
DAV:  13    -0.418559144888E+03    0.98726E-06   -0.11749E-06  2576   0.180E-02
   1 F= -.41855914E+03 E0= -.41855914E+03  d E =-.363604E-13  mag=    -0.0000
  in kB     -14.76339    -1.70957    -1.66732     0.01629    -0.19612     0.03848
  largest force 170.2 meV/Å
point 4
DAV:  14    -0.418564680543E+03   -0.98869E-06   -0.69955E-07  2332   0.137E-02
   1 F= -.41856468E+03 E0= -.41856468E+03  d E =-.229330E-12  mag=     0.0000
  in kB     -14.85577    -2.09939    -2.10212    -0.08461    -0.03270    -0.07529
  largest force 12.7 meV/Å
point 5
DAV:   9    -0.418564938126E+03   -0.87219E-06   -0.47034E-06  3620   0.220E-02
   1 F= -.41856494E+03 E0= -.41856494E+03  d E =-.960731E-12  mag=     0.0000
  in kB     -15.03032    -2.46659    -2.50219     0.03078     0.09136     0.00418
  largest force 15.1 meV/Å
point 6
DAV:  12    -0.418564818404E+03   -0.92093E-06   -0.58745E-07  2272   0.182E-02
   1 F= -.41856482E+03 E0= -.41856482E+03  d E =-.530532E-12  mag=     0.0000
  in kB     -14.91024    -2.24578    -2.26206    -0.04833     0.01456    -0.05080
  largest force 5.0 meV/Å
```

The last point's cell, positions and forces are:

```
  volume of cell :      590.50
      direct lattice vectors                 reciprocal lattice vectors
     7.760467303  0.008432172  0.008170877     0.128980174 -0.057639880 -0.056345401
     3.875135159  8.727332224 -0.057267861    -0.000122686  0.114625428 -0.001767669
     3.873993756  0.138713188  8.726053318    -0.000121579  0.000806243  0.114640505

 POSITION                                       TOTAL-FORCE (eV/Angst)
 -----------------------------------------------------------------------------------
      9.70902      4.30669      6.35887        -0.000192      0.001105      0.000718
      6.18610      8.59716      1.96291        -0.000982     -0.000337     -0.000399
      6.18553      4.30285      6.35457        -0.000982     -0.000337     -0.000399
      9.71304      5.01421      2.75523        -0.002733      0.001533      0.001469
      6.18792      0.71725      7.14372        -0.000978     -0.001053     -0.000776
      9.70959      8.60100      1.96721        -0.000192      0.001105      0.000718
      7.95197      2.15393      4.25317        -0.001491      0.001262      0.001630
      7.94584      7.16438      4.85751         0.001373     -0.000466     -0.000560
     11.82653      6.58696      8.58756        -0.001491      0.001262      0.001630
      4.07127      2.73135      0.52312         0.001373     -0.000466     -0.000560
      6.18850      5.01156      2.75206        -0.000978     -0.001053     -0.000776
      9.71247      0.71990      7.14689        -0.002733      0.001533      0.001469
      7.94936      6.80559      2.35977         0.000082     -0.003108     -0.000204
      7.94906      4.65949      4.55496         0.000135     -0.000421     -0.003594
      4.07449      0.22647      0.22057         0.000135     -0.000421     -0.003594
      7.94879      2.51128      6.75143         0.000082     -0.003108     -0.000204
      4.06658      2.15118      4.25217         0.004836      0.001191      0.000055
      7.95228      2.73315      0.52348        -0.000051      0.000293      0.001661
      7.94115      6.58420      8.58656         0.004836      0.001191      0.000055
     11.82685      7.16617      4.85787        -0.000051      0.000293      0.001661
 -----------------------------------------------------------------------------------
    total drift:                                0.007291     -0.005096     -0.005014
```

The levels, in eV, are:

```
on the mesh  k = 0.0000 0.0000 0.0000  spin 2  highest filled 1.0104  lowest empty 5.3957
on the mesh  k = 0.0000 0.5000 0.5000  spin 1  highest filled 1.0054  lowest empty 5.3262
```

The gap is 5.3262 − 1.0104 = 4.3158 eV.

Step 3:

```
point 1
DAV:  23    -0.418397674856E+03    0.86038E-06   -0.55156E-07  2688   0.211E-02
   1 F= -.41839767E+03 E0= -.41839767E+03  d E =-.156276E-14  mag=    -0.0000
  in kB     -19.13437    -2.91699    -2.98075    -0.00035     0.38720    -0.05607
  largest force 52.7 meV/Å
point 2
DAV:  15    -0.418399317995E+03    0.99506E-06   -0.12813E-06  2504   0.132E-02
   1 F= -.41839932E+03 E0= -.41839932E+03  d E =-.204649E-15  mag=    -0.0000
  in kB     -19.43284    -2.24275    -2.17260     0.01213    -0.24079     0.00185
  largest force 57.7 meV/Å
point 3
DAV:  14    -0.418402154073E+03   -0.91523E-06   -0.12950E-06  2440   0.157E-02
   1 F= -.41840215E+03 E0= -.41840215E+03  d E =-.148134E-18  mag=    -0.0000
  in kB     -18.47959    -1.92915    -2.00503    -0.05577    -0.09630    -0.07583
  largest force 58.9 meV/Å
point 4
DAV:  16    -0.418396944621E+03    0.44229E-06   -0.25186E-06  2916   0.111E-02
   1 F= -.41839694E+03 E0= -.41839694E+03  d E =-.320564E-15  mag=     0.0000
  in kB     -18.19342    -2.29897    -2.43899     0.01911     0.30605    -0.00147
  largest force 135.0 meV/Å
point 5
DAV:  14    -0.418403256543E+03    0.17562E-06   -0.94101E-07  2340   0.237E-02
   1 F= -.41840326E+03 E0= -.41840326E+03  d E =-.268846E-17  mag=     0.0000
  in kB     -19.00860    -2.42375    -2.46823    -0.02597     0.10117    -0.04789
  largest force 8.5 meV/Å
point 6
DAV:  10    -0.418403126855E+03   -0.17164E-07   -0.23179E-06  2924   0.201E-02
   1 F= -.41840313E+03 E0= -.41840313E+03  d E =-.711247E-17  mag=    -0.0000
  in kB     -18.84549    -2.23849    -2.26710     0.02267    -0.00966    -0.00055
  largest force 17.2 meV/Å
point 7
DAV:   9    -0.418403269076E+03   -0.25100E-06   -0.43490E-06  3424   0.235E-02
   1 F= -.41840327E+03 E0= -.41840327E+03  d E =-.835526E-17  mag=    -0.0000
  in kB     -18.83352    -2.20783    -2.24825    -0.02012    -0.02367    -0.04338
  largest force 14.4 meV/Å
point 8
DAV:   9    -0.418403319213E+03   -0.45851E-06   -0.15526E-06  2680   0.232E-02
   1 F= -.41840332E+03 E0= -.41840332E+03  d E =-.314936E-16  mag=    -0.0000
  in kB     -18.73195    -2.10972    -2.18785    -0.03422    -0.02296    -0.05916
  largest force 10.0 meV/Å
point 9
DAV:   9    -0.418403381528E+03   -0.55277E-06   -0.13216E-06  2344   0.232E-02
   1 F= -.41840338E+03 E0= -.41840338E+03  d E =-.267504E-16  mag=    -0.0000
  in kB     -18.96618    -2.34868    -2.37077    -0.01292     0.03140    -0.03132
  largest force 6.9 meV/Å
```

The last point's cell, positions and forces are:

```
  volume of cell :      599.84
      direct lattice vectors                 reciprocal lattice vectors
     7.993283029  0.005567454  0.008012167     0.125202841 -0.058326413 -0.057040032
     3.988390450  8.663640785 -0.104510379    -0.000079263  0.115447585 -0.001145621
     3.990127517  0.088750468  8.667575928    -0.000116691  0.001445940  0.115411425

 POSITION                                       TOTAL-FORCE (eV/Angst)
 -----------------------------------------------------------------------------------
      9.95412      4.24603      6.29990        -0.004968     -0.002093     -0.002474
      6.41340      8.53054      1.91143         0.006322     -0.001994     -0.002043
      6.41427      4.24309      6.29747         0.006322     -0.001994     -0.002043
      9.95642      4.95360      2.70271        -0.001179     -0.001452     -0.000078
      6.41716      0.66158      7.08495         0.002556      0.001854      0.002540
      9.95325      8.53348      1.91386        -0.004968     -0.002093     -0.002474
      8.18793      2.09576      4.19818         0.001415      0.003131      0.001647
      8.18232      7.09938      4.80072        -0.000097     -0.001242      0.000222
     12.17719      6.47196      8.47971         0.001415      0.003131      0.001647
      4.19306      2.72318      0.51919        -0.000097     -0.001242      0.000222
      6.41629      4.94903      2.69890         0.002556      0.001854      0.002540
      9.95729      0.66615      7.08875        -0.001179     -0.001452     -0.000078
      8.18423      6.74095      2.30646         0.000096      0.001523      0.000040
      8.18466      4.59750      4.49906         0.001744      0.000609      0.000537
      4.19541      0.22130      0.21752         0.001744      0.000609      0.000537
      8.18510      2.45350      6.69250         0.000096      0.001523      0.000040
      4.19308      2.13461      4.23364        -0.003945      0.000330      0.000175
      8.19082      2.68547      0.48457        -0.001945     -0.000667     -0.000565
      8.18234      6.51081      8.51518        -0.003945      0.000330      0.000175
     12.18008      7.06167      4.76610        -0.001945     -0.000667     -0.000565
 -----------------------------------------------------------------------------------
    total drift:                                0.005757     -0.009107     -0.008820
```

The levels, in eV, are:

```
on the mesh  k = 0.0000 0.0000 0.0000  spin 1  highest filled 0.9329  lowest empty 5.2682
on the mesh  k = 0.0000 0.5000 0.5000  spin 1  highest filled 0.9317  lowest empty 5.2327
```

The gap is 5.2327 − 0.9329 = 4.2998 eV.

Step 4:

```
point 1
DAV:  23    -0.417762261547E+03   -0.69340E-06   -0.72813E-07  2680   0.208E-02
   1 F= -.41776226E+03 E0= -.41776226E+03  d E =-.114780E-11  mag=     0.0000
  in kB     -23.98589    -5.70509    -5.35758     0.50390     0.06213     0.36822
  largest force 1437.0 meV/Å
point 2
DAV:  17    -0.418139722426E+03   -0.88166E-06   -0.15037E-06  2796   0.196E-02
   1 F= -.41813972E+03 E0= -.41813972E+03  d E =-.111643E-42  mag=    -0.0000
  in kB     -20.01217    -0.29500    -0.17133     0.59764     0.18705     0.42949
  largest force 401.5 meV/Å
point 3
DAV:  15    -0.418145887989E+03    0.38921E-06   -0.16684E-06  2868   0.202E-02
   1 F= -.41814589E+03 E0= -.41814589E+03  d E =-.135228E-69  mag=    -0.0000
  in kB     -22.71845    -4.69136    -3.47089    -0.46879     0.78035     0.53806
  largest force 306.0 meV/Å
point 4
DAV:  18    -0.418120410989E+03    0.22742E-06   -0.51438E-07  2248   0.160E-02
   1 F= -.41812041E+03 E0= -.41812041E+03  d E =-.233137E-54  mag=    -0.0000
  in kB     -22.81710    -2.74623    -4.01771    -0.89123     0.40152    -2.59104
  largest force 397.1 meV/Å
point 5
DAV:  16    -0.418191566832E+03   -0.19592E-06   -0.87709E-07  2416   0.165E-02
   1 F= -.41819157E+03 E0= -.41819157E+03  d E =-.120139E-50  mag=    -0.0000
  in kB     -21.04710    -1.81450    -1.24170    -0.63989     0.83731    -0.28208
  largest force 79.0 meV/Å
point 6
DAV:  15    -0.418197347295E+03    0.91474E-06   -0.59266E-07  2380   0.158E-02
   1 F= -.41819735E+03 E0= -.41819735E+03  d E =-.718709E-50  mag=    -0.0000
  in kB     -21.56992    -3.02977    -2.94970     0.01525    -0.36946    -0.21641
  largest force 84.9 meV/Å
point 7
DAV:  14    -0.418193950225E+03   -0.45285E-06   -0.74911E-07  2328   0.135E-02
   1 F= -.41819395E+03 E0= -.41819395E+03  d E =-.193734E-45  mag=     0.0000
  in kB     -23.70008    -2.89282    -3.23020     0.04170     0.11405     0.14573
  largest force 100.7 meV/Å
point 8
DAV:  11    -0.418200359295E+03    0.38109E-06   -0.20371E-06  3036   0.203E-02
   1 F= -.41820036E+03 E0= -.41820036E+03  d E =-.175423E-46  mag=    -0.0000
  in kB     -21.61053    -2.51425    -2.39137     0.09178    -0.08501    -0.01920
  largest force 28.6 meV/Å
point 9
DAV:  14    -0.418200705423E+03   -0.74639E-06   -0.11297E-06  2264   0.210E-02
   1 F= -.41820071E+03 E0= -.41820071E+03  d E =-.264739E-44  mag=    -0.0000
  in kB     -22.12137    -2.20224    -2.02431    -0.10840     0.01451    -0.17375
  largest force 22.3 meV/Å
point 10
DAV:  10    -0.418200450125E+03    0.76080E-06   -0.23785E-06  3048   0.222E-02
   1 F= -.41820045E+03 E0= -.41820045E+03  d E =-.329003E-44  mag=    -0.0000
  in kB     -22.06087    -1.95237    -2.43463     0.00819     0.04544    -0.23287
  largest force 33.3 meV/Å
point 11
DAV:  10    -0.418200991877E+03    0.22847E-08   -0.15704E-06  2768   0.236E-02
   1 F= -.41820099E+03 E0= -.41820099E+03  d E =-.124648E-44  mag=    -0.0000
  in kB     -21.79028    -2.22917    -2.12198    -0.09571    -0.00307    -0.07126
  largest force 10.5 meV/Å
```

The last point's cell, positions and forces are:

```
  volume of cell :      608.61
      direct lattice vectors                 reciprocal lattice vectors
     8.232632263  0.004563630  0.017813578     0.121626027 -0.059078099 -0.057975233
     4.106149338  8.601305186 -0.150652753    -0.000063466  0.116283676 -0.000459459
     4.119478607  0.036249558  8.605299872    -0.000252886  0.002158071  0.116319424

 POSITION                                       TOTAL-FORCE (eV/Angst)
 -----------------------------------------------------------------------------------
     10.22059      4.17922      6.23340        -0.005505     -0.005888      0.006744
      6.65910      8.46866      1.87316        -0.002335      0.002940     -0.004819
      6.66577      4.18613      6.25114        -0.002335      0.002940     -0.004819
     10.20402      4.88627      2.64526         0.001336      0.002798      0.001852
      6.65783      0.61425      7.03852        -0.000652     -0.002587      0.000124
     10.21393      8.46174      1.85542        -0.005505     -0.005888      0.006744
      8.42270      2.03715      4.14527         0.002189      0.002226     -0.001458
      8.44607      7.03618      4.74990         0.001014      0.003644      0.001825
     12.53551      6.35593      8.37259         0.002189      0.002226     -0.001458
      4.33326      2.71740      0.52258         0.001014      0.003644      0.001825
      6.65117      4.89678      2.66054        -0.000652     -0.002587      0.000124
     10.21069      0.60374      7.02323         0.001336      0.002798      0.001852
      8.43190      6.67834      2.25814         0.003794      0.001420     -0.002871
      8.43488      4.53714      4.44839        -0.001595     -0.005154     -0.002022
      4.32207      0.21837      0.22107        -0.001595     -0.005154     -0.002022
      8.43857      2.39581      6.63612         0.003794      0.001420     -0.002871
      4.33835      2.11481      4.21580        -0.001816      0.000784     -0.000087
      8.41631      2.64046      0.45182         0.003568     -0.000184      0.000711
      8.45116      6.43359      8.44313        -0.001816      0.000784     -0.000087
     12.52913      6.95923      4.67914         0.003568     -0.000184      0.000711
 -----------------------------------------------------------------------------------
    total drift:                                0.001739     -0.009353     -0.007029
```

The levels, in eV, are:

```
on the mesh  k = 0.0000 0.5000 0.5000  spin 1  highest filled 0.8672  lowest empty 5.1515
on the mesh  k = 0.0000 0.0000 0.0000  spin 1  highest filled 0.8638  lowest empty 5.1420
```

The gap is 5.1420 − 0.8672 = 4.2748 eV.

Step 5:

```
point 1
DAV:  24    -0.417408845563E+03    0.63805E-06   -0.67015E-07  2640   0.209E-02
   1 F= -.41740885E+03 E0= -.41740885E+03  d E =-.423687E-13  mag=    -0.0000
  in kB     -23.00111    -8.09176    -8.05838     0.91972     0.13689     0.95604
  largest force 1493.8 meV/Å
point 2
DAV:  17    -0.417846187670E+03    0.89685E-06   -0.10432E-06  2736   0.198E-02
   1 F= -.41784619E+03 E0= -.41784619E+03  d E =-.355831E-39  mag=    -0.0000
  in kB     -20.52243    -2.98103    -2.93071     0.83191     0.45667     0.93460
  largest force 306.3 meV/Å
point 3
DAV:  16    -0.417914645375E+03    0.72184E-06   -0.14880E-06  2656   0.232E-02
   1 F= -.41791465E+03 E0= -.41791465E+03  d E =-.320065E-51  mag=    -0.0000
  in kB     -23.44533    -3.82281    -4.40809     2.04953    -0.45359     1.45049
  largest force 246.7 meV/Å
point 4
DAV:  19    -0.417920556473E+03   -0.14325E-06   -0.47297E-07  2264   0.932E-03
   1 F= -.41792056E+03 E0= -.41792056E+03  d E =-.511365E-53  mag=     0.0000
  in kB     -26.08272    -2.37714    -2.05035    -1.45708     0.29773    -0.58412
  largest force 374.7 meV/Å
point 5
DAV:  15    -0.417942382682E+03   -0.13397E-06   -0.30753E-06  3088   0.213E-02
   1 F= -.41794238E+03 E0= -.41794238E+03  d E =-.128028E-42  mag=     0.0000
  in kB     -20.47195     0.73893     0.21355    -0.19549    -0.80914    -1.64170
  largest force 269.8 meV/Å
point 6
DAV:  17    -0.417822931210E+03    0.86902E-06   -0.83341E-07  2572   0.137E-02
   1 F= -.41782293E+03 E0= -.41782293E+03  d E =-.565183E-14  mag=    -0.0000
  in kB     -19.38085    -2.74643     1.04049    -0.81092    -0.03155     5.14983
  largest force 839.8 meV/Å
point 7
DAV:  17    -0.417966196629E+03    0.29326E-06   -0.89371E-07  2508   0.213E-02
   1 F= -.41796620E+03 E0= -.41796620E+03  d E =-.162457E-48  mag=     0.0000
  in kB     -23.53933    -1.95984    -2.56742    -0.09303    -0.09828    -0.89888
  largest force 82.7 meV/Å
point 8
DAV:  17    -0.417962383236E+03    0.94948E-06   -0.61355E-07  2264   0.204E-02
   1 F= -.41796238E+03 E0= -.41796238E+03  d E =-.870548E-43  mag=     0.0000
  in kB     -22.70195    -3.26392    -2.72406    -0.23896    -0.40652    -0.05584
  largest force 116.2 meV/Å
point 9
DAV:  18    -0.417970387639E+03   -0.75633E-06   -0.37772E-07  2248   0.109E-02
   1 F= -.41797039E+03 E0= -.41797039E+03  d E =-.123848E-42  mag=    -0.0000
  in kB     -22.85525    -1.60193    -1.80664    -0.20294     0.15109    -0.45241
  largest force 20.0 meV/Å
point 10
DAV:  12    -0.417970865972E+03    0.60834E-07   -0.51544E-06  3060   0.223E-02
   1 F= -.41797087E+03 E0= -.41797087E+03  d E =-.725552E-45  mag=     0.0000
  in kB     -23.20861    -2.58340    -2.56948    -0.20857    -0.05280    -0.03871
  largest force 16.5 meV/Å
```

The last point's cell, positions and forces are:

```
  volume of cell :      618.10
      direct lattice vectors                 reciprocal lattice vectors
     8.476003641  0.009080389  0.021482557     0.118193510 -0.059984264 -0.058835483
     4.230554719  8.543878960 -0.212018004    -0.000126529  0.117115904  0.000418931
     4.243529952 -0.026003796  8.551260072    -0.000300064  0.003054438  0.117100024

 POSITION                                       TOTAL-FORCE (eV/Angst)
 -----------------------------------------------------------------------------------
     10.51503      4.06515      6.12783        -0.008297      0.000604     -0.011156
      6.94786      8.44988      1.84958         0.007981     -0.003640     -0.001911
      6.95435      4.16494      6.23122         0.007981     -0.003640     -0.001911
     10.41576      4.78872      2.54332         0.009723     -0.011018      0.007581
      6.86784      0.60122      7.03605         0.000206      0.009474     -0.002337
     10.50854      8.35009      1.74619        -0.008297      0.000604     -0.011156
      8.57577      1.97448      4.08587         0.000588      0.007734      0.006867
      8.80292      6.97962      4.69103        -0.004839     -0.015314     -0.001524
     12.81281      6.23342      8.25549         0.000588      0.007734      0.006867
      4.56587      2.72069      0.52141        -0.004839     -0.015314     -0.001524
      6.86135      4.88616      2.65441         0.000206      0.009474     -0.002337
     10.42225      0.50378      6.92496         0.009723     -0.011018      0.007581
      8.68606      6.61876      2.19846        -0.009500      0.008596     -0.003313
      8.68646      4.47518      4.38907         0.003289      0.005295      0.006223
      4.44942      0.21624      0.21945         0.003289      0.005295      0.006223
      8.69255      2.33382      6.58010        -0.009500      0.008596     -0.003313
      4.58783      2.09159      4.19589         0.000351      0.000826      0.001589
      8.54336      2.60318      0.41090         0.000497     -0.002557     -0.002017
      8.82488      6.35053      8.36552         0.000351      0.000826      0.001589
     12.78040      6.86212      4.58052         0.000497     -0.002557     -0.002017
 -----------------------------------------------------------------------------------
    total drift:                                0.010007      0.004909      0.001872
```

The levels, in eV, are:

```
on the mesh  k = 0.0000 0.5000 0.5000  spin 1  highest filled 0.7790  lowest empty 5.0685
on the mesh  k = 0.0000 0.0000 0.0000  spin 2  highest filled 0.7626  lowest empty 5.0040
```

The gap is 5.0040 − 0.7790 = 4.2250 eV.

Step 6:

```
point 1
DAV:  24    -0.417659262940E+03    0.52347E-06   -0.88421E-07  2672   0.126E-02
   1 F= -.41765926E+03 E0= -.41765926E+03  d E =-.441728E-11  mag=    -0.0000
  in kB     -34.61045    -7.72064    -7.66661    -0.25730    -0.77749    -0.10158
  largest force 257.6 meV/Å
point 2
DAV:  18    -0.417636397600E+03   -0.83732E-07   -0.52182E-07  2552   0.166E-02
   1 F= -.41763640E+03 E0= -.41763640E+03  d E =-.180461E-29  mag=    -0.0000
  in kB     -12.57705     3.75393     3.71565     0.36756    -0.27361     0.34988
  largest force 440.0 meV/Å
point 3
DAV:  16    -0.417711233384E+03    0.28597E-06   -0.11238E-06  2552   0.207E-02
   1 F= -.41771123E+03 E0= -.41771123E+03  d E =-.690978E-35  mag=     0.0000
  in kB     -27.75610    -2.72565    -2.74507    -0.19413    -0.53869    -0.14501
  largest force 94.0 meV/Å
point 4
DAV:  16    -0.417711775691E+03   -0.65175E-06   -0.65376E-07  2320   0.193E-02
   1 F= -.41771178E+03 E0= -.41771178E+03  d E =-.108276E-26  mag=    -0.0000
  in kB     -24.08329    -2.23035    -2.27989     0.11202    -0.05203     0.11180
  largest force 169.2 meV/Å
point 5
DAV:  14    -0.417718612859E+03    0.52260E-06   -0.11415E-06  2384   0.244E-02
   1 F= -.41771861E+03 E0= -.41771861E+03  d E =-.350547E-23  mag=     0.0000
  in kB     -26.01135    -2.70489    -2.72461    -0.06732    -0.62942    -0.06349
  largest force 34.7 meV/Å
point 6
DAV:  12    -0.417721932546E+03   -0.50476E-06   -0.17397E-06  2656   0.212E-02
   1 F= -.41772193E+03 E0= -.41772193E+03  d E =-.149677E-18  mag=     0.0000
  in kB     -25.14835    -2.20971    -2.26348    -0.03826    -0.22779    -0.04103
  largest force 23.1 meV/Å
point 7
DAV:  13    -0.417724155017E+03    0.89472E-06   -0.17672E-06  2596   0.206E-02
   1 F= -.41772416E+03 E0= -.41772416E+03  d E =-.287506E-16  mag=    -0.0000
  in kB     -24.26446    -2.00893    -2.07982     0.05173     0.23637     0.05865
  largest force 53.1 meV/Å
point 8
DAV:  16    -0.417726906938E+03   -0.73379E-06   -0.47665E-07  2296   0.141E-02
   1 F= -.41772691E+03 E0= -.41772691E+03  d E =-.227709E-17  mag=    -0.0000
  in kB     -22.99285    -2.21835    -2.23834     0.15524     0.24827     0.11238
  largest force 56.4 meV/Å
point 9
DAV:  15    -0.417729578817E+03   -0.86620E-08   -0.83840E-07  2344   0.185E-02
   1 F= -.41772958E+03 E0= -.41772958E+03  d E =-.449597E-26  mag=    -0.0000
  in kB     -20.86843    -2.49851    -2.60892    -0.00470    -0.30352    -0.07025
  largest force 96.7 meV/Å
point 10
DAV:  12    -0.417734703179E+03   -0.14181E-06   -0.97358E-07  2548   0.202E-02
   1 F= -.41773470E+03 E0= -.41773470E+03  d E =-.480222E-23  mag=     0.0000
  in kB     -21.85979    -2.23094    -2.32154    -0.16169    -0.06708    -0.17311
  largest force 51.5 meV/Å
point 11
DAV:  12    -0.417734223067E+03   -0.42620E-06   -0.15182E-06  2640   0.196E-02
   1 F= -.41773422E+03 E0= -.41773422E+03  d E =-.310680E-23  mag=    -0.0000
  in kB     -22.37401    -2.04273    -2.22204     0.15518     0.48816     0.13914
  largest force 56.0 meV/Å
point 12
DAV:  10    -0.417735629413E+03   -0.50495E-06   -0.14807E-06  2704   0.213E-02
   1 F= -.41773563E+03 E0= -.41773563E+03  d E =-.359105E-20  mag=    -0.0000
  in kB     -22.05200    -2.15095    -2.26328    -0.13263     0.02037    -0.07990
  largest force 6.6 meV/Å
point 13
DAV:  10    -0.417735742371E+03   -0.28683E-06   -0.11627E-06  2368   0.245E-02
   1 F= -.41773574E+03 E0= -.41773574E+03  d E =-.525932E-18  mag=    -0.0000
  in kB     -21.94757    -2.00206    -2.11198    -0.05779     0.10196    -0.03945
  largest force 9.6 meV/Å
```

The last point's cell, positions and forces are:

```
  volume of cell :      623.84
      direct lattice vectors                 reciprocal lattice vectors
     8.730307674  0.002713208  0.066743296     0.115028001 -0.061214401 -0.060886359
     4.350445857  8.467808079 -0.294461740    -0.000051476  0.118187835  0.001928818
     4.415505017 -0.136454719  8.479070240    -0.000907235  0.004586287  0.118483712

 POSITION                                       TOTAL-FORCE (eV/Angst)
 -----------------------------------------------------------------------------------
     10.85287      3.88770      5.99100         0.005648     -0.002315      0.003417
      7.27848      8.40983      1.84618        -0.002022      0.002948      0.000302
      7.31101      4.10770      6.23295        -0.002022      0.002948      0.000302
     10.62180      4.64267      2.42852        -0.002216      0.006853     -0.000719
      7.11177      0.56088      7.05457         0.000768     -0.004315      0.003060
     10.82034      8.18984      1.60423         0.005648     -0.002315      0.003417
      8.74070      1.87474      4.02942        -0.000148     -0.002706     -0.003976
      9.19238      6.87592      4.63157        -0.000835      0.001107      0.001046
     13.12368      6.04042      8.12173        -0.000148     -0.002706     -0.003976
      4.80941      2.71024      0.53927        -0.000835      0.001107      0.001046
      7.07924      4.86301      2.66780         0.000768     -0.004315      0.003060
     10.65433      0.34054      6.81528        -0.002216      0.006853     -0.000719
      8.94810      6.52704      2.13705         0.008225     -0.003939      0.002883
      8.96725      4.37518      4.33104        -0.000112      0.003923     -0.005605
      4.58428      0.20951      0.23874        -0.000112      0.003923     -0.005605
      8.98063      2.22491      6.52382         0.008225     -0.003939      0.002883
      4.93232      2.04150      4.18958        -0.004263      0.001220      0.002928
      8.62806      2.54310      0.37830        -0.005045     -0.002774     -0.003337
      4.89979      6.34363     -0.19719        -0.004263      0.001220      0.002928
     13.01104      6.70878      4.47060        -0.005045     -0.002774     -0.003337
 -----------------------------------------------------------------------------------
    total drift:                               -0.003084      0.007034      0.000506
```

The levels, in eV, are:

```
on the mesh  k = 0.0000 0.5000 0.5000  spin 2  highest filled 0.7224  lowest empty 5.0333
on the mesh  k = 0.0000 0.0000 0.0000  spin 1  highest filled 0.7008  lowest empty 4.9183
```

The gap is 4.9183 − 0.7224 = 4.1959 eV.

The table follows the longest of each kind of bond that the unstrained crystal has, which are the contacts within 1.2 times an atom's nearest distance and under 1 Å longer than the sum of the covalent radii, or else under 1.1 times that sum, counting only a cation's distances to anions. Together, the steps are:

| strain (%) | stress (GPa) | energy (meV/atom) | volume (Å³/atom) | space group | gap on the mesh (eV) | cell's moment (μB) | largest atom's moment (μB) | longest Fr–Cl (Å) | longest Mn–Cl (Å) |
| --- | --- | --- | --- | --- | --- | --- | --- | --- | --- |
| 0.00 | -0.003 | 0.00 | 28.604 | P63/mmc | 4.367 | 0.00 | 4.48 | 3.798 | 2.536 |
| 3.00 | 0.738 | 2.05 | 29.074 | Cmcm | 4.342 | 0.00 | 4.48 | 3.827 | 2.541 |
| 6.09 | 1.257 | 7.54 | 29.525 | Cmcm | 4.316 | 0.00 | 4.47 | 3.885 | 2.545 |
| 9.27 | 1.666 | 15.62 | 29.992 | Cmcm | 4.300 | 0.00 | 4.47 | 3.999 | 2.549 |
| 12.54 | 1.952 | 25.73 | 30.430 | P-1 | 4.275 | 0.00 | 4.47 | 4.151 | 2.553 |
| 15.87 | 2.097 | 37.24 | 30.905 | P1 | 4.225 | 0.00 | 4.47 | 4.502 | 2.557 |
| 19.35 | 1.973 | 49.00 | 31.192 | P1 | 4.196 | 0.00 | 4.48 | 4.930 | 2.563 |

In the relaxed steps the other five stresses stay within 0.033 GPa of the unstrained cell's. The first step's rise in stress over its strain is 24.7 GPa, where the elastic tensor, calculated separately, gives 29.8 for a very small one. The work of a step is the mean of stress times volume at its two ends, times its logarithmic strain, summed over the components. Up to step 5 that comes to 36.8 meV per atom, against a rise in energy of 37.2.

The highest stress is 2.10 GPa, at step 5, so the peak lies at a strain between 12.5 and 19.3%. If the curve bends downwards, no step rises by more than the one before it, so the peak is at most 2 × 2.097 − 1.952 = 2.24 GPa. The strength is then 2.10 to 2.24 GPa. At step 6 the bond that has stretched most in proportion, which need not be the longest, is Fr–Cl, from 3.66 Å at rest to 4.93.

### The shear on (0 −1 −1) along [1 0 0]

In Cartesian axes the plane's normal is (0.00, 0.00, -1.00), and the side that it faces slides along (1.00, 0.00, 0.00). Each step adds a strain of 4% to the last cell. Step 6, where the stress falls, started without a guess.

Step 1:

```
point 1
DAV:  24    -0.418399190527E+03   -0.44645E-06   -0.46198E-07  2628   0.129E-02
   1 F= -.41839919E+03 E0= -.41839919E+03  d E =-.290751E-46  mag=    -0.0000
  in kB      -4.54679    -4.71386    -4.65784     0.76444    -0.30005     4.11304
  largest force 1225.1 meV/Å
point 2
DAV:  16    -0.418633903667E+03   -0.58246E-06   -0.60248E-06  3436   0.196E-02
   1 F= -.41863390E+03 E0= -.41863390E+03  d E =-.837303E-24  mag=    -0.0000
  in kB       0.29864     0.26184     0.22842     0.58446    -0.07954     4.06808
  largest force 359.0 meV/Å
point 3
DAV:  17    -0.418666388518E+03   -0.41944E-06   -0.78312E-06  4432   0.245E-02
   1 F= -.41866639E+03 E0= -.41866639E+03  d E =-.538970E-56  mag=    -0.0000
  in kB      -3.83735    -5.09553    -4.47019    -0.59727     0.97707     2.49395
  largest force 219.7 meV/Å
point 4
DAV:  15    -0.418674405606E+03   -0.53878E-07   -0.64002E-07  2396   0.175E-02
   1 F= -.41867441E+03 E0= -.41867441E+03  d E =-.379554E-30  mag=    -0.0000
  in kB      -3.15395    -1.98251    -2.87917     0.03263     0.04353     3.81197
  largest force 213.5 meV/Å
point 5
DAV:  17    -0.418670798021E+03    0.94280E-06   -0.76892E-07  2296   0.148E-02
   1 F= -.41867080E+03 E0= -.41867080E+03  d E =-.919624E-23  mag=     0.0000
  in kB      -0.24944    -0.44529     0.08979     0.15504    -1.36042     2.84763
  largest force 268.4 meV/Å
point 6
DAV:  14    -0.418689224613E+03   -0.65468E-06   -0.69024E-07  2408   0.173E-02
   1 F= -.41868922E+03 E0= -.41868922E+03  d E =-.335120E-35  mag=    -0.0000
  in kB      -3.24110    -2.65261    -3.25865    -0.11837     0.08435     3.67011
  largest force 96.2 meV/Å
point 7
DAV:  10    -0.418690962797E+03   -0.30475E-07   -0.81670E-06  4280   0.291E-02
   1 F= -.41869096E+03 E0= -.41869096E+03  d E =-.543981E-34  mag=     0.0000
  in kB      -1.55884    -2.08639    -1.59330     0.20770    -0.14056     2.91590
  largest force 67.2 meV/Å
point 8
DAV:  12    -0.418691830601E+03   -0.40976E-06   -0.11030E-06  2392   0.226E-02
   1 F= -.41869183E+03 E0= -.41869183E+03  d E =-.124173E-33  mag=    -0.0000
  in kB      -2.41596    -2.33824    -2.49444    -0.20179     0.10836     3.30713
  largest force 32.1 meV/Å
point 9
DAV:  10    -0.418691727131E+03    0.67461E-06   -0.12318E-06  2500   0.270E-02
   1 F= -.41869173E+03 E0= -.41869173E+03  d E =-.100537E-37  mag=    -0.0000
  in kB      -2.57864    -2.69794    -2.80783     0.10322     0.00752     3.42455
  largest force 28.0 meV/Å
point 10
DAV:  11    -0.418692273100E+03   -0.95978E-06   -0.82880E-07  2440   0.156E-02
   1 F= -.41869227E+03 E0= -.41869227E+03  d E =-.847561E-35  mag=    -0.0000
  in kB      -2.41058    -2.38796    -2.46826    -0.09558     0.09108     3.31063
  largest force 15.2 meV/Å
```

The last point's cell, positions and forces are:

```
  volume of cell :      572.91
      direct lattice vectors                 reciprocal lattice vectors
     7.313160873  0.038285123  0.007635274     0.137089350 -0.056896254 -0.049532404
     3.688125746  8.867676567  0.021504742    -0.000588792  0.113020688 -0.002760627
     3.297240076  0.233527564  8.857427168    -0.000116744 -0.000225355  0.112949002

 POSITION                                       TOTAL-FORCE (eV/Angst)
 -----------------------------------------------------------------------------------
      8.99695      4.42273      6.51716         0.000705     -0.000271     -0.000252
      5.71184      8.76716      2.00633        -0.002024     -0.004007      0.002302
      5.51640      4.45008      6.42429        -0.002024     -0.004007      0.002302
      9.13119      5.14636      2.90536         0.002988     -0.005410      0.001783
      5.45367      0.85298      7.23226         0.009797      0.010703     -0.004605
      9.19239      8.73980      2.09920         0.000705     -0.000271     -0.000252
      7.30985      2.27931      4.36414        -0.001296      0.000709      0.001426
      7.33828      7.31377      4.96636         0.000436      0.009731      0.000029
     10.80253      6.82991      8.80360        -0.001296      0.000709      0.001426
      3.84560      2.76316      0.52690         0.000436      0.009731      0.000029
      5.64911      5.17006      2.81430         0.009797      0.010703     -0.004605
      8.93575      0.82928      7.32332         0.002988     -0.005410      0.001783
      7.42296      6.95637      2.45626        -0.008341     -0.006262      0.001068
      7.32299      4.79821      4.66539        -0.000759     -0.007413     -0.001240
      3.83031      0.24761      0.22592        -0.000759     -0.007413     -0.001240
      7.22752      2.63929      6.87422        -0.008341     -0.006262      0.001068
      3.65661      2.18584      4.28135        -0.000713      0.001188      0.000598
      7.49985      2.85797      0.60953        -0.000793      0.001032     -0.001108
      7.14929      6.73645      8.72081        -0.000713      0.001188      0.000598
     10.99254      7.40857      5.04899        -0.000793      0.001032     -0.001108
 -----------------------------------------------------------------------------------
    total drift:                               -0.004870     -0.004198      0.011929
```

The levels, in eV, are:

```
on the mesh  k = 0.3333 0.0000 0.0000  spin 2  highest filled 1.1862  lowest empty 5.6871
on the mesh  k = 0.0000 0.5000 0.5000  spin 2  highest filled 1.1853  lowest empty 5.5335
```

The gap is 5.5335 − 1.1862 = 4.3473 eV.

Step 2:

```
point 1
DAV:  24    -0.418293371846E+03   -0.82397E-07   -0.83116E-07  2640   0.125E-02
   1 F= -.41829337E+03 E0= -.41829337E+03  d E =-.120383E-40  mag=    -0.0000
  in kB      -4.79412    -4.97252    -5.02770     0.70479     0.12814     7.47681
  largest force 1265.9 meV/Å
point 2
DAV:  17    -0.418564022115E+03   -0.91720E-06   -0.22796E-06  3012   0.182E-02
   1 F= -.41856402E+03 E0= -.41856402E+03  d E =-.188757E-30  mag=     0.0000
  in kB       0.31582     0.35627     0.19271     0.50425     0.28973     7.78305
  largest force 359.5 meV/Å
point 3
DAV:  14    -0.418515580095E+03    0.64937E-06   -0.75016E-06  4652   0.256E-02
   1 F= -.41851558E+03 E0= -.41851558E+03  d E =-.194971E-25  mag=    -0.0000
  in kB      -0.31585    -4.62654    -1.54955    -0.11597    -0.28091     3.10504
  largest force 551.1 meV/Å
point 4
DAV:  18    -0.418613880370E+03   -0.28275E-06   -0.63628E-07  2296   0.162E-02
   1 F= -.41861388E+03 E0= -.41861388E+03  d E =-.124229E-35  mag=    -0.0000
  in kB      -3.83273    -3.19678    -3.51409     0.64087     0.06738     7.35029
  largest force 104.8 meV/Å
point 5
DAV:  14    -0.418620432845E+03   -0.11497E-06   -0.96265E-07  2460   0.167E-02
   1 F= -.41862043E+03 E0= -.41862043E+03  d E =-.544186E-28  mag=    -0.0000
  in kB      -1.65763    -1.44324    -1.52867    -0.22101    -0.39570     6.38032
  largest force 76.9 meV/Å
point 6
DAV:  13    -0.418620614344E+03    0.33206E-06   -0.76723E-07  2456   0.187E-02
   1 F= -.41862061E+03 E0= -.41862061E+03  d E =-.163629E-34  mag=     0.0000
  in kB      -1.92730    -2.49437    -2.47637    -0.24248     0.42925     6.30142
  largest force 74.6 meV/Å
point 7
DAV:  13    -0.418621641099E+03    0.31110E-06   -0.25313E-06  2600   0.221E-02
   1 F= -.41862164E+03 E0= -.41862164E+03  d E =-.256343E-33  mag=    -0.0000
  in kB      -2.84879    -2.86857    -2.72791     0.03475     0.23148     6.21715
  largest force 55.4 meV/Å
point 8
DAV:  13    -0.418621577345E+03    0.44258E-06   -0.87741E-07  2324   0.139E-02
   1 F= -.41862158E+03 E0= -.41862158E+03  d E =-.247176E-30  mag=    -0.0000
  in kB      -2.30430    -2.31498    -2.62275     0.40539    -0.31761     6.49065
  largest force 57.9 meV/Å
point 9
DAV:  10    -0.418622720984E+03   -0.84358E-06   -0.15699E-06  2732   0.210E-02
   1 F= -.41862272E+03 E0= -.41862272E+03  d E =-.617913E-32  mag=    -0.0000
  in kB      -2.31670    -2.52566    -2.39397     0.11098     0.14690     6.35686
  largest force 21.4 meV/Å
point 10
DAV:   9    -0.418623043788E+03   -0.56181E-07   -0.77824E-06  3696   0.252E-02
   1 F= -.41862304E+03 E0= -.41862304E+03  d E =-.130506E-31  mag=    -0.0000
  in kB      -2.30971    -2.42787    -2.53407     0.12160     0.02458     6.43735
  largest force 12.1 meV/Å
```

The last point's cell, positions and forces are:

```
  volume of cell :      575.53
      direct lattice vectors                 reciprocal lattice vectors
     7.306476044  0.060497234  0.007706925     0.137384423 -0.057162147 -0.043836215
     3.711612662  8.896483399  0.031382036    -0.000930946  0.112802567 -0.002895051
     2.941131157  0.252394073  8.888500472    -0.000115835 -0.000348701  0.112553146

 POSITION                                       TOTAL-FORCE (eV/Angst)
 -----------------------------------------------------------------------------------
      8.74961      4.44012      6.58060        -0.003040     -0.002858      0.000774
      5.66153      8.81704      1.96863         0.002902     -0.004991     -0.001675
      5.27629      4.49499      6.39718         0.002902     -0.004991     -0.001675
      9.01502      5.17217      2.97636        -0.000731      0.000326      0.004056
      5.15837      0.90536      7.22074        -0.005011     -0.002867     -0.000565
      9.13485      8.76217      2.15204        -0.003040     -0.002858      0.000774
      7.11756      2.31114      4.38935        -0.002305      0.004100      0.000430
      7.17445      7.35511      4.98551         0.002084      0.001001     -0.011856
     10.44394      6.88558      8.84929        -0.002305      0.004100      0.000430
      3.84808      2.78067      0.52557         0.002084      0.001001     -0.011856
      5.54361      5.22741      2.79218        -0.005011     -0.002867     -0.000565
      8.62978      0.85012      7.40492        -0.000731      0.000326      0.004056
      7.33899      6.99376      2.47079         0.001777      0.007202      0.009532
      7.14491      4.83502      4.68752         0.003526     -0.002482      0.001084
      3.81854      0.26058      0.22758         0.003526     -0.002482      0.001084
      6.95375      2.67171      6.89935         0.001777      0.007202      0.009532
      3.47098      2.19586      4.28108         0.000868      0.000166     -0.000640
      7.49429      2.89511      0.63313        -0.000071      0.000402     -0.001140
      6.79735      6.77030      8.74102         0.000868      0.000166     -0.000640
     10.82066      7.46955      5.09307        -0.000071      0.000402     -0.001140
 -----------------------------------------------------------------------------------
    total drift:                                0.000337      0.016628      0.012737
```

The levels, in eV, are:

```
on the mesh  k = 0.0000 0.5000 0.5000  spin 2  highest filled 1.1852  lowest empty 5.5160
```

The gap is 5.5160 − 1.1852 = 4.3308 eV.

Step 3:

```
point 1
DAV:  20    -0.418481519412E+03   -0.84630E-06   -0.20940E-06  2984   0.261E-02
   1 F= -.41848152E+03 E0= -.41848152E+03  d E =-.483184E-61  mag=     0.0000
  in kB      -1.86378    -1.38181    -0.52610     0.66117     0.09522    13.24205
  largest force 138.6 meV/Å
point 2
DAV:  15    -0.418502290131E+03    0.89725E-06   -0.91480E-07  2464   0.164E-02
   1 F= -.41850229E+03 E0= -.41850229E+03  d E =-.164671E-36  mag=     0.0000
  in kB      -0.84078    -1.28522    -1.17075    -0.62040    -0.52804     7.72244
  largest force 140.9 meV/Å
point 3
DAV:  16    -0.418485987568E+03   -0.82490E-06   -0.66352E-07  2328   0.162E-02
   1 F= -.41848599E+03 E0= -.41848599E+03  d E =-.382008E-32  mag=     0.0000
  in kB      -3.24581    -3.67078    -4.07966    -0.42675     0.48693     8.40287
  largest force 334.0 meV/Å
point 4
DAV:  17    -0.418509307713E+03    0.68867E-07   -0.47226E-07  2304   0.128E-02
   1 F= -.41850931E+03 E0= -.41850931E+03  d E =-.126711E-28  mag=     0.0000
  in kB      -2.76081    -2.91767    -2.84127     0.16362    -0.39783     8.45406
  largest force 57.8 meV/Å
point 5
DAV:  11    -0.418510975738E+03    0.89667E-06   -0.59523E-06  4156   0.177E-02
   1 F= -.41851098E+03 E0= -.41851098E+03  d E =-.140095E-21  mag=    -0.0000
  in kB      -2.23241    -1.94636    -2.00678     0.19384    -0.02517     9.19914
  largest force 48.9 meV/Å
point 6
DAV:  12    -0.418510509691E+03    0.84974E-06   -0.17571E-06  2576   0.221E-02
   1 F= -.41851051E+03 E0= -.41851051E+03  d E =-.426799E-23  mag=    -0.0000
  in kB      -1.99355    -2.25254    -2.34902    -0.33452     0.40176     9.06593
  largest force 42.7 meV/Å
point 7
DAV:  11    -0.418511641716E+03   -0.88358E-06   -0.22447E-06  2724   0.195E-02
   1 F= -.41851164E+03 E0= -.41851164E+03  d E =-.106944E-23  mag=    -0.0000
  in kB      -2.56881    -2.46063    -2.54102     0.01562     0.02060     8.97580
  largest force 9.0 meV/Å
```

The last point's cell, positions and forces are:

```
  volume of cell :      579.75
      direct lattice vectors                 reciprocal lattice vectors
     7.299580796  0.080060406  0.007846177     0.137663853 -0.057335314 -0.037996516
     3.731225570  8.926003851  0.049469147    -0.001231212  0.112564266 -0.003136118
     2.583869958  0.277417795  8.942916082    -0.000113970 -0.000572363  0.111871034

 POSITION                                       TOTAL-FORCE (eV/Angst)
 -----------------------------------------------------------------------------------
      8.49813      4.46342      6.66382        -0.007488     -0.001913     -0.004545
      5.61039      8.86321      1.93360         0.006254     -0.004700     -0.002762
      5.03671      4.53892      6.38032         0.006254     -0.004700     -0.002762
      8.89152      5.20399      3.07034         0.000219      0.003135     -0.000035
      4.85965      0.95531      7.23264         0.005514      0.001405      0.003962
      9.07181      8.78771      2.21709        -0.007488     -0.001913     -0.004545
      6.92906      2.34386      4.43697        -0.001288      0.001479      0.002482
      7.00139      7.40126      5.01311         0.001873     -0.005982     -0.005090
     10.08661      6.94557      8.93316        -0.001288      0.001479      0.002482
      3.84384      2.79955      0.51692         0.001873     -0.005982     -0.005090
      5.43333      5.27960      2.78592         0.005514      0.001405      0.003962
      8.31785      0.87970      7.51706         0.000219      0.003135     -0.000035
      7.25244      7.03401      2.50108        -0.002085      0.000381      0.005106
      6.96524      4.87262      4.72585        -0.001301      0.006683      0.001235
      3.80770      0.27091      0.22966        -0.001301      0.006683      0.001235
      6.67876      2.70972      6.94780        -0.002085      0.000381      0.005106
      3.29457      2.20448      4.27818         0.000404     -0.001094      0.002143
      7.47922      2.93654      0.67411        -0.002104      0.000606     -0.002496
      6.45212      6.80619      8.77438         0.000404     -0.001094      0.002143
     10.63676      7.53825      5.17030        -0.002104      0.000606     -0.002496
 -----------------------------------------------------------------------------------
    total drift:                               -0.001913      0.019165      0.020804
```

The levels, in eV, are:

```
on the mesh  k = 0.0000 0.5000 0.5000  spin 2  highest filled 1.1589  lowest empty 5.4856
```

The gap is 5.4856 − 1.1589 = 4.3267 eV.

Step 4:

```
point 1
DAV:  23    -0.418333808963E+03    0.43990E-06   -0.47015E-07  2672   0.155E-02
   1 F= -.41833381E+03 E0= -.41833381E+03  d E =-.342066E-18  mag=    -0.0000
  in kB      -1.98070    -1.09009     0.12190     0.45640     0.15740    15.62623
  largest force 131.1 meV/Å
point 2
DAV:  17    -0.418351811471E+03    0.50619E-06   -0.17002E-06  2492   0.182E-02
   1 F= -.41835181E+03 E0= -.41835181E+03  d E =-.641334E-21  mag=    -0.0000
  in kB      -0.66347    -0.61060    -0.67420    -0.49555    -0.82323     9.32793
  largest force 151.5 meV/Å
point 3
DAV:  13    -0.418340287532E+03    0.54551E-06   -0.44073E-06  3148   0.322E-02
   1 F= -.41834029E+03 E0= -.41834029E+03  d E =-.732826E-28  mag=     0.0000
  in kB      -3.59161    -4.12392    -4.77003    -0.39660     0.69134    10.06359
  largest force 320.4 meV/Å
point 4
DAV:  13    -0.418361931139E+03   -0.45605E-06   -0.38083E-06  3212   0.231E-02
   1 F= -.41836193E+03 E0= -.41836193E+03  d E =-.143092E-20  mag=    -0.0000
  in kB      -2.97922    -2.80711    -2.85625     0.42442    -0.58168    10.18710
  largest force 88.5 meV/Å
point 5
DAV:  16    -0.418363560417E+03    0.13244E-06   -0.96941E-07  2288   0.192E-02
   1 F= -.41836356E+03 E0= -.41836356E+03  d E =-.243823E-15  mag=     0.0000
  in kB      -2.64650    -2.32313    -2.16559     0.57868    -0.16541    11.27108
  largest force 109.2 meV/Å
point 6
DAV:  14    -0.418362566054E+03   -0.38853E-06   -0.10131E-06  2296   0.194E-02
   1 F= -.41836257E+03 E0= -.41836257E+03  d E =-.208690E-17  mag=    -0.0000
  in kB      -1.60938    -2.10025    -2.22783    -0.70970     0.81802    11.06205
  largest force 68.3 meV/Å
point 7
DAV:  13    -0.418366585389E+03    0.65898E-06   -0.36267E-06  3036   0.182E-02
   1 F= -.41836659E+03 E0= -.41836659E+03  d E =-.344029E-17  mag=    -0.0000
  in kB      -2.65375    -2.50325    -2.47763     0.03296    -0.01439    10.79913
  largest force 19.2 meV/Å
point 8
DAV:  12    -0.418366216757E+03    0.34807E-06   -0.11712E-06  2336   0.195E-02
   1 F= -.41836622E+03 E0= -.41836622E+03  d E =-.933118E-17  mag=    -0.0000
  in kB      -2.29594    -2.36144    -2.42064    -0.08571     0.09113    10.89893
  largest force 27.6 meV/Å
point 9
DAV:  11    -0.418366794965E+03   -0.32058E-07   -0.15234E-06  2448   0.191E-02
   1 F= -.41836679E+03 E0= -.41836679E+03  d E =-.161266E-16  mag=    -0.0000
  in kB      -2.28942    -2.32445    -2.34380     0.07846     0.00643    10.89969
  largest force 6.4 meV/Å
```

The last point's cell, positions and forces are:

```
  volume of cell :      584.73
      direct lattice vectors                 reciprocal lattice vectors
     7.278656905  0.082862587  0.008130371     0.138073758 -0.057100031 -0.031986037
     3.722463742  8.953220944  0.085830208    -0.001273932  0.112255852 -0.003603390
     2.219860054  0.314750334  9.020566391    -0.000112327 -0.001016643  0.110920899

 POSITION                                       TOTAL-FORCE (eV/Angst)
 -----------------------------------------------------------------------------------
      8.21352      4.49383      6.77344         0.004027      0.003411      0.002283
      5.52666      8.89570      1.91116         0.002747      0.000107     -0.004189
      4.77536      4.57646      6.37853         0.002747      0.000107     -0.004189
      8.74098      5.23759      3.19236         0.005661     -0.000265     -0.001774
      4.55360      1.00007      7.26388        -0.001595     -0.001847      0.000083
      8.96482      8.81307      2.30608         0.004027      0.003411      0.002283
      6.72887      2.37173      4.51078        -0.000310     -0.001335     -0.001986
      6.78938      7.44320      5.05886        -0.000620     -0.000613      0.000481
      9.70003      7.00571      9.06398        -0.000310     -0.001335     -0.001986
      3.81822      2.80922      0.50566        -0.000620     -0.000613      0.000481
      5.30490      5.31931      2.79651        -0.001595     -0.001847      0.000083
      7.98968      0.91835      7.65973         0.005661     -0.000265     -0.001774
      7.13436      7.06731      2.55012        -0.004560     -0.002580      0.003695
      6.76037      4.90812      4.78563        -0.004279      0.003211      0.000420
      3.78921      0.27413      0.23244        -0.004279      0.003211      0.000420
      6.38306      2.74808      7.01749        -0.004560     -0.002580      0.003695
      3.11517      2.20561      4.27471         0.000309     -0.000481      0.000685
      7.43224      2.97365      0.74141        -0.001381      0.000391      0.000303
      6.08634      6.83960      8.82791         0.000309     -0.000481      0.000685
     10.40340      7.60764      5.29461        -0.001381      0.000391      0.000303
 -----------------------------------------------------------------------------------
    total drift:                                0.002028      0.015746      0.008848
```

The levels, in eV, are:

```
on the mesh  k = 0.0000 0.5000 0.5000  spin 2  highest filled 1.1225  lowest empty 5.4522
```

The gap is 5.4522 − 1.1225 = 4.3297 eV.

Step 5:

```
point 1
DAV:  23    -0.418160556047E+03   -0.17790E-07   -0.44252E-07  2652   0.147E-02
   1 F= -.41816056E+03 E0= -.41816056E+03  d E =-.964166E-43  mag=    -0.0000
  in kB      -1.72951    -0.86476     0.76390     0.42071     0.24328    17.34851
  largest force 144.5 meV/Å
point 2
DAV:  17    -0.418178187485E+03    0.70796E-06   -0.57183E-07  2312   0.117E-02
   1 F= -.41817819E+03 E0= -.41817819E+03  d E =-.139861E-31  mag=    -0.0000
  in kB      -0.54588    -0.10427     0.53205     0.07744    -1.25690    10.17519
  largest force 160.6 meV/Å
point 3
DAV:  16    -0.418175928284E+03    0.60708E-06   -0.19376E-06  2772   0.167E-02
   1 F= -.41817593E+03 E0= -.41817593E+03  d E =-.495486E-35  mag=     0.0000
  in kB      -4.32950    -4.75782    -6.05322    -0.72241     0.80403    10.50474
  largest force 262.1 meV/Å
point 4
DAV:  16    -0.417927162992E+03    0.55075E-06   -0.18476E-06  2768   0.211E-02
   1 F= -.41792716E+03 E0= -.41792716E+03  d E =-.342918E-32  mag=    -0.0000
  in kB      -4.76938    -6.01160    -8.06500    -0.87409     2.74135    11.97486
  largest force 977.0 meV/Å
point 5
DAV:  15    -0.418200343612E+03   -0.29989E-06   -0.46729E-06  3268   0.450E-02
   1 F= -.41820034E+03 E0= -.41820034E+03  d E =-.329573E-12  mag=     0.0000
  in kB      -1.46662    -1.60236    -2.17863    -0.10549     0.10614    11.80876
  largest force 50.7 meV/Å
point 6
DAV:  12    -0.418201174112E+03   -0.85209E-07   -0.68219E-06  4128   0.255E-02
   1 F= -.41820117E+03 E0= -.41820117E+03  d E =-.110112E-11  mag=    -0.0000
  in kB      -2.60977    -2.67022    -2.19902     0.15297     0.08747    11.67879
  largest force 35.9 meV/Å
point 7
DAV:  12    -0.418202141252E+03   -0.66011E-06   -0.40155E-06  2728   0.222E-02
   1 F= -.41820214E+03 E0= -.41820214E+03  d E =-.347142E-12  mag=     0.0000
  in kB      -2.61066    -2.47359    -2.40460     0.00960     0.06054    11.47667
  largest force 23.7 meV/Å
point 8
DAV:  12    -0.418202400718E+03   -0.95923E-06   -0.14963E-06  2340   0.223E-02
   1 F= -.41820240E+03 E0= -.41820240E+03  d E =-.181870E-12  mag=     0.0000
  in kB      -2.15248    -2.08805    -2.37167    -0.06497    -0.00711    11.43125
  largest force 11.1 meV/Å
point 9
DAV:  12    -0.418202510075E+03    0.27887E-06   -0.58360E-07  2264   0.170E-02
   1 F= -.41820251E+03 E0= -.41820251E+03  d E =-.347775E-12  mag=    -0.0000
  in kB      -2.24719    -2.33325    -2.36482     0.01519     0.02538    11.48386
  largest force 8.3 meV/Å
```

The last point's cell, positions and forces are:

```
  volume of cell :      590.34
      direct lattice vectors                 reciprocal lattice vectors
     7.246697221  0.074716653  0.008607566     0.138609040 -0.056694743 -0.025756804
     3.693331829  8.962719991  0.147148328    -0.001150827  0.112118946 -0.004351605
     1.850432235  0.373572748  9.135723078    -0.000112059 -0.001752473  0.109554769

 POSITION                                       TOTAL-FORCE (eV/Angst)
 -----------------------------------------------------------------------------------
      7.90028      4.54745      6.93254         0.003906      0.003750      0.003571
      5.41541      8.90233      1.89785         0.006741     -0.004177     -0.001067
      4.49396      4.60776      6.39214         0.006741     -0.004177     -0.001067
      8.57250      5.27067      3.36446         0.002901      0.002903     -0.003563
      4.24617      1.03488      7.31703        -0.002601     -0.001856     -0.001343
      8.82173      8.84202      2.43825         0.003906      0.003750      0.003571
      6.53596      2.39520      4.63103        -0.003420     -0.001303     -0.006068
      6.53223      7.48317      5.12550         0.003158     -0.004149     -0.000580
      7.45741      6.68977      0.13674        -0.003420     -0.001303     -0.006068
      3.76035      2.81502      0.48406         0.003158     -0.004149     -0.000580
      5.16762      5.32945      2.82274        -0.002601     -0.001856     -0.001343
      7.65105      0.97610      7.85874         0.002901      0.002903     -0.003563
      6.99433      7.08691      2.62845        -0.005630      0.000520      0.005805
      6.53507      4.93960      4.87644        -0.006598      0.003659      0.003469
      3.76319      0.27146      0.23500        -0.006598      0.003659      0.003469
      6.07288      2.79233      7.12274        -0.005630      0.000520      0.005805
      2.94891      2.20209      4.26576         0.005534     -0.002366      0.000628
      7.34640      3.00597      0.85048        -0.003991      0.003020     -0.000853
      5.72079      6.87023      8.90720         0.005534     -0.002366      0.000628
     10.11829      7.67412      5.49192        -0.003991      0.003020     -0.000853
 -----------------------------------------------------------------------------------
    total drift:                               -0.013584      0.012233     -0.024970
```

The levels, in eV, are:

```
on the mesh  k = 0.0000 0.5000 0.5000  spin 2  highest filled 1.0604  lowest empty 5.4069
```

The gap is 5.4069 − 1.0604 = 4.3465 eV.

Step 6:

```
point 1
DAV:  21    -0.417987256811E+03   -0.36052E-06   -0.10840E-06  2688   0.201E-02
   1 F= -.41798726E+03 E0= -.41798726E+03  d E =-.185900E-15  mag=    -0.0000
  in kB      -1.86816    -1.06593     0.83851     0.28616     0.40239    17.69518
  largest force 145.3 meV/Å
point 2
DAV:  17    -0.418020061416E+03    0.82909E-06   -0.69453E-07  2300   0.130E-02
   1 F= -.41802006E+03 E0= -.41802006E+03  d E =-.268983E-15  mag=    -0.0000
  in kB      -0.97251    -0.02431     0.07135    -0.22170    -0.49912    10.80393
  largest force 127.8 meV/Å
point 3
DAV:  17    -0.418022127510E+03    0.56013E-06   -0.76656E-07  2324   0.192E-02
   1 F= -.41802213E+03 E0= -.41802213E+03  d E =-.147254E-21  mag=     0.0000
  in kB      -4.17545    -4.27365    -5.57045    -0.65576     0.95490    10.81303
  largest force 122.4 meV/Å
point 4
DAV:  16    -0.417953026939E+03   -0.55299E-06   -0.77528E-07  2432   0.206E-02
   1 F= -.41795303E+03 E0= -.41795303E+03  d E =-.561163E-16  mag=     0.0000
  in kB      -3.41236    -3.74072    -4.18416     0.29393     0.65318    11.60123
  largest force 615.4 meV/Å
point 5
DAV:  14    -0.418032861471E+03   -0.86441E-06   -0.20899E-06  2764   0.305E-02
   1 F= -.41803286E+03 E0= -.41803286E+03  d E =-.177800E-15  mag=     0.0000
  in kB      -1.97489    -2.07654    -2.95870    -0.47366     0.69483    11.29461
  largest force 43.8 meV/Å
point 6
DAV:  13    -0.418036016998E+03    0.13542E-06   -0.10602E-06  2336   0.200E-02
   1 F= -.41803602E+03 E0= -.41803602E+03  d E =-.383483E-13  mag=    -0.0000
  in kB      -2.52008    -2.34598    -2.43121    -0.16861     0.15453    11.38427
  largest force 11.0 meV/Å
point 7
DAV:  11    -0.418036600097E+03    0.64106E-06   -0.97101E-06  4004   0.212E-02
   1 F= -.41803660E+03 E0= -.41803660E+03  d E =-.945940E-12  mag=     0.0000
  in kB      -2.41616    -2.25531    -2.13298     0.16426    -0.07330    11.21418
  largest force 24.4 meV/Å
point 8
DAV:  10    -0.418036674286E+03    0.85540E-06   -0.14812E-06  2616   0.216E-02
   1 F= -.41803667E+03 E0= -.41803667E+03  d E =-.104454E-10  mag=    -0.0000
  in kB      -2.08163    -2.14842    -2.14887     0.16609    -0.08626    11.00205
  largest force 21.7 meV/Å
point 9
DAV:  11    -0.418036785288E+03    0.44681E-06   -0.97852E-07  2272   0.151E-02
   1 F= -.41803679E+03 E0= -.41803679E+03  d E =-.256742E-11  mag=    -0.0000
  in kB      -2.29586    -2.36558    -2.38988    -0.03324     0.06617    11.10294
  largest force 9.2 meV/Å
```

The last point's cell, positions and forces are:

```
  volume of cell :      595.58
      direct lattice vectors                 reciprocal lattice vectors
     7.204219791  0.042048413  0.009167724     0.139158368 -0.055879020 -0.019399249
     3.626301623  8.949641907  0.233668574    -0.000647678  0.112139025 -0.005372760
     1.474451881  0.452780793  9.272594533    -0.000121263 -0.002770647  0.107999254

 POSITION                                       TOTAL-FORCE (eV/Angst)
 -----------------------------------------------------------------------------------
      7.55469      4.61265      7.12654        -0.003030     -0.003484     -0.000940
      5.26710      8.87346      1.90370        -0.006406      0.002316      0.004165
      4.19118      4.62503      6.42316        -0.006406      0.002316      0.004165
      8.37202      5.28934      3.56470        -0.005374     -0.000469      0.002635
      3.93005      1.05383      7.38418        -0.000979      0.000928     -0.001861
      8.63061      8.86108      2.60708        -0.003030     -0.003484     -0.000940
      6.33125      2.41157      4.78485         0.001614     -0.004987     -0.002101
      6.22769      7.50424      5.20626         0.000610      0.000768     -0.000305
      7.40717      6.66000      0.26539         0.001614     -0.004987     -0.002101
      3.67732      2.80303      0.45313         0.000610      0.000768     -0.000305
      5.00598      5.30227      2.86472        -0.000979      0.000928     -0.001861
      7.29610      1.04091      8.08416        -0.005374     -0.000469      0.002635
      6.81754      7.08098      2.73595         0.004950      0.006810     -0.003748
      6.28018      4.95822      4.99466         0.008214     -0.001067      0.002503
      3.72981      0.25701      0.24152         0.008214     -0.001067      0.002503
      5.74162      2.83255      7.25541         0.004950      0.006810     -0.003748
      2.78674      2.19709      4.25426         0.001313     -0.001928     -0.002448
      7.22055      3.01459      0.98577        -0.000913      0.001115      0.002100
      5.33711      6.89831      9.00739         0.001313     -0.001928     -0.002448
      9.77093      7.71580      5.73890        -0.000913      0.001115      0.002100
 -----------------------------------------------------------------------------------
    total drift:                                0.005597      0.014356     -0.012292
```

The levels, in eV, are:

```
on the mesh  k = 0.0000 0.5000 0.5000  spin 2  highest filled 0.9907  lowest empty 5.3596
```

The gap is 5.3596 − 0.9907 = 4.3689 eV.

The table follows the longest of each kind of bond that the unstrained crystal has, which are the contacts within 1.2 times an atom's nearest distance and under 1 Å longer than the sum of the covalent radii, or else under 1.1 times that sum, counting only a cation's distances to anions. Together, the steps are:

| strain (%) | stress (GPa) | energy (meV/atom) | volume (Å³/atom) | space group | gap on the mesh (eV) | cell's moment (μB) | largest atom's moment (μB) | longest Fr–Cl (Å) | longest Mn–Cl (Å) |
| --- | --- | --- | --- | --- | --- | --- | --- | --- | --- |
| 0.00 | -0.002 | 0.00 | 28.604 | P63/mmc | 4.367 | 0.00 | 4.48 | 3.798 | 2.536 |
| 4.00 | 0.331 | 1.17 | 28.645 | P-1 | 4.347 | 0.00 | 4.47 | 3.911 | 2.547 |
| 7.99 | 0.644 | 4.63 | 28.776 | P-1 | 4.331 | 0.00 | 4.47 | 4.038 | 2.557 |
| 12.00 | 0.898 | 10.20 | 28.988 | P-1 | 4.327 | 0.00 | 4.47 | 4.195 | 2.563 |
| 16.00 | 1.090 | 17.44 | 29.237 | P-1 | 4.330 | 0.00 | 4.46 | 4.366 | 2.567 |
| 19.99 | 1.148 | 25.66 | 29.517 | P-1 | 4.346 | 0.00 | 4.47 | 4.585 | 2.570 |
| 23.98 | 1.110 | 33.94 | 29.779 | P-1 | 4.369 | 0.00 | 4.47 | 4.834 | 2.575 |

In the relaxed steps the other five stresses stay within 0.019 GPa of the unstrained cell's. The first step's rise in stress over its strain is 8.3 GPa, where the elastic tensor, calculated separately, gives 8.3 for a very small one. The work of a step is the mean of stress times volume at its two ends, times its logarithmic strain, summed over the components. Up to step 5 that comes to 25.6 meV per atom, against a rise in energy of 25.7.

The highest stress is 1.15 GPa, at step 5, so the peak lies at a strain between 16.0 and 24.0%. If the curve bends downwards, no step rises by more than the one before it, so the peak is at most 2 × 1.090 − 0.898 = 1.28 GPa. The strength is then 1.15 to 1.28 GPa. At step 6 the bond that has stretched most in proportion, which need not be the longest, is Fr–Cl, from 3.80 Å at rest to 4.83.

### All the loads

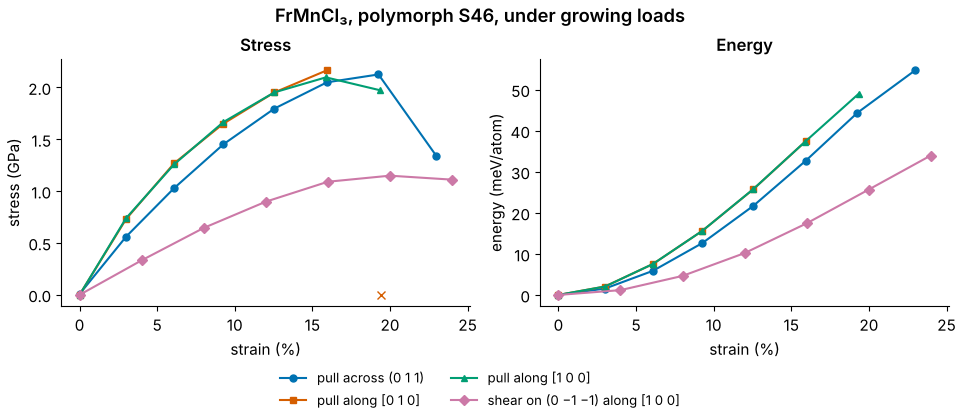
The stress (left) and the energy (right) of polymorph S46 along each load, with the other strains and the atoms relaxed at every step. A curve's peak, which lies near its highest point, is its ideal strength. A curve that ends without a peak gives only a lower bound on its strength. A cross at zero stress marks the strain of a further step, which isn't drawn since its atoms didn't settle.

In the pull along [0 1 0], the atoms were still moving when the last step stopped, with a force of 58 meV/Å. These strengths are for a perfect crystal at 0 K, with its symmetry kept, and along these loads alone. The weakest direction may be another, and vibrations and flaws would lower them all. Their ranges come from the steps' size alone, and leave out the k-mesh and the functional's error.

## Thermal conductivity of the lattice of polymorph S46

The potential here is PET-MAD (pet-mad-s v1.6.0), an open one that learned r²SCAN and covers these elements. It has no spin–orbit coupling, and no bar covers that. Fr is given a mass of 223.02, and the heat and damage of radioactive decay are left out.

Phonons carry heat in two ways. Each mode travels as a particle until it is scattered, which gives κ = Σ c·v·v·τ/V from its heat capacity c, group velocity v and lifetime τ. Where branches lie closer together than their widths, heat also passes between them like a wave. That second part, the coherence, comes from the terms of the Green–Kubo formula that join two different branches at one wave vector, each weighted by a Lorentzian of their difference in frequency with the sum of their widths. It is negligible in simple crystals, but its share grows with temperature, and it can dominate in large or soft cells. Both need the modes' widths, and so the cubic part of the energy.

### Polymorph S46

The structure (10 atoms in the primitive cell) is at rest in the potential, and its harmonic constants come from a supercell of 200 atoms.

#### How anharmonic it is

Six supercells were drawn at each temperature from the harmonic phonons' own distribution of displacements, with zero-point motion and without modes under 0.3 THz. The measure is the rms of the force that the harmonic constants miss, over the rms of the whole force. Perturbation theory is taken here to be rough where that passes 0.4.

| T (K) | All atoms | Cl | Mn | Fr |
| --- | --- | --- | --- | --- |
| 100 | 0.200 | 0.186 | 0.191 | 0.363 |
| 300 | 0.290 | 0.277 | 0.279 | 0.425 |
| 600 | 0.410 | 0.395 | 0.393 | 0.532 |

#### Third-order force constants

Each atom of the primitive cell was moved by ±0.03 Å along each axis, together with each atom within 6.60 Å of it, in a supercell of 120 atoms. That took 17,640 supercells. From the force F on a third atom, Φ = −[F(+,+) − F(+,−) − F(−,+) + F(−,−)]/(4h²), where h is the step. The constants were kept for the 12,606 ordered sets of three atoms, the first in the primitive cell, that all lie within that range of one another. They should not depend on the order of the three, and averaging over the orders changed them by 5.30%. They should also sum to zero over any one atom, since moving the whole crystal costs nothing. The cut-off breaks that rule slightly, and restoring it changed them by 2.29%.

#### Widths

A mode decays into two others, or merges with one, at a rate given by the golden rule, and its width is that rate over 2π. The sum runs over a mesh of 1100 wave vectors, of which 552 are distinct, with tetrahedra for the conservation of energy. Natural isotopes add a width that doesn't depend on temperature. Widths here are full widths in THz, and a lifetime is τ = 1/(2π × width). These are the optical modes at Γ. The rule fails for a mode that is wider than its frequency, and overstates the isotopes' width in a flat branch. No separate long-range electric term is added to the phonons, so the splitting of longitudinal from transverse optical modes is missing at Γ and rough near it.

| Mode | THz | Width at 100 K | 300 K | 600 K | From isotopes | Lifetime at 300 K (ps) |
| --- | --- | --- | --- | --- | --- | --- |
| 4 | 1.10 | 0.1927 | 0.5864 | overdamped | 0.0000 | 0.271 |
| 5 | 1.47 | 0.0486 | 0.1475 | 0.2953 | 0.0000 | 1.08 |
| 6 | 1.79 | 0.0099 | 0.0373 | 0.0769 | 0.0000 | 4.26 |
| 7 | 1.90 | 0.0972 | 0.2939 | 0.5884 | 0.0001 | 0.541 |
| 8 | 1.90 | 0.1623 | 0.4941 | 0.9898 | 0.0002 | 0.322 |
| 9 | 1.94 | 0.0827 | 0.2472 | 0.4942 | 0.0002 | 0.643 |
| 10 | 1.99 | 0.0235 | 0.0715 | 0.1433 | 0.0002 | 2.22 |
| 11 | 3.74 | 0.0172 | 0.0552 | 0.1114 | 0.0007 | 2.85 |
| 12 | 4.17 | 0.0923 | 0.2832 | 0.5680 | 0.0031 | 0.556 |
| 13 | 4.21 | 0.0980 | 0.3018 | 0.6057 | 0.0071 | 0.515 |
| 14 | 4.63 | 0.0416 | 0.1192 | 0.2374 | 0.0000 | 1.34 |
| 15 | 4.94 | 0.0245 | 0.0717 | 0.1433 | 0.0110 | 1.92 |
| 16 | 4.95 | 0.0248 | 0.0734 | 0.1468 | 0.0121 | 1.86 |
| 17 | 5.20 | 0.0133 | 0.0428 | 0.0863 | 0.0085 | 3.10 |
| 18 | 5.21 | 0.0138 | 0.0446 | 0.0901 | 0.0085 | 2.99 |
| 19 | 5.91 | 0.0407 | 0.1180 | 0.2354 | 0.0000 | 1.35 |
| 20 | 5.94 | 0.0491 | 0.1407 | 0.2803 | 0.0042 | 1.10 |
| 21 | 6.18 | 0.0665 | 0.1851 | 0.3675 | 0.0008 | 0.856 |
| 22 | 6.22 | 0.1104 | 0.3049 | 0.6048 | 0.0024 | 0.518 |
| 23 | 7.66 | 0.0381 | 0.0993 | 0.1956 | 0.0175 | 1.36 |
| 24 | 7.74 | 0.0381 | 0.0977 | 0.1919 | 0.0005 | 1.62 |
| 25 | 7.90 | 0.0075 | 0.0192 | 0.0378 | 0.0044 | 6.74 |
| 26 | 7.96 | 0.0201 | 0.0510 | 0.1001 | 0.0079 | 2.70 |
| 27 | 8.00 | 0.0116 | 0.0293 | 0.0574 | 0.0189 | 3.30 |
| 28 | 8.01 | 0.0122 | 0.0306 | 0.0600 | 0.0176 | 3.30 |
| 29 | 8.10 | 0.0171 | 0.0436 | 0.0856 | 0.0263 | 2.28 |
| 30 | 8.11 | 0.0171 | 0.0437 | 0.0859 | 0.0299 | 2.16 |

Over the whole mesh at 300 K, with the branches numbered by frequency and the means weighted by heat capacity:

| Branch | Mean THz | Heat capacity (kJ/(m³ K)) | Mean speed (km/s) | Mean width (THz) | Particle conductivity (mW/(m K)) |
| --- | --- | --- | --- | --- | --- |
| 1 | 0.90 | 53.6 | 0.868 | 0.3081 | 12.7 |
| 2 | 1.02 | 53.6 | 0.746 | 0.1223 | 23.0 |
| 3 | 1.16 | 53.5 | 0.547 | 0.1786 | 17.2 |
| 4 | 1.33 | 53.5 | 0.490 | 0.1728 | 7.5 |
| 5 | 1.50 | 53.5 | 0.470 | 0.2051 | 5.7 |
| 6 | 1.71 | 53.4 | 0.661 | 0.3114 | 9.3 |
| 7 | 1.96 | 53.3 | 0.910 | 0.2736 | 16.6 |
| 8 | 2.11 | 53.2 | 0.976 | 0.2923 | 23.1 |
| 9 | 2.48 | 53.0 | 1.871 | 0.3330 | 64.8 |
| 10 | 2.66 | 52.9 | 1.476 | 0.2536 | 34.5 |
| 11 | 3.53 | 52.3 | 1.591 | 0.2537 | 32.9 |
| 12 | 3.79 | 52.1 | 1.749 | 0.2326 | 56.9 |
| 13 | 4.08 | 51.9 | 1.221 | 0.1751 | 29.6 |
| 14 | 4.31 | 51.6 | 0.787 | 0.1776 | 15.8 |
| 15 | 4.97 | 51.0 | 0.434 | 0.1489 | 4.9 |
| 16 | 5.05 | 50.9 | 0.349 | 0.1328 | 3.1 |
| 17 | 5.29 | 50.6 | 0.472 | 0.1188 | 6.4 |
| 18 | 5.33 | 50.6 | 0.456 | 0.1260 | 7.0 |
| 19 | 6.17 | 49.6 | 0.535 | 0.1219 | 7.7 |
| 20 | 6.20 | 49.5 | 0.520 | 0.1357 | 6.8 |
| 21 | 6.38 | 49.3 | 0.257 | 0.1524 | 1.5 |
| 22 | 6.43 | 49.2 | 0.242 | 0.1558 | 1.3 |
| 23 | 7.48 | 47.8 | 0.234 | 0.1590 | 1.0 |
| 24 | 7.55 | 47.6 | 0.338 | 0.1337 | 3.0 |
| 25 | 7.99 | 47.0 | 0.181 | 0.0615 | 3.2 |
| 26 | 8.04 | 46.9 | 0.189 | 0.0643 | 3.6 |
| 27 | 8.06 | 46.9 | 0.151 | 0.0825 | 2.3 |
| 28 | 8.10 | 46.8 | 0.103 | 0.0799 | 1.1 |
| 29 | 8.32 | 46.5 | 0.665 | 0.0706 | 25.0 |
| 30 | 8.42 | 46.3 | 0.699 | 0.0541 | 37.2 |

The heat capacity comes to 1.52 MJ/(m³ K), and the last column to 0.465 W/(m K). The mean mode moves at 0.69 km/s and has a width of 0.17 THz, against a mean spacing between branches of 8.78/30 = 0.29 THz. Weighted by the particle conductivity, the median speed is 1.65 km/s, the median lifetime 1.1 ps and the median mean free path 1.8 nm.

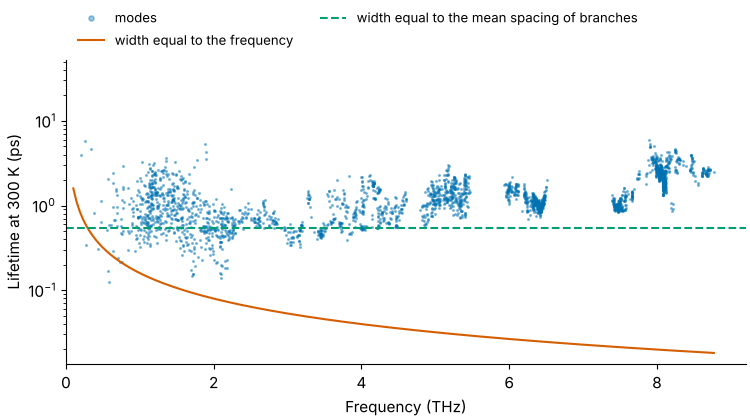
The lifetimes at 300 K of 2,500 modes of S46, picked at random from the mesh's distinct wave vectors. Modes below the dashed line overlap their neighbours, as do some above it where branches crowd. Below the solid line a mode would hardly oscillate, and 5 of those drawn lie there.

#### The conductivity

Conductivities are in W/(m K). x, y and z are the Cartesian axes in which the conventional cell's unit vectors are a = (1.000, 0.002, 0.000), b = (0.394, 0.918, 0.042), c = (0.394, 0.064, 0.917).

| T (K) | xx | yy | zz | yz | xz | xy | Mean as particles | Mean between branches | Mean in total | Width ÷ frequency, capped at 100%, mean by heat capacity |
| --- | --- | --- | --- | --- | --- | --- | --- | --- | --- | --- |
| 50 | 0.443 | 1.947 | 1.956 | −1.405 | −0.011 | 0.052 | 1.380 | 0.069 | 1.449 | 2.1% |
| 100 | 0.263 | 1.617 | 1.640 | −1.303 | −0.003 | 0.029 | 1.054 | 0.120 | 1.174 | 3.1% |
| 150 | 0.205 | 1.306 | 1.327 | −1.066 | −0.001 | 0.022 | 0.814 | 0.132 | 0.946 | 4.0% |
| 200 | 0.175 | 1.087 | 1.105 | −0.883 | 0.000 | 0.018 | 0.655 | 0.134 | 0.789 | 5.0% |
| 300 | 0.146 | 0.816 | 0.829 | −0.648 | 0.001 | 0.014 | 0.465 | 0.132 | 0.597 | 7.1% |
| 400 | 0.133 | 0.660 | 0.671 | −0.509 | 0.001 | 0.012 | 0.358 | 0.130 | 0.488 | 9.3% |
| 500 | 0.127 | 0.562 | 0.570 | −0.420 | 0.001 | 0.010 | 0.290 | 0.129 | 0.419 | 11.4% |
| 600 | 0.123 | 0.494 | 0.502 | −0.357 | 0.001 | 0.009 | 0.244 | 0.129 | 0.373 | 13.5% |
| 750 | 0.122 | 0.426 | 0.433 | −0.293 | 0.001 | 0.007 | 0.197 | 0.130 | 0.327 | 16.6% |
| 900 | 0.123 | 0.381 | 0.387 | −0.249 | 0.001 | 0.006 | 0.165 | 0.132 | 0.297 | 19.5% |

At 300 K the principal values are 0.143, 0.178 and 1.47, and the terms between branches give 22% of the mean. From 300 to 600 K the mean goes as T to the power −0.68, where particles with a classical heat capacity would give −1. The value at 50 K hangs on few modes, and is the least sure.

With the heat capacity C, the mean conductivity gives the diffusivity κ/C, which sets how fast a change of temperature spreads, and the effusivity √(κC), which sets how much heat a surface takes up.

| T (K) | κ (W/(m K)) | C (MJ/(m³ K)) | Diffusivity (mm²/s) | Effusivity (W √s/(m² K)) |
| --- | --- | --- | --- | --- |
| 100 | 1.17 | 1.05 | 1.12 | 1110 |
| 300 | 0.597 | 1.52 | 0.393 | 950 |
| 600 | 0.373 | 1.59 | 0.235 | 770 |

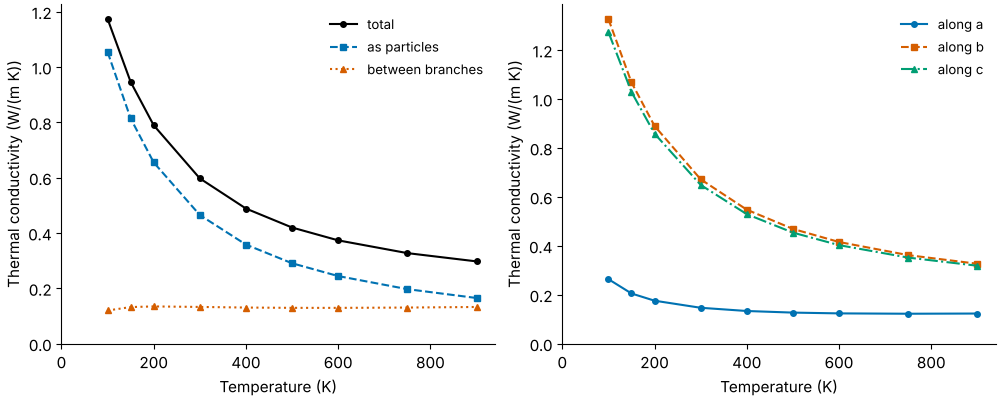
The lattice's thermal conductivity of S46, from the first run (on a mesh, with Lorentzian lines), as the mean over directions with its two parts (left), and in total along the conventional cell's axes (right).

#### Which phonons carry it

| Frequency (THz) | Particle conductivity at 300 K (mW/(m K)) |
| --- | --- |
| 0.00 to 0.44 | 7.8 |
| 0.44 to 0.88 | 25.8 |
| 0.88 to 1.32 | 23.0 |
| 1.32 to 1.76 | 20.5 |
| 1.76 to 2.20 | 32.9 |
| 2.20 to 2.63 | 33.6 |
| 2.63 to 3.07 | 69.5 |
| 3.07 to 3.51 | 52.9 |
| 3.51 to 3.95 | 36.6 |
| 3.95 to 4.39 | 44.6 |
| 4.39 to 4.83 | 2.4 |
| 4.83 to 5.27 | 14.5 |
| 5.27 to 5.71 | 6.9 |
| 5.71 to 6.15 | 6.8 |
| 6.15 to 6.59 | 10.5 |
| 6.59 to 7.03 | 0.0 |
| 7.03 to 7.46 | 0.3 |
| 7.46 to 7.90 | 3.8 |
| 7.90 to 8.34 | 36.8 |
| 8.34 to 8.78 | 35.5 |

| Mean free path up to (nm) | Share of the particle conductivity |
| --- | --- |
| 0.24 | 0.8% |
| 0.48 | 4.2% |
| 0.96 | 18.8% |
| 1.9 | 54.9% |
| 3.9 | 83.8% |
| 7.7 | 98.4% |
| 15 | 99.5% |

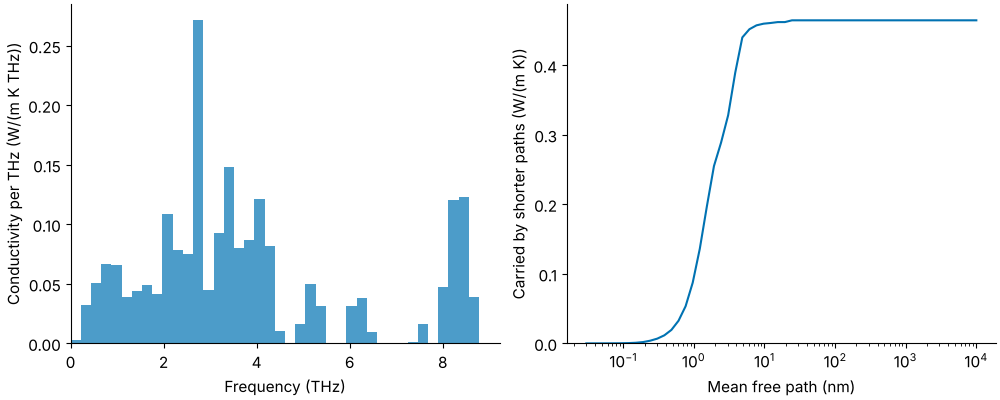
Which phonons of S46 carry the particle part of the conductivity at 300 K, by frequency (left) and accumulated over mean free path (right). Half of it comes from under 3.3 THz, and half from paths shorter than 1.8 nm.

Walls a distance L apart add a rate of about v/L to each mode. This is the mean conductivity with them, taking the terms between branches as unchanged, beside that of an isotopically pure crystal.

| T (K) | Large crystal | L = 10 nm | L = 30 nm | L = 100 nm | L = 1,000 nm | No isotopes |
| --- | --- | --- | --- | --- | --- | --- |
| 100 | 1.17 | 0.789 | 0.989 | 1.11 | 1.17 | 1.23 |
| 300 | 0.597 | 0.515 | 0.564 | 0.586 | 0.596 | 0.613 |
| 600 | 0.373 | 0.348 | 0.364 | 0.370 | 0.373 | 0.378 |

#### Convergence

At 300 K, as means over directions in W/(m K):

| Run | Wave vectors | Range of the constants (Å) | As particles | Between branches | Total |
| --- | --- | --- | --- | --- | --- |
| Main | 1100 | 6.60 | 0.465 | 0.132 | 0.597 |
| Coarser mesh | 392 | 6.60 | 0.472 | 0.135 | 0.606 |
| Coarser mesh and shorter range | 392 | 5.44 | 0.500 | 0.133 | 0.633 |

The potential was tested against r²SCAN+rVV10 (with 2 of the cell's spins up and 2 down, and U = 1.60 eV on Mn, from the calculation of U) in a cell of 20 atoms of S46, at rest and with every atom moved at random by about 0.06 Å along each axis, one way and then the opposite way. The part of the forces that changes sign is harmonic, and the part that keeps its sign is anharmonic.

| Part | DFT's rms force (eV/Å) | The potential's over DFT's, by least squares | Rms miss |
| --- | --- | --- | --- |
| Harmonic | 0.3042 | 0.51 | 56% |
| Anharmonic | 0.0694 | 0.73 | 35% |

The runs' differences give an error bar on the mean at 300 K. Where the finer mesh gives more, what a mesh misses is taken to go as its spacing. The particle part goes as the harmonic constants to the power 3.5, over the square of the cubic ones, and the coherence roughly as the root of the harmonic ones. Scaling each set to match DFT's forces gives the last two rows.

| Source | Arithmetic | Change (W/(m K)) |
| --- | --- | --- |
| Mesh | 0.606 − 0.597 | 0.009 |
| Range of the constants | 0.633 − 0.606 | 0.027 |
| The potential against DFT, in the particle part | 0.465 × (0.73²/0.51^3.5 − 1) | 2.151 |
| The potential against DFT, in the coherence | 0.132 × (1/√0.51 − 1) | 0.053 |

The root of the sum of their squares is 2.152 W/(m K).

A finite mesh misses the longest sound waves, and relaxation times treat collisions that keep the crystal momentum as if they resisted the flow. Both tend to make the value too low, and leaving out four-phonon scattering and defects makes it too high.

### The polymorph's values

At 300 K the mean is 0.6 ± 2.2 W/(m K). That bar is the mean's alone, and covers the mesh and the range of the third-order constants, and the potential's difference from DFT. It doesn't cover the harmonic supercell's size, four-phonon scattering, the shift of frequencies with temperature or defects, which may matter more.

At 300 K S46 conducts 0.146, 0.671 and 0.648 W/(m K) along its conventional axes a, b and c. Half of its particle part comes from mean free paths under 1.8 nm, and grains of 30 nm would bring the mean down to 0.564 W/(m K).

For these phonons DFT's structure of S46 was relaxed afresh in PET-MAD, which changed it by −10.4% in volume and up to 0.12 Å in an atom's place. The phonons are those of the result, which can differ from the search's structure too. The potential has no spins, so magnetic order, its heat capacity and its coupling to the lattice are left out. In S46 41% of the rms force at 600 K isn't harmonic, so its values at that temperature and above are rough. For Fr in S46 42% of the rms force isn't harmonic at 300 K, so that element's motion is rough from there. No separate long-range electric term is added to the phonons, so the splitting of longitudinal from transverse optical modes is missing at Γ and rough near it. The values are for a perfect crystal, and assume that the phase survives at each temperature.

Relaxed in PET-MAD, S46 has the same structure as S5, with no atom over 0.03 Å from its counterpart. So these values are that one structure's, and can't tell those polymorphs apart.



Further known sources of error: the mesh of k-points or wave vectors.

## Optical properties of FrMnCl3 in polymorph S46

It is one ordered structure, in space group P1.

#### Set-up

The cell has 20 atoms, and these vectors in Å, which fix the axes x, y and z and all fractional coordinates: a₁ = (7.3077, 0.0000, 0.0000); a₂ = (3.6390, 8.8553, 0.0000); a₃ = (3.6378, 0.1987, 8.8603). The ground state is that of r²SCAN+rVV10 in VASP, at 600 eV on a 4×3×3 mesh, with 180 valence electrons. A Hubbard U − J of 1.6 eV on the d shell of Mn is added, as calculated in VASP for this composition, chosen within the range tried to match HSE06's moment, and the structure is kept as it was relaxed, without a U and with the relaxation's own spins. The spins are in the lowest collinear order that was found for a cell of 20 atoms, with opposed sublattices.

```
       N       E                     dE             d eps       ncg     rms          rms(c)
DAV:   1     0.298582789846E+04    0.29858E+04   -0.80604E+04  9320   0.187E+03
DAV:   2     0.241268486499E+03   -0.27446E+04   -0.26605E+04 14864   0.104E+03
DAV:   3    -0.361373715901E+03   -0.60264E+03   -0.56814E+03 16280   0.533E+02
DAV:   4    -0.459921653533E+03   -0.98548E+02   -0.96057E+02 16352   0.273E+02
DAV:   5    -0.471393031078E+03   -0.11471E+02   -0.11257E+02 16360   0.122E+02
DAV:   6    -0.473302391176E+03   -0.19094E+01   -0.18777E+01 16180   0.373E+01    0.258E+01
DAV:   7    -0.419686341339E+03    0.53616E+02   -0.55372E+01 15024   0.873E+01    0.101E+01
DAV:   8    -0.418913836760E+03    0.77250E+00   -0.10680E+01 16040   0.350E+01    0.714E+00
DAV:   9    -0.418578297118E+03    0.33554E+00   -0.38807E+00 15192   0.266E+01    0.451E+00
DAV:  10    -0.418629802476E+03   -0.51505E-01   -0.10011E+00 14472   0.745E+00    0.274E+00
DAV:  11    -0.418686603910E+03   -0.56801E-01   -0.38127E-01 11928   0.154E+01    0.968E-01
DAV:  12    -0.418682550785E+03    0.40531E-02   -0.80441E-02 14804   0.544E+00    0.569E-01
DAV:  13    -0.418684710923E+03   -0.21601E-02   -0.26371E-02 16112   0.170E+00    0.313E-01
DAV:  14    -0.418685334913E+03   -0.62399E-03   -0.41733E-03 15848   0.673E-01    0.187E-01
DAV:  15    -0.418685158039E+03    0.17687E-03   -0.22089E-03 15432   0.701E-01    0.108E-01
DAV:  16    -0.418685162254E+03   -0.42159E-05   -0.69843E-04 15112   0.232E-01    0.633E-02
DAV:  17    -0.418684917407E+03    0.24485E-03   -0.20992E-04 14920   0.216E-01    0.277E-02
DAV:  18    -0.418684908785E+03    0.86217E-05   -0.27506E-05  8272   0.704E-02    0.246E-02
DAV:  19    -0.418684998415E+03   -0.89630E-04   -0.25562E-05  7584   0.565E-02    0.117E-02
DAV:  20    -0.418685002004E+03   -0.35893E-05   -0.96924E-06  6336   0.700E-02
   1 F= -.41868500E+03 E0= -.41868500E+03  d E =-.157527E-18  mag=     0.0000
```

Its density was then held while many empty bands were found on other meshes. ε₂ is the sum of the squared dipoles of all the vertical transitions at each energy, integrated by tetrahedra, and ε₁ follows from it by the Kramers–Kronig relation. This treats electrons and holes as independent, so it has no excitons, no local fields and no transitions that need a phonon. These are the optical run's main settings.

```
ENCUT = 600
NBANDS = 259
ISMEAR = -5
SIGMA = 0.03
ISPIN = 2
LDAU = True
LDAUL = -1 2 -1
LDAUU = 0.0 1.6 0.0
METAGGA = R2SCAN
LUSE_VDW = True
BPARAM = 11.95
CPARAM = 0.0093
ICHARG = 11
LOPTICS = True
OMEGAMAX = 120
NEDOS = 12001
CSHIFT = 1e-06
```

#### Convergence

On the 3×2×2 mesh VASP's real part begins with the static tensor:

```
  frequency dependent      REAL DIELECTRIC FUNCTION (independent particle, no local field effects) density-density
     E(ev)        X           Y           Z          XY          YZ          ZX
    0.000000    3.176384    3.221904    3.224487   -0.000434   -0.050201   -0.000017
```

On the 4×3×3 mesh VASP's real part begins with the static tensor:

```
  frequency dependent      REAL DIELECTRIC FUNCTION (independent particle, no local field effects) density-density
     E(ev)        X           Y           Z          XY          YZ          ZX
    0.000000    3.174394    3.218716    3.221353   -0.000166   -0.047815    0.000311
```

| Mesh | Distinct points | Bands | Complete to (eV) | Least direct gap (eV) | ε₁(0) along x | Along y | Along z | Mean |
| --- | --- | --- | --- | --- | --- | --- | --- | --- |
| 3×2×2 | 8 | 272 | 23.1 | 4.355 | 3.176 | 3.222 | 3.224 | 3.208 |
| 4×3×3 | 19 | 272 | 23.22 | 4.377 | 3.174 | 3.219 | 3.221 | 3.205 |

A run is complete up to its top band's lowest level, measured from the valence top. VASP rounds the number of bands up to suit its processors, so two meshes can have unlike numbers. The finer mesh is the one used from here on. As a check, the static limit was also summed directly from the dipoles at the mesh's points, as ε = 1 + (8π e²/V) Σ w r²/ΔE, where r² is the squared dipole as a mean over x, y and z, with e² = 14.400 eV Å, V = 573.37 Å³ and w each point's weight with its spins. That gives 3.206, against 3.205 from VASP. Up to 21 eV, where both runs are complete, this sum is 3.153 on the coarser mesh and 3.152 on the finer. The table shows how this sum and the oscillator strengths build up with the transitions' energy.

| Up to (eV) | ε₁(0) so far | Electrons' worth of strength |
| --- | --- | --- |
| 5 | 1.040 | 0.36 |
| 6 | 1.101 | 1.21 |
| 7 | 1.304 | 4.86 |
| 8 | 1.525 | 10.05 |
| 9 | 1.771 | 17.51 |
| 10 | 2.020 | 26.87 |
| 11 | 2.232 | 36.51 |
| 12 | 2.412 | 46.40 |
| 14 | 2.787 | 72.61 |
| 16 | 2.993 | 91.51 |
| 18 | 3.075 | 101.25 |
| 20 | 3.132 | 109.81 |
| 22 | 3.163 | 115.46 |
| 24 | 3.179 | 118.80 |
| 26 | 3.192 | 122.13 |
| 28 | 3.196 | 123.45 |
| 30 | 3.197 | 123.81 |
| all | 3.206 | 133.66 |

A complete set of bands would give about the cell's 180 electrons, so 46 are missing, all in transitions above 23.22 eV. One electron's strength at the energy ΔE adds (4π e² ħ²/mV)/ΔE² = 2.40 eV²/ΔE² to the static permittivity. So the permittivity here is too low, by at most 46 × 2.40/23.22² = 0.21, and by less as far as those transitions lie higher.

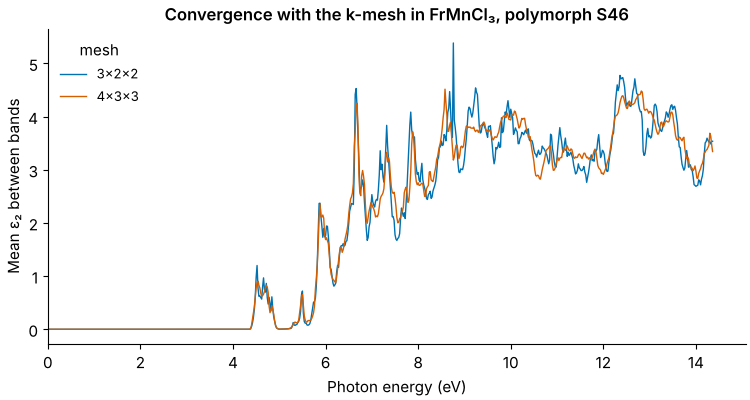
The mean ε₂ of transitions between bands on each k-mesh, as calculated, with no shift and no further smoothing.

#### The gap

The band edges were sought on the finer mesh and in a further run at the held density, at Γ and at the points where the band edges lay without a U. These are VASP's levels in eV round the gap, where the edges and the least direct gap lie.

```
 spin component 1
 k-point     2 :       0.0000    0.0000    0.0000
  band No.  band energies     occupation
     89       1.1735      1.00000
     90       1.2053      1.00000
     91       5.6557      0.00000
     92       5.6931      0.00000
 spin component 1
 k-point     1 :       0.0000   -0.3333    0.3333
  band No.  band energies     occupation
     89       1.1902      1.00000
     90       1.2025      1.00000
     91       5.5818      0.00000
     92       5.7397      0.00000
 spin component 2
 k-point     1 :       0.0000   -0.3333    0.3333
  band No.  band energies     occupation
     89       1.1755      1.00000
     90       1.2051      1.00000
     91       5.5821      0.00000
     92       5.7397      0.00000
```

So r²SCAN+rVV10+U has the valence top at Γ, spin 1 and the conduction bottom at (0, -0.333, 0.333), spin 1, and its gap is 5.5818 − 1.2053 = 4.377 eV. The least direct gap is 4.377 eV, at (0, -0.333, 0.333), spin 2.

A semilocal functional tends to make gaps too narrow, so the levels were calculated again in the hybrid HSE06, with no U. A gap needs fewer k-points than a spectrum does. It was run at 500 eV on a 2×2×2 mesh, with the points where the band edges lay without a U added at no weight where the mesh lacks them. r²SCAN+U was run first with the same settings and no rVV10, to give the starting orbitals and a gap to compare with.

```
 spin component 1
 k-point     1 :       0.0000    0.0000    0.0000
  band No.  band energies     occupation
     89       1.1817      1.00000
     90       1.2139      1.00000
     91       5.6813      0.00000
     92       5.7162      0.00000
 k-point     2 :       0.5000    0.0000    0.0000
  band No.  band energies     occupation
     89       1.1306      1.00000
     90       1.2017      1.00000
     91       5.7117      0.00000
     92       5.7802      0.00000
 k-point     3 :       0.0000    0.5000    0.0000
  band No.  band energies     occupation
     89       1.1942      1.00000
     90       1.2041      1.00000
     91       5.6847      0.00000
     92       5.7161      0.00000
 k-point     4 :       0.5000    0.5000    0.0000
  band No.  band energies     occupation
     89       1.0915      1.00000
     90       1.1269      1.00000
     91       5.7485      0.00000
     92       5.7818      0.00000
 k-point     5 :       0.0000    0.0000    0.5000
  band No.  band energies     occupation
     89       1.1983      1.00000
     90       1.2064      1.00000
     91       5.6873      0.00000
     92       5.7187      0.00000
 k-point     6 :       0.5000    0.0000    0.5000
  band No.  band energies     occupation
     89       1.0978      1.00000
     90       1.1295      1.00000
     91       5.7480      0.00000
     92       5.7812      0.00000
 k-point     7 :       0.0000    0.5000    0.5000
  band No.  band energies     occupation
     89       1.1931      1.00000
     90       1.2019      1.00000
     91       5.5797      0.00000
     92       5.7777      0.00000
 k-point     8 :       0.5000    0.5000    0.5000
  band No.  band energies     occupation
     89       1.1474      1.00000
     90       1.1838      1.00000
     91       5.7108      0.00000
     92       5.7801      0.00000
 spin component 2
 k-point     1 :       0.0000    0.0000    0.0000
  band No.  band energies     occupation
     89       1.1860      1.00000
     90       1.2048      1.00000
     91       5.6849      0.00000
     92       5.7115      0.00000
 k-point     2 :       0.5000    0.0000    0.0000
  band No.  band energies     occupation
     89       1.1715      1.00000
     90       1.1933      1.00000
     91       5.7122      0.00000
     92       5.7783      0.00000
 k-point     3 :       0.0000    0.5000    0.0000
  band No.  band energies     occupation
     89       1.1639      1.00000
     90       1.2047      1.00000
     91       5.6967      0.00000
     92       5.7084      0.00000
 k-point     4 :       0.5000    0.5000    0.0000
  band No.  band energies     occupation
     89       1.1087      1.00000
     90       1.1540      1.00000
     91       5.7550      0.00000
     92       5.7709      0.00000
 k-point     5 :       0.0000    0.0000    0.5000
  band No.  band energies     occupation
     89       1.1601      1.00000
     90       1.2019      1.00000
     91       5.6933      0.00000
     92       5.7053      0.00000
 k-point     6 :       0.5000    0.0000    0.5000
  band No.  band energies     occupation
     89       1.1065      1.00000
     90       1.1532      1.00000
     91       5.7562      0.00000
     92       5.7703      0.00000
 k-point     7 :       0.0000    0.5000    0.5000
  band No.  band energies     occupation
     89       1.1715      1.00000
     90       1.2082      1.00000
     91       5.5795      0.00000
     92       5.7775      0.00000
 k-point     8 :       0.5000    0.5000    0.5000
  band No.  band energies     occupation
     89       1.1639      1.00000
     90       1.1944      1.00000
     91       5.7117      0.00000
     92       5.7773      0.00000
```

Its gap is 5.5795 − 1.2139 = 4.366 eV, and its least direct gap among these few points 4.371 eV. The hybrid then took these settings and cycles.

```
ENCUT = 500
NBANDS = 112
ISPIN = 2
GGA = PE
LHFCALC = True
HFSCREEN = 0.20787
PRECFOCK = Fast
```

```
       N       E                     dE             d eps       ncg     rms          rms(c)
DAV:   1    -0.127000719815E+03   -0.12700E+03   -0.26516E+00  5552   0.142E+01    0.545E+00
DAV:   2    -0.127028385632E+03   -0.27666E-01   -0.22042E-01  6832   0.409E+00    0.523E+00
DAV:   3    -0.127029453832E+03   -0.10682E-02   -0.25174E-02  6632   0.199E+00    0.420E+00
DAV:   4    -0.127029192347E+03    0.26148E-03   -0.43153E-03  3400   0.712E-01    0.317E+00
DAV:   5    -0.127028957794E+03    0.23455E-03   -0.28621E-03  4208   0.350E-01    0.237E+00
DAV:   6    -0.127028784819E+03    0.17297E-03   -0.61521E-04  3216   0.342E-01    0.178E+00
DAV:   7    -0.127028718125E+03    0.66694E-04   -0.85565E-04  3248   0.263E-01
   1 F= -.12702872E+03 E0= -.12702872E+03  d E =-.100519E-30  mag=     0.0000
```

These are its levels at every point that was run.

```
 spin component 1
 k-point     1 :       0.0000    0.0000    0.0000
  band No.  band energies     occupation
     89       0.5344      1.00000
     90       0.5712      1.00000
     91       5.9867      0.00000
     92       6.0778      0.00000
 k-point     2 :       0.5000    0.0000    0.0000
  band No.  band energies     occupation
     89       0.4836      1.00000
     90       0.5557      1.00000
     91       6.0844      0.00000
     92       6.1660      0.00000
 k-point     3 :       0.0000    0.5000    0.0000
  band No.  band energies     occupation
     89       0.5477      1.00000
     90       0.5574      1.00000
     91       6.0523      0.00000
     92       6.0833      0.00000
 k-point     4 :       0.5000    0.5000    0.0000
  band No.  band energies     occupation
     89       0.4376      1.00000
     90       0.4735      1.00000
     91       6.1314      0.00000
     92       6.1651      0.00000
 k-point     5 :       0.0000    0.0000    0.5000
  band No.  band energies     occupation
     89       0.5545      1.00000
     90       0.5619      1.00000
     91       6.0556      0.00000
     92       6.0866      0.00000
 k-point     6 :       0.5000    0.0000    0.5000
  band No.  band energies     occupation
     89       0.4452      1.00000
     90       0.4769      1.00000
     91       6.1308      0.00000
     92       6.1643      0.00000
 k-point     7 :       0.0000    0.5000    0.5000
  band No.  band energies     occupation
     89       0.5465      1.00000
     90       0.5547      1.00000
     91       5.9182      0.00000
     92       6.1637      0.00000
 k-point     8 :       0.5000    0.5000    0.5000
  band No.  band energies     occupation
     89       0.5016      1.00000
     90       0.5366      1.00000
     91       6.0835      0.00000
     92       6.1664      0.00000
 spin component 2
 k-point     1 :       0.0000    0.0000    0.0000
  band No.  band energies     occupation
     89       0.5425      1.00000
     90       0.5607      1.00000
     91       5.9869      0.00000
     92       6.0815      0.00000
 k-point     2 :       0.5000    0.0000    0.0000
  band No.  band energies     occupation
     89       0.5251      1.00000
     90       0.5467      1.00000
     91       6.0861      0.00000
     92       6.1649      0.00000
 k-point     3 :       0.0000    0.5000    0.0000
  band No.  band energies     occupation
     89       0.5193      1.00000
     90       0.5601      1.00000
     91       6.0652      0.00000
     92       6.0771      0.00000
 k-point     4 :       0.5000    0.5000    0.0000
  band No.  band energies     occupation
     89       0.4567      1.00000
     90       0.5019      1.00000
     91       6.1384      0.00000
     92       6.1553      0.00000
 k-point     5 :       0.0000    0.0000    0.5000
  band No.  band energies     occupation
     89       0.5133      1.00000
     90       0.5549      1.00000
     91       6.0608      0.00000
     92       6.0730      0.00000
 k-point     6 :       0.5000    0.0000    0.5000
  band No.  band energies     occupation
     89       0.4537      1.00000
     90       0.5013      1.00000
     91       6.1401      0.00000
     92       6.1544      0.00000
 k-point     7 :       0.0000    0.5000    0.5000
  band No.  band energies     occupation
     89       0.5240      1.00000
     90       0.5620      1.00000
     91       5.9185      0.00000
     92       6.1636      0.00000
 k-point     8 :       0.5000    0.5000    0.5000
  band No.  band energies     occupation
     89       0.5173      1.00000
     90       0.5478      1.00000
     91       6.0844      0.00000
     92       6.1649      0.00000
```

The valence top lies at Γ in spin 1 and the conduction bottom at (0, 0.5, 0.5) in spin 1, so the gap is 5.9182 − 0.5712 = 5.347 eV. Among these points the least direct gap is 5.356 eV, at (0, 0.5, 0.5). At the same settings the hybrid thus changes the gap by +0.981 eV. Those settings, with no rVV10, a lower cutoff and fewer points, take the gap from r²SCAN+rVV10+U's 4.377 to 4.366 eV, which no error bar here covers. Against the gap of the spectrum's own bands, HSE06's lies 5.3470 − 4.3765 = 0.9705 eV higher. Moving all their empty levels up by that puts their least direct gap at 4.377 + 0.971 = 5.35 eV.

These are the gaps within each spin, from the levels of those two runs.

| Spin | r²SCAN+U (eV) | HSE06 (eV) | Change |
| --- | --- | --- | --- |
| 1 | 4.366 | 5.347 | +0.981 |
| 2 | 4.372 | 5.356 | +0.984 |

For an error bar both were run again on a 2×1×1 mesh. First r²SCAN+U, then HSE06:

```
 spin component 1
 k-point     1 :       0.0000    0.0000    0.0000
  band No.  band energies     occupation
     89       1.1837      1.00000
     90       1.2160      1.00000
     91       5.6813      0.00000
     92       5.7157      0.00000
```

```
 spin component 1
 k-point     1 :       0.0000    0.0000    0.0000
  band No.  band energies     occupation
     89       0.5318      1.00000
     90       0.5682      1.00000
     91       5.9928      0.00000
     92       6.0785      0.00000
```

Here the gaps are 5.6813 − 1.2160 = 4.465 eV and 5.9928 − 0.5682 = 5.425 eV, so the hybrid's change is +0.959 eV. HSE06's gaps on the two meshes differ by |5.3470 − 5.4246| = 0.0776 eV.

r²SCAN+U was also run with spinors and spin–orbit coupling, self-consistently on a 2×2×2 mesh with the points where the band edges lay without a U added, and with the spins along z. Without the coupling it gave edges that are already printed above. These are the edges with it, where each level holds one electron.

```
 k-point     1 :       0.0000    0.0000    0.0000
  band No.  band energies     occupation
    177       1.1858      1.00000
    178       1.1897      1.00000
    179       1.2025      1.00000
    180       1.2283      1.00000
    181       5.6819      0.00000
    182       5.6888      0.00000
    183       5.7143      0.00000
    184       5.7194      0.00000
 k-point     7 :       0.0000    0.5000    0.5000
  band No.  band energies     occupation
    177       1.1765      1.00000
    178       1.1985      1.00000
    179       1.2046      1.00000
    180       1.2175      1.00000
    181       5.5804      0.00000
    182       5.5852      0.00000
    183       5.7775      0.00000
    184       5.7829      0.00000
```

The gap goes from 5.5795 − 1.2139 = 4.366 eV to 5.5804 − 1.2283 = 4.352 eV, a change of -0.013 eV. Added to HSE06's gap, that gives 5.33 eV. The spectrum below leaves the coupling out.

#### Which transitions are allowed

A transition's oscillator strength along an axis is f = ΔE |r|² / (ħ²/2m), with r the dipole between its two states, read from VASP's file WAVEDER. It is added up over degenerate levels, for one spin. ħ²/2m is 3.810 eV Å². Here and below, physical constants are CODATA's. V1 is the highest filled band and C1 the lowest empty one. Here a transition counts as allowed if f reaches 0.05 along some axis, as forbidden if it stays under 0.001, and as weak in between. These are the lowest at the points of the further run, among those from at most the 11 highest filled bands to at most the 7 lowest empty ones, with r²SCAN+rVV10+U's own energies.

At (0, -0.333, 0.333):

| ΔE (eV) | Spin | From | To | r² along x, y, z (Å²) | f along x | f along y | f along z | Kind |
| --- | --- | --- | --- | --- | --- | --- | --- | --- |
| 4.377 | 2 | V1 (Mn d 61% and Cl p 38%) | C1 (Mn d 94%) | 0.0303, 0.0401, 0.0378 | 0.0348 | 0.0460 | 0.0434 | weak |
| 4.379 | 1 | V1 (Mn d 61% and Cl p 38%) | C1 (Mn d 94%) | 0.1404, 0.0209, 0.0251 | 0.1614 | 0.0241 | 0.0288 | allowed |
| 4.392 | 1 | V2 (Mn d 61% and Cl p 38%) | C1 (Mn d 94%) | 0.0127, 0.0030, 0.0036 | 0.0147 | 0.0034 | 0.0041 | weak |
| 4.407 | 2 | V2 (Mn d 61% and Cl p 38%) | C1 (Mn d 94%) | 0.1155, 0.0441, 0.0411 | 0.1336 | 0.0510 | 0.0476 | allowed |
| 4.442 | 1 | V3 (Mn d 61% and Cl p 38%) | C1 (Mn d 94%) | 0.0551, 0.0775, 0.0734 | 0.0642 | 0.0903 | 0.0855 | allowed |
| 4.443 | 2 | V3 (Mn d 61% and Cl p 38%) | C1 (Mn d 94%) | 0.0610, 0.0181, 0.0208 | 0.0712 | 0.0211 | 0.0242 | allowed |
| 4.535 | 2 | V1 (Mn d 61% and Cl p 38%) | C2 (Mn d 96%) | 0.0223, 0.0001, 0.0001 | 0.0266 | 0.0001 | 0.0002 | weak |
| 4.537 | 1 | V1 (Mn d 61% and Cl p 38%) | C2 (Mn d 96%) | 0.0034, 0.0005, 0.0002 | 0.0041 | 0.0006 | 0.0003 | weak |
| 4.550 | 1 | V2 (Mn d 61% and Cl p 38%) | C2 (Mn d 96%) | 0.0442, 0.0001, 0.0003 | 0.0528 | 0.0001 | 0.0003 | allowed |
| 4.564 | 2 | V2 (Mn d 61% and Cl p 38%) | C2 (Mn d 96%) | 0.0014, 0.0001, 0.0001 | 0.0017 | 0.0001 | 0.0001 | weak |
| 4.582 | 2 | V1 (Mn d 61% and Cl p 38%) | C3 (Mn d 97%) | 0.0004, 0.0014, 0.0009 | 0.0005 | 0.0016 | 0.0011 | weak |
| 4.583 | 1 | V1 (Mn d 61% and Cl p 38%) | C3 (Mn d 97%) | 0.0032, 0.0182, 0.0176 | 0.0038 | 0.0219 | 0.0211 | weak |

At Γ:

| ΔE (eV) | Spin | From | To | r² along x, y, z (Å²) | f along x | f along y | f along z | Kind |
| --- | --- | --- | --- | --- | --- | --- | --- | --- |
| 4.450 | 1 | V1 (Mn d 61% and Cl p 38%) | C1 (Mn d 92%) | 0.0000, 0.0000, 0.0000 | 0.0000 | 0.0000 | 0.0000 | forbidden |
| 4.462 | 2 | V1 (Mn d 61% and Cl p 38%) | C1 (Mn d 91%) | 0.0018, 0.0000, 0.0000 | 0.0021 | 0.0000 | 0.0000 | weak |
| 4.481 | 2 | V2 (Mn d 61% and Cl p 38%) | C1 (Mn d 91%) | 0.0001, 0.0000, 0.0000 | 0.0001 | 0.0000 | 0.0000 | forbidden |
| 4.482 | 1 | V2 (Mn d 62% and Cl p 37%) | C1 (Mn d 92%) | 0.0236, 0.0000, 0.0000 | 0.0278 | 0.0000 | 0.0000 | weak |
| 4.488 | 1 | V1 (Mn d 61% and Cl p 38%) | C2 (Mn d 94%) | 0.0001, 0.0000, 0.0000 | 0.0001 | 0.0000 | 0.0000 | forbidden |
| 4.494 | 2 | V1 (Mn d 61% and Cl p 38%) | C2 (Mn d 94%) | 0.0597, 0.0001, 0.0001 | 0.0705 | 0.0001 | 0.0001 | allowed |
| 4.513 | 2 | V2 (Mn d 61% and Cl p 38%) | C2 (Mn d 94%) | 0.0039, 0.0000, 0.0000 | 0.0046 | 0.0000 | 0.0000 | weak |
| 4.519 | 1 | V3 (Mn d 61% and Cl p 39%) | C1 (Mn d 92%) | 0.0009, 0.0000, 0.0000 | 0.0010 | 0.0000 | 0.0000 | weak |
| 4.520 | 1 | V2 (Mn d 62% and Cl p 37%) | C2 (Mn d 94%) | 0.1602, 0.0000, 0.0007 | 0.1900 | 0.0000 | 0.0008 | allowed |
| 4.531 | 2 | V3 (Mn d 61% and Cl p 38%) | C1 (Mn d 91%) | 0.0037, 0.0001, 0.0000 | 0.0044 | 0.0001 | 0.0000 | weak |
| 4.557 | 1 | V3 (Mn d 61% and Cl p 39%) | C2 (Mn d 94%) | 0.0063, 0.0000, 0.0001 | 0.0076 | 0.0000 | 0.0001 | weak |
| 4.562 | 2 | V3 (Mn d 61% and Cl p 38%) | C2 (Mn d 94%) | 0.1299, 0.0006, 0.0000 | 0.1556 | 0.0007 | 0.0000 | allowed |

The lowest transition, at (0, -0.333, 0.333), goes from Mn d 61% and Cl p 38% to Mn d 94%. It is weak, with f = 0.046 along y. The lowest allowed one at the points listed lies 0.002 eV higher, at (0, -0.333, 0.333).

#### The spectrum

These are rows of VASP's imaginary part, every 0.1 eV and then every 0.5, on the 4×3×3 mesh, from just under the gap, before any shift.

```
  frequency dependent IMAGINARY DIELECTRIC FUNCTION (independent particle, no local field effects) density-density
     E(ev)      X         Y         Z        XY        YZ        ZX
    4.100000    0.000000    0.000000    0.000000    0.000000    0.000000    0.000000
    4.200000    0.000000    0.000000    0.000000    0.000000    0.000000    0.000000
    4.300000    0.000000    0.000000    0.000000    0.000000    0.000000    0.000000
    4.400000    0.097386    0.057547    0.057778   -0.000289    0.057557    0.002396
    4.500000    1.061403    0.671282    0.673632    0.130988    0.665704    0.139124
    4.600000    0.914437    0.533815    0.518366   -0.110040    0.298856   -0.050110
    4.700000    0.503686    0.971949    0.910454    0.000559   -0.559548   -0.042487
    4.800000    0.085213    0.403448    0.396323   -0.028812   -0.287773   -0.024560
    4.900000    0.027162    0.231832    0.185907    0.007777   -0.180433   -0.011327
    5.000000    0.002608    0.003733    0.004268    0.000075   -0.002220   -0.000457
    5.100000    0.004396    0.003129    0.003121   -0.000349   -0.000531   -0.000611
    5.200000    0.014915    0.006689    0.007226   -0.000417   -0.000988   -0.002248
    5.300000    0.101070    0.080883    0.084815    0.004900    0.015981   -0.000349
    5.400000    0.093880    0.144204    0.141416   -0.028505   -0.042874    0.010816
    5.500000    0.181511    0.866425    0.868300    0.018750   -0.639588   -0.032582
    5.600000    0.090715    0.144764    0.157125   -0.001874   -0.051311   -0.018394
    5.700000    0.230374    0.190068    0.181521   -0.006095    0.071011   -0.010781
    5.800000    0.646967    1.074224    1.093003   -0.043854   -0.329858    0.008034
    5.900000    1.169827    2.561441    2.537813    0.021474   -1.292121   -0.040403
    6.000000    1.381112    1.792620    1.835699   -0.052269   -0.519414    0.025843
    6.100000    1.114919    1.212132    1.183839    0.041214   -0.061598   -0.030745
    6.200000    0.963482    0.872049    0.838475   -0.013956   -0.011581   -0.010156
    6.300000    1.757665    1.309550    1.244890    0.070283    0.475791    0.014628
    6.400000    1.976858    1.410425    1.358552    0.115501    0.432301    0.057056
    6.500000    2.402252    2.087210    2.055324   -0.044297    0.530164   -0.077585
    6.600000    2.265223    2.831591    2.878827   -0.060907   -0.316531    0.070512
    6.700000    3.782835    3.947493    3.886236   -0.044848   -0.052285    0.076771
    6.800000    2.790102    3.138044    2.952107    0.032660   -0.209793    0.011346
    6.900000    1.836511    2.005676    2.082566    0.101770   -0.376937    0.100137
    7.000000    2.225233    2.415917    2.381716   -0.006589   -0.122719    0.065954
    7.100000    1.921211    2.225935    2.261181    0.013909   -0.391076    0.012492
    7.200000    2.251638    2.572945    2.708813   -0.079124   -0.011150   -0.004630
    7.300000    2.748459    3.509019    3.505243   -0.188152   -0.451603   -0.050363
    7.400000    2.487991    3.149320    2.954305    0.070916   -0.688987   -0.047872
    7.500000    2.002432    2.666710    2.729444   -0.025136   -0.795896   -0.030132
    7.600000    2.011568    2.103952    2.152615   -0.081450   -0.312945   -0.013031
    7.700000    2.430645    2.594390    2.714068   -0.009632   -0.302942    0.034982
    7.800000    2.313270    2.465162    2.504457    0.015161   -0.033550    0.007121
    7.900000    2.732001    4.171216    4.002950    0.140160   -0.883577   -0.011852
    8.000000    2.729206    2.821100    2.738413   -0.166920   -0.119863   -0.145307
    8.100000    2.793359    2.727821    2.692998   -0.003425    0.043803   -0.023036
    8.200000    2.383513    2.844131    2.830311    0.057492   -0.445683    0.012895
    8.300000    2.517815    2.977586    2.949476    0.092964   -0.387821    0.045264
    8.400000    3.047608    3.260347    3.284211    0.005738   -0.132423   -0.017086
    8.500000    3.600109    3.620858    3.636212   -0.074642   -0.298159   -0.077774
    8.600000    3.674705    4.434705    4.467945   -0.056296   -0.821870   -0.066329
    8.700000    3.494838    4.094451    4.175308    0.155785   -0.478821    0.245687
    8.800000    3.311227    3.412614    3.410259    0.071275   -0.108697    0.028840
    8.900000    3.468604    3.183823    3.167526    0.064750    0.392136    0.064877
    9.000000    3.941975    3.400983    3.404168   -0.061424    0.615056   -0.048070
    9.100000    4.177386    3.641422    3.569476    0.130602    0.746904    0.081897
    9.200000    4.129896    3.674550    3.614342    0.129702    0.695642    0.138147
    9.300000    4.067797    3.496369    3.523128    0.043204    0.612386    0.050923
    9.400000    4.195966    3.719553    3.684460   -0.030107    0.547052   -0.030613
    9.500000    4.340856    3.453516    3.445299   -0.051289    0.554103   -0.030594
    9.600000    4.238863    3.261828    3.281100   -0.044560    0.597291   -0.031992
    9.700000    4.215502    3.337565    3.270980   -0.029998    0.611870    0.016470
    9.800000    4.133850    3.869924    3.782879    0.016197    0.530185    0.037622
    9.900000    4.028520    3.915808    3.986208   -0.000521    0.177055   -0.021073
   10.000000    3.881811    3.937667    3.943127    0.008775   -0.142032   -0.022648
   10.100000    4.406852    3.922863    3.944576   -0.007018    0.067448   -0.025660
   10.200000    4.239695    3.639895    3.517494    0.032294    0.655477    0.023980
   10.300000    4.478177    3.775164    3.674819    0.066399    0.894135    0.054692
   10.400000    3.978674    3.402192    3.404369   -0.105068    0.372867   -0.112761
   10.500000    3.573621    2.979321    2.931433    0.024931    0.281755   -0.006261
   10.600000    3.020478    2.836760    2.824572    0.074814    0.291412    0.063879
   10.700000    3.148459    3.034105    3.046231    0.031731    0.080118    0.040454
   10.800000    3.510211    3.359461    3.342922   -0.010114   -0.100958   -0.014739
   10.900000    2.961105    3.136826    3.168818   -0.029987   -0.098957   -0.009544
   11.000000    3.082926    3.244617    3.255209    0.015490   -0.207350    0.018512
   11.100000    3.081869    3.282203    3.286880    0.058709   -0.252676    0.037949
   11.200000    3.223111    3.474195    3.488399    0.051599   -0.528619    0.026047
   11.300000    2.928207    3.644608    3.636411   -0.030607   -0.524331   -0.018282
   11.400000    2.901802    3.457368    3.412529   -0.049549   -0.291967   -0.071445
   11.500000    2.996854    3.392811    3.408208   -0.050475   -0.426162   -0.061776
   11.600000    3.115535    3.356498    3.466590   -0.053380   -0.106907    0.011005
   11.700000    3.165942    3.256926    3.258257    0.012784    0.042927    0.022059
   11.800000    3.342784    3.328367    3.367321    0.030244    0.045463    0.022774
   11.900000    3.121107    2.999171    2.988586    0.084554    0.015441    0.075202
   12.000000    3.063562    2.858081    2.786881    0.071009    0.106252    0.033235
   12.100000    3.094772    3.268193    3.156062   -0.091149   -0.088120   -0.137272
   12.200000    3.339843    3.888500    3.818103    0.053894   -0.369661   -0.025732
   12.300000    3.636125    4.247329    4.210543    0.099651   -0.515600    0.029270
   12.400000    4.023744    4.556350    4.596898   -0.007183   -0.515344   -0.016125
   12.500000    4.033032    4.203665    4.247902   -0.001853   -0.297837   -0.030874
   12.600000    4.058835    4.310575    4.316911   -0.001871   -0.284714   -0.035995
   12.700000    4.171495    4.409271    4.428283   -0.099620   -0.231773   -0.091899
   12.800000    4.400410    4.426507    4.441021   -0.051097   -0.122438   -0.032190
   12.900000    3.947468    4.221065    4.173299    0.141441    0.102816    0.174365
   13.000000    4.300485    3.977966    4.025320    0.037722    0.305780    0.052938
   13.100000    4.195464    3.827125    3.786341   -0.019765    0.463605   -0.009270
   13.200000    3.869039    3.610006    3.599233   -0.028926    0.203633    0.008565
   13.300000    3.848375    3.812255    3.767843   -0.017755    0.027064   -0.050188
   13.400000    3.984746    3.867021    3.858110   -0.040089    0.025367   -0.070125
   13.500000    4.272458    3.945535    3.937307    0.080133    0.314150    0.090289
   13.600000    3.657728    3.506853    3.498660    0.006281    0.275926    0.000609
   13.700000    3.730929    3.480298    3.437050   -0.014527    0.321023    0.012074
   13.800000    3.566505    3.026961    3.031541   -0.009291    0.234288    0.001728
   13.900000    3.142297    3.026022    2.973230   -0.027239    0.156061   -0.040042
   14.000000    3.103594    2.891947    2.934448   -0.002545    0.270169   -0.009659
   14.100000    3.175163    2.959516    2.922219   -0.011944    0.181245   -0.036850
   14.200000    3.353395    3.348528    3.268754   -0.053156    0.012337   -0.054710
   14.300000    3.666573    3.765877    3.780654    0.135506    0.382915    0.098611
   14.500000    2.913867    3.179495    3.162005    0.027548   -0.302312    0.014105
   15.000000    2.328650    2.119399    2.120261   -0.072154    0.090540   -0.081021
   15.500000    2.087922    1.837028    1.905501   -0.048627   -0.025782   -0.053937
   16.000000    1.412061    1.479758    1.473052   -0.017497   -0.104562   -0.000947
   16.500000    1.070867    1.098897    1.092944   -0.006061   -0.080362    0.005281
   17.000000    0.893101    1.073135    1.048535    0.011097   -0.152350    0.007876
   17.500000    1.052994    1.013223    1.017940    0.031420    0.007103    0.021185
   18.000000    1.011247    1.021512    1.027267   -0.039380   -0.092746   -0.024632
   18.500000    0.732140    0.860954    0.862571    0.025943   -0.058407    0.019265
   19.000000    0.839417    0.815368    0.814951    0.009520    0.031456    0.007874
   19.500000    0.966434    0.870251    0.857143    0.001348   -0.009266    0.000733
   20.000000    0.750456    0.774145    0.778689   -0.016736   -0.048744   -0.016378
   20.500000    0.560860    0.542568    0.537421   -0.005537   -0.007100   -0.010992
   21.000000    0.618261    0.624949    0.611802    0.005889    0.075527    0.001855
   21.500000    0.359155    0.373701    0.378904    0.000186    0.019873    0.000351
   22.000000    0.307679    0.312957    0.317498    0.008350   -0.006006    0.012629
   22.500000    0.277726    0.259939    0.264760   -0.000691    0.012931    0.001743
   23.000000    0.204399    0.225764    0.228360    0.000250   -0.013450   -0.002353
```

Every transition under 30 eV was moved up by the 0.971 eV that brings the gap to HSE06's, with its dipole kept, and ε₁ was found again. That takes the mean static permittivity from 3.20 to 3.01, with principal values from 2.98 to 3.06.

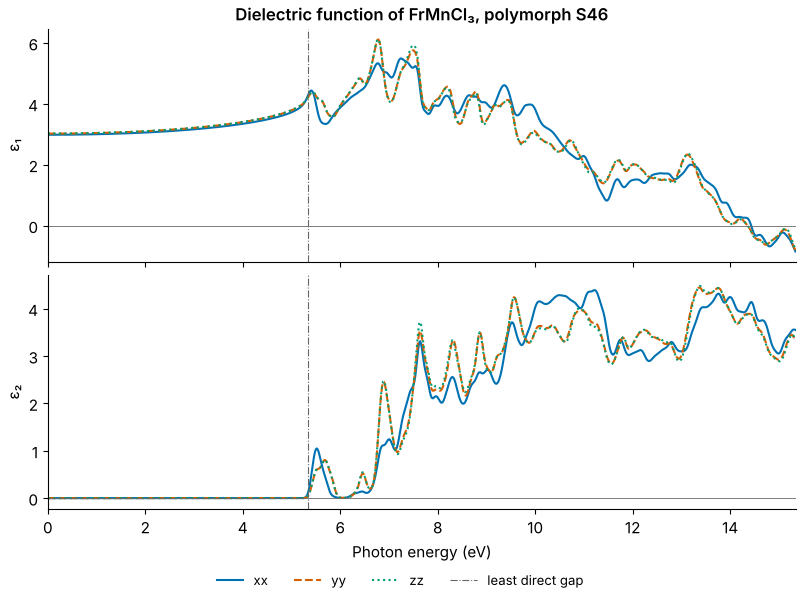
The real (top) and imaginary (bottom) diagonal parts of the dielectric tensor from independent transitions in r²SCAN+rVV10+U, moved up by 0.97 eV to HSE06's gap, smoothed by 0.05 eV.

The table gives the tensor that results, in the axes above, each value as a mean over 0.02 eV. The complex index is n + ik = √ε, the absorption coefficient is α = 4πk/λ, and the reflectance face on is |(√ε − 1)/(√ε + 1)|². In the table n, k and α are those of the mean of the tensor's diagonal, and R is the mean over its three principal polarisations.

| Energy (eV) | ε₁ xx | ε₁ yy | ε₁ zz | ε₁ xy | ε₁ xz | ε₁ yz | ε₂ xx | ε₂ yy | ε₂ zz | ε₂ xy | ε₂ xz | ε₂ yz | n | k | α (1/µm) | R (%) |
| --- | --- | --- | --- | --- | --- | --- | --- | --- | --- | --- | --- | --- | --- | --- | --- | --- |
| 0.0 | 2.98 | 3.02 | 3.02 | 0.00 | 0.00 | -0.04 | 0.00 | 0.00 | 0.00 | 0.00 | 0.00 | 0.00 | 1.735 | 0.000 | 0.00 | 7.2 |
| 0.5 | 2.99 | 3.03 | 3.03 | 0.00 | 0.00 | -0.04 | 0.00 | 0.00 | 0.00 | 0.00 | 0.00 | 0.00 | 1.736 | 0.000 | 0.00 | 7.2 |
| 1.0 | 3.00 | 3.04 | 3.04 | 0.00 | 0.00 | -0.04 | 0.00 | 0.00 | 0.00 | 0.00 | 0.00 | 0.00 | 1.740 | 0.000 | 0.00 | 7.3 |
| 1.5 | 3.02 | 3.06 | 3.07 | 0.00 | 0.00 | -0.04 | 0.00 | 0.00 | 0.00 | 0.00 | 0.00 | 0.00 | 1.747 | 0.000 | 0.00 | 7.4 |
| 2.0 | 3.06 | 3.10 | 3.10 | 0.00 | 0.00 | -0.04 | 0.00 | 0.00 | 0.00 | 0.00 | 0.00 | 0.00 | 1.757 | 0.000 | 0.00 | 7.5 |
| 2.5 | 3.10 | 3.15 | 3.15 | 0.00 | 0.00 | -0.05 | 0.00 | 0.00 | 0.00 | 0.00 | 0.00 | 0.00 | 1.770 | 0.000 | 0.00 | 7.7 |
| 3.0 | 3.16 | 3.21 | 3.21 | 0.00 | 0.00 | -0.05 | 0.00 | 0.00 | 0.00 | 0.00 | 0.00 | 0.00 | 1.787 | 0.000 | 0.00 | 8.0 |
| 3.5 | 3.24 | 3.29 | 3.29 | 0.00 | 0.00 | -0.06 | 0.00 | 0.00 | 0.00 | 0.00 | 0.00 | 0.00 | 1.810 | 0.000 | 0.00 | 8.3 |
| 4.0 | 3.34 | 3.40 | 3.40 | 0.00 | 0.00 | -0.06 | 0.00 | 0.00 | 0.00 | 0.00 | 0.00 | 0.00 | 1.839 | 0.000 | 0.00 | 8.7 |
| 4.4 | 3.45 | 3.52 | 3.52 | 0.00 | 0.00 | -0.07 | 0.00 | 0.00 | 0.00 | 0.00 | 0.00 | 0.00 | 1.870 | 0.000 | 0.00 | 9.2 |
| 4.5 | 3.49 | 3.55 | 3.55 | 0.00 | 0.00 | -0.07 | 0.00 | 0.00 | 0.00 | 0.00 | 0.00 | 0.00 | 1.879 | 0.000 | 0.00 | 9.3 |
| 4.6 | 3.52 | 3.59 | 3.59 | 0.00 | 0.00 | -0.07 | 0.00 | 0.00 | 0.00 | 0.00 | 0.00 | 0.00 | 1.889 | 0.000 | 0.00 | 9.5 |
| 4.7 | 3.56 | 3.63 | 3.63 | 0.00 | 0.00 | -0.07 | 0.00 | 0.00 | 0.00 | 0.00 | 0.00 | 0.00 | 1.899 | 0.000 | 0.00 | 9.6 |
| 4.8 | 3.61 | 3.67 | 3.68 | 0.00 | 0.00 | -0.07 | 0.00 | 0.00 | 0.00 | 0.00 | 0.00 | 0.00 | 1.911 | 0.000 | 0.00 | 9.8 |
| 4.9 | 3.66 | 3.73 | 3.73 | 0.00 | 0.00 | -0.07 | 0.00 | 0.00 | 0.00 | 0.00 | 0.00 | 0.00 | 1.925 | 0.000 | 0.00 | 10.0 |
| 5.0 | 3.72 | 3.78 | 3.79 | 0.00 | 0.00 | -0.07 | 0.00 | 0.00 | 0.00 | 0.00 | 0.00 | 0.00 | 1.940 | 0.000 | 0.00 | 10.2 |
| 5.1 | 3.80 | 3.86 | 3.86 | 0.00 | 0.00 | -0.07 | 0.00 | 0.00 | 0.00 | 0.00 | 0.00 | 0.00 | 1.959 | 0.000 | 0.00 | 10.5 |
| 5.2 | 3.90 | 3.95 | 3.96 | 0.00 | 0.01 | -0.06 | 0.00 | 0.00 | 0.00 | 0.00 | 0.00 | 0.00 | 1.984 | 0.000 | 0.00 | 10.9 |
| 5.3 | 4.09 | 4.09 | 4.10 | 0.01 | 0.02 | -0.01 | 0.00 | 0.00 | 0.00 | 0.00 | 0.00 | 0.00 | 2.024 | 0.000 | 0.00 | 11.5 |
| 5.4 | 4.58 | 4.39 | 4.40 | 0.06 | 0.07 | 0.14 | 0.38 | 0.16 | 0.16 | 0.04 | 0.05 | 0.16 | 2.112 | 0.055 | 3.01 | 12.8 |
| 5.5 | 4.05 | 4.24 | 4.25 | -0.13 | -0.12 | -0.27 | 1.25 | 0.70 | 0.72 | 0.09 | 0.11 | 0.70 | 2.055 | 0.216 | 12.05 | 12.7 |
| 5.6 | 3.33 | 4.16 | 4.16 | 0.00 | -0.07 | -0.95 | 0.78 | 0.55 | 0.56 | -0.03 | -0.01 | -0.07 | 1.978 | 0.159 | 9.00 | 10.9 |
| 5.7 | 3.34 | 3.79 | 3.84 | -0.05 | -0.06 | -0.26 | 0.46 | 0.99 | 0.98 | -0.06 | -0.08 | -0.46 | 1.924 | 0.211 | 12.17 | 10.5 |
| 5.8 | 3.50 | 3.69 | 3.69 | 0.04 | 0.03 | -0.21 | 0.06 | 0.60 | 0.58 | -0.01 | -0.01 | -0.53 | 1.907 | 0.108 | 6.35 | 10.0 |
| 5.9 | 3.71 | 3.59 | 3.61 | 0.01 | 0.02 | 0.11 | 0.02 | 0.07 | 0.07 | 0.00 | 0.00 | -0.05 | 1.907 | 0.014 | 0.81 | 9.7 |
| 6.0 | 3.88 | 3.95 | 3.96 | 0.00 | 0.01 | -0.08 | 0.00 | 0.00 | 0.00 | 0.00 | 0.00 | 0.00 | 1.982 | 0.001 | 0.03 | 10.8 |
| 6.1 | 4.02 | 4.16 | 4.17 | 0.00 | 0.00 | -0.14 | 0.01 | 0.00 | 0.00 | 0.00 | 0.00 | 0.00 | 2.030 | 0.001 | 0.07 | 11.5 |
| 6.2 | 4.19 | 4.38 | 4.39 | 0.00 | 0.00 | -0.19 | 0.03 | 0.01 | 0.01 | 0.00 | 0.00 | 0.00 | 2.079 | 0.005 | 0.29 | 12.3 |
| 6.3 | 4.29 | 4.60 | 4.63 | -0.01 | 0.01 | -0.30 | 0.12 | 0.12 | 0.14 | 0.01 | 0.01 | 0.01 | 2.123 | 0.030 | 1.90 | 12.9 |
| 6.4 | 4.44 | 4.97 | 5.02 | 0.00 | 0.00 | -0.54 | 0.12 | 0.30 | 0.31 | -0.03 | 0.02 | -0.19 | 2.194 | 0.055 | 3.57 | 14.0 |
| 6.5 | 4.50 | 4.40 | 4.37 | -0.01 | -0.01 | 0.11 | 0.10 | 0.50 | 0.46 | 0.00 | -0.04 | -0.34 | 2.105 | 0.083 | 5.48 | 12.8 |
| 6.6 | 4.82 | 4.97 | 4.97 | 0.00 | 0.00 | -0.15 | 0.12 | 0.18 | 0.18 | 0.00 | -0.01 | -0.05 | 2.219 | 0.037 | 2.46 | 14.3 |
| 6.7 | 5.20 | 5.67 | 5.70 | -0.02 | 0.00 | -0.50 | 0.33 | 0.26 | 0.25 | -0.02 | -0.02 | 0.07 | 2.351 | 0.059 | 3.99 | 16.2 |
| 6.8 | 5.49 | 6.44 | 6.44 | 0.04 | -0.01 | -1.04 | 0.96 | 1.60 | 1.62 | -0.01 | 0.00 | -0.71 | 2.490 | 0.279 | 19.23 | 18.6 |
| 6.9 | 4.94 | 4.81 | 4.88 | 0.00 | 0.01 | 0.12 | 0.95 | 2.74 | 2.70 | 0.05 | -0.08 | -1.66 | 2.258 | 0.471 | 32.97 | 17.4 |
| 7.0 | 4.91 | 4.17 | 4.12 | 0.04 | -0.02 | 0.74 | 1.36 | 1.89 | 1.84 | -0.02 | -0.01 | -0.54 | 2.135 | 0.397 | 28.19 | 14.9 |
| 7.1 | 4.84 | 4.19 | 4.17 | -0.02 | 0.05 | 0.61 | 0.96 | 1.03 | 1.03 | 0.01 | 0.00 | 0.02 | 2.111 | 0.238 | 17.14 | 13.2 |
| 7.2 | 5.54 | 4.87 | 4.87 | 0.03 | 0.03 | 0.64 | 1.16 | 0.84 | 0.80 | -0.02 | -0.03 | 0.15 | 2.266 | 0.206 | 15.02 | 15.3 |
| 7.3 | 5.36 | 5.15 | 5.18 | 0.04 | 0.06 | 0.21 | 1.87 | 1.41 | 1.34 | 0.07 | 0.00 | 0.51 | 2.311 | 0.333 | 24.64 | 16.6 |
| 7.4 | 5.42 | 5.50 | 5.58 | -0.07 | 0.00 | -0.05 | 2.16 | 1.55 | 1.48 | 0.09 | 0.03 | 0.48 | 2.373 | 0.364 | 27.31 | 17.6 |
| 7.5 | 5.01 | 5.84 | 6.01 | -0.09 | 0.07 | -0.61 | 2.31 | 2.39 | 2.44 | -0.05 | -0.02 | 0.30 | 2.421 | 0.492 | 37.42 | 19.0 |
| 7.6 | 5.37 | 5.66 | 5.88 | -0.19 | -0.13 | -0.41 | 3.66 | 3.40 | 3.64 | -0.22 | -0.13 | -0.47 | 2.481 | 0.719 | 55.40 | 21.4 |
| 7.7 | 3.47 | 3.59 | 3.55 | 0.10 | 0.05 | -0.22 | 2.55 | 2.85 | 2.87 | 0.00 | 0.11 | -0.08 | 2.003 | 0.687 | 53.64 | 15.6 |
| 7.8 | 3.47 | 3.62 | 3.70 | 0.07 | 0.02 | -0.33 | 2.63 | 2.84 | 2.96 | -0.08 | 0.05 | -0.31 | 2.020 | 0.695 | 54.94 | 15.8 |
| 7.9 | 4.04 | 4.15 | 4.15 | -0.06 | -0.04 | -0.06 | 2.01 | 2.22 | 2.27 | 0.07 | 0.07 | -0.37 | 2.094 | 0.517 | 41.43 | 14.9 |
| 8.0 | 3.87 | 4.08 | 4.08 | -0.04 | -0.06 | -0.25 | 2.17 | 2.27 | 2.40 | -0.03 | 0.05 | -0.28 | 2.077 | 0.550 | 44.58 | 14.9 |
| 8.1 | 4.15 | 4.43 | 4.43 | -0.03 | -0.02 | 0.01 | 1.90 | 2.26 | 2.27 | 0.01 | 0.03 | -0.30 | 2.142 | 0.500 | 41.07 | 15.4 |
| 8.2 | 4.27 | 4.56 | 4.52 | -0.07 | -0.09 | -0.36 | 2.32 | 2.60 | 2.71 | -0.14 | -0.02 | -0.09 | 2.188 | 0.582 | 48.35 | 16.6 |
| 8.3 | 3.89 | 4.14 | 3.94 | 0.19 | -0.11 | -0.45 | 2.63 | 3.49 | 3.61 | -0.13 | -0.01 | -0.96 | 2.136 | 0.759 | 63.84 | 17.8 |
| 8.4 | 3.56 | 3.34 | 3.42 | 0.00 | 0.03 | 0.12 | 2.20 | 2.89 | 2.79 | 0.06 | -0.05 | -0.63 | 1.970 | 0.667 | 56.78 | 15.1 |
| 8.5 | 3.86 | 3.22 | 3.23 | -0.02 | 0.00 | 0.51 | 1.95 | 2.31 | 2.38 | -0.04 | -0.05 | -0.55 | 1.940 | 0.570 | 49.12 | 13.9 |
| 8.6 | 4.28 | 4.01 | 4.02 | 0.05 | 0.06 | 0.33 | 2.08 | 2.13 | 2.23 | -0.05 | 0.01 | -0.32 | 2.089 | 0.514 | 44.79 | 14.9 |
| 8.7 | 4.21 | 4.21 | 4.11 | 0.05 | 0.00 | 0.26 | 2.53 | 2.75 | 2.68 | -0.04 | -0.10 | -0.22 | 2.136 | 0.621 | 54.76 | 16.5 |
| 8.8 | 4.40 | 4.82 | 4.76 | 0.03 | 0.05 | -0.21 | 2.53 | 2.88 | 3.03 | -0.01 | 0.09 | -0.28 | 2.247 | 0.625 | 55.79 | 17.8 |
| 8.9 | 3.94 | 3.05 | 3.00 | -0.05 | -0.04 | 0.65 | 2.53 | 3.47 | 3.40 | 0.06 | 0.00 | -0.50 | 1.988 | 0.789 | 71.15 | 17.3 |
| 9.0 | 4.03 | 3.50 | 3.49 | 0.06 | 0.03 | 0.43 | 2.75 | 2.72 | 2.65 | -0.14 | -0.15 | -0.03 | 2.029 | 0.667 | 60.85 | 15.7 |
| 9.1 | 3.76 | 3.66 | 3.69 | 0.12 | 0.11 | 0.00 | 2.62 | 2.53 | 2.54 | 0.06 | 0.03 | -0.18 | 2.025 | 0.632 | 58.31 | 15.2 |
| 9.2 | 4.11 | 4.12 | 4.11 | 0.07 | 0.04 | 0.14 | 2.32 | 3.06 | 3.10 | 0.06 | 0.07 | -0.58 | 2.133 | 0.662 | 61.73 | 16.9 |
| 9.3 | 4.54 | 3.96 | 3.95 | -0.05 | -0.02 | 0.50 | 2.58 | 2.95 | 2.94 | 0.03 | 0.01 | -0.32 | 2.141 | 0.659 | 62.12 | 17.1 |
| 9.4 | 4.66 | 4.08 | 4.08 | -0.04 | -0.03 | 0.28 | 3.23 | 3.32 | 3.34 | 0.00 | -0.03 | -0.17 | 2.199 | 0.750 | 71.44 | 18.6 |
| 9.5 | 4.19 | 4.21 | 4.18 | 0.07 | 0.09 | 0.08 | 3.78 | 3.93 | 3.92 | -0.07 | -0.05 | -0.51 | 2.226 | 0.871 | 83.88 | 20.3 |
| 9.6 | 3.45 | 2.92 | 2.91 | 0.12 | 0.13 | 0.74 | 3.39 | 4.18 | 4.09 | -0.01 | -0.01 | -0.65 | 2.008 | 0.968 | 94.18 | 20.0 |
| 9.7 | 3.56 | 2.48 | 2.45 | 0.00 | -0.04 | 1.09 | 3.23 | 3.71 | 3.72 | 0.14 | 0.11 | -0.31 | 1.920 | 0.925 | 90.95 | 19.1 |
| 9.8 | 3.99 | 2.80 | 2.75 | -0.04 | -0.01 | 1.20 | 3.48 | 3.46 | 3.45 | 0.05 | 0.01 | -0.06 | 1.985 | 0.872 | 86.64 | 18.8 |
| 9.9 | 4.01 | 3.03 | 3.01 | -0.07 | -0.06 | 0.97 | 3.67 | 3.30 | 3.34 | 0.00 | 0.01 | 0.35 | 2.019 | 0.851 | 85.41 | 18.1 |
| 10.0 | 3.87 | 3.18 | 3.09 | 0.08 | 0.05 | 0.82 | 4.11 | 3.60 | 3.61 | -0.06 | -0.05 | 0.68 | 2.055 | 0.918 | 93.06 | 19.1 |
| 10.1 | 3.40 | 2.87 | 2.86 | 0.02 | 0.05 | 0.49 | 4.19 | 3.63 | 3.57 | 0.12 | 0.10 | 0.76 | 1.988 | 0.954 | 97.67 | 19.0 |
| 10.2 | 3.22 | 2.73 | 2.72 | -0.06 | -0.05 | 0.28 | 4.06 | 3.59 | 3.54 | 0.09 | 0.12 | 0.67 | 1.950 | 0.957 | 98.89 | 18.8 |
| 10.3 | 3.16 | 2.77 | 2.76 | -0.10 | -0.10 | 0.11 | 4.12 | 3.60 | 3.61 | 0.01 | 0.02 | 0.50 | 1.956 | 0.965 | 100.75 | 19.0 |
| 10.4 | 2.99 | 2.45 | 2.44 | -0.05 | -0.05 | 0.19 | 4.27 | 3.70 | 3.67 | 0.00 | -0.01 | 0.60 | 1.912 | 1.014 | 106.89 | 19.5 |
| 10.5 | 2.75 | 2.45 | 2.46 | -0.03 | -0.03 | 0.08 | 4.30 | 3.44 | 3.46 | -0.06 | -0.04 | 0.47 | 1.881 | 0.992 | 105.60 | 18.9 |
| 10.6 | 2.61 | 2.58 | 2.52 | 0.04 | 0.03 | 0.11 | 4.27 | 3.23 | 3.23 | 0.00 | 0.00 | 0.68 | 1.867 | 0.958 | 102.90 | 18.1 |
| 10.7 | 2.36 | 2.89 | 2.84 | 0.02 | -0.01 | -0.15 | 4.18 | 3.49 | 3.39 | -0.03 | -0.01 | 0.60 | 1.905 | 0.968 | 104.93 | 18.8 |
| 10.8 | 2.27 | 2.60 | 2.72 | 0.03 | -0.03 | -0.39 | 4.16 | 3.90 | 3.91 | 0.04 | 0.04 | 0.44 | 1.904 | 1.048 | 114.67 | 20.2 |
| 10.9 | 2.14 | 2.34 | 2.29 | 0.02 | -0.01 | -0.39 | 4.03 | 4.03 | 4.08 | 0.04 | -0.02 | -0.02 | 1.856 | 1.090 | 120.42 | 20.6 |
| 11.0 | 2.40 | 2.05 | 2.01 | -0.03 | -0.02 | 0.12 | 4.12 | 3.99 | 3.98 | 0.00 | -0.04 | -0.06 | 1.833 | 1.099 | 122.54 | 20.6 |
| 11.1 | 1.96 | 1.77 | 1.64 | -0.01 | 0.02 | 0.43 | 4.41 | 3.81 | 3.74 | -0.01 | -0.01 | 0.32 | 1.754 | 1.136 | 127.79 | 21.0 |
| 11.2 | 1.79 | 1.82 | 1.84 | 0.00 | -0.03 | 0.14 | 4.46 | 3.71 | 3.62 | 0.04 | 0.01 | 0.76 | 1.753 | 1.121 | 127.24 | 20.4 |
| 11.3 | 1.16 | 1.47 | 1.52 | -0.06 | -0.06 | -0.46 | 4.27 | 3.61 | 3.54 | -0.04 | -0.05 | 0.75 | 1.648 | 1.155 | 132.26 | 21.0 |
| 11.4 | 1.00 | 1.32 | 1.34 | 0.07 | 0.06 | -0.50 | 4.02 | 3.33 | 3.32 | -0.09 | -0.08 | 0.34 | 1.578 | 1.127 | 130.19 | 20.4 |
| 11.5 | 0.73 | 1.55 | 1.58 | 0.05 | 0.05 | -0.46 | 3.21 | 2.84 | 2.79 | 0.03 | 0.00 | 0.26 | 1.500 | 0.982 | 114.45 | 17.3 |
| 11.6 | 1.30 | 1.94 | 1.98 | -0.01 | 0.01 | -0.56 | 2.93 | 2.78 | 2.78 | 0.06 | 0.06 | 0.23 | 1.590 | 0.890 | 104.60 | 15.7 |
| 11.7 | 1.64 | 2.19 | 2.21 | -0.03 | -0.04 | -0.61 | 3.28 | 3.15 | 3.14 | 0.00 | -0.01 | 0.03 | 1.701 | 0.938 | 111.29 | 17.1 |
| 11.8 | 1.16 | 2.01 | 2.06 | 0.00 | 0.01 | -0.57 | 3.24 | 3.52 | 3.53 | 0.05 | 0.03 | -0.28 | 1.672 | 1.026 | 122.73 | 18.7 |
| 11.9 | 1.40 | 1.79 | 1.80 | -0.03 | -0.03 | -0.33 | 2.97 | 3.00 | 3.02 | -0.03 | -0.02 | -0.01 | 1.595 | 0.938 | 113.15 | 16.3 |
| 12.0 | 1.48 | 1.99 | 1.99 | 0.03 | 0.01 | -0.45 | 3.06 | 3.28 | 3.27 | 0.00 | 0.02 | -0.21 | 1.659 | 0.965 | 117.34 | 17.2 |
| 12.1 | 1.51 | 2.05 | 2.05 | -0.01 | -0.01 | -0.47 | 3.10 | 3.50 | 3.52 | 0.07 | 0.06 | -0.35 | 1.692 | 0.997 | 122.23 | 18.0 |
| 12.2 | 1.36 | 1.81 | 1.82 | -0.09 | -0.08 | -0.17 | 3.21 | 3.51 | 3.56 | -0.03 | 0.00 | -0.52 | 1.655 | 1.035 | 127.94 | 18.4 |
| 12.3 | 1.45 | 1.58 | 1.54 | -0.04 | -0.08 | 0.10 | 2.86 | 3.60 | 3.56 | -0.04 | -0.05 | -0.41 | 1.612 | 1.036 | 129.18 | 18.3 |
| 12.4 | 1.69 | 1.58 | 1.59 | -0.01 | 0.00 | 0.01 | 2.92 | 3.39 | 3.38 | -0.08 | -0.10 | -0.31 | 1.618 | 0.999 | 125.52 | 17.5 |
| 12.5 | 1.70 | 1.52 | 1.54 | 0.05 | 0.08 | 0.25 | 3.02 | 3.33 | 3.33 | -0.03 | -0.02 | -0.37 | 1.610 | 1.002 | 126.99 | 17.7 |
| 12.6 | 1.72 | 1.47 | 1.42 | 0.06 | 0.05 | 0.25 | 3.15 | 3.26 | 3.34 | -0.05 | 0.01 | 0.04 | 1.601 | 1.014 | 129.54 | 17.9 |
| 12.7 | 1.70 | 1.54 | 1.54 | 0.06 | 0.03 | 0.08 | 3.17 | 3.23 | 3.26 | 0.03 | 0.03 | 0.03 | 1.610 | 1.000 | 128.70 | 17.6 |
| 12.8 | 1.60 | 1.42 | 1.36 | 0.03 | 0.03 | 0.02 | 3.44 | 3.32 | 3.34 | 0.02 | 0.05 | 0.04 | 1.601 | 1.051 | 136.36 | 18.6 |
| 12.9 | 1.53 | 1.58 | 1.48 | 0.00 | -0.06 | 0.03 | 3.15 | 2.96 | 2.91 | 0.09 | 0.07 | 0.08 | 1.566 | 0.960 | 125.51 | 16.5 |
| 13.0 | 1.68 | 2.05 | 2.00 | -0.09 | -0.12 | -0.18 | 3.10 | 2.95 | 2.88 | 0.01 | 0.00 | 0.11 | 1.650 | 0.902 | 118.81 | 15.9 |
| 13.1 | 1.85 | 2.38 | 2.39 | 0.05 | 0.01 | -0.32 | 3.06 | 3.44 | 3.32 | -0.07 | -0.11 | -0.14 | 1.754 | 0.932 | 123.81 | 17.1 |
| 13.2 | 2.04 | 2.27 | 2.32 | 0.06 | 0.07 | -0.27 | 3.48 | 4.07 | 4.01 | 0.10 | 0.02 | -0.42 | 1.824 | 1.057 | 141.36 | 19.7 |
| 13.3 | 1.97 | 1.86 | 1.95 | -0.07 | -0.02 | 0.00 | 3.65 | 4.37 | 4.33 | 0.08 | 0.02 | -0.58 | 1.798 | 1.144 | 154.19 | 21.2 |
| 13.4 | 1.68 | 1.29 | 1.35 | -0.06 | -0.02 | 0.27 | 4.08 | 4.50 | 4.54 | -0.03 | -0.01 | -0.50 | 1.739 | 1.258 | 170.88 | 23.4 |
| 13.5 | 1.46 | 1.24 | 1.23 | -0.03 | -0.02 | 0.30 | 4.01 | 4.26 | 4.29 | 0.00 | -0.02 | -0.26 | 1.687 | 1.240 | 169.70 | 23.0 |
| 13.6 | 1.36 | 1.00 | 0.97 | -0.07 | -0.05 | 0.35 | 4.14 | 4.27 | 4.27 | -0.06 | -0.10 | -0.28 | 1.656 | 1.277 | 176.01 | 23.8 |
| 13.7 | 1.26 | 0.83 | 0.82 | 0.04 | 0.09 | 0.45 | 4.25 | 4.42 | 4.42 | -0.10 | -0.07 | -0.21 | 1.650 | 1.323 | 183.68 | 24.9 |
| 13.8 | 0.75 | 0.47 | 0.45 | 0.15 | 0.14 | 0.56 | 4.39 | 4.52 | 4.51 | 0.03 | 0.01 | -0.05 | 1.591 | 1.405 | 196.59 | 27.0 |
| 13.9 | 0.84 | 0.17 | 0.19 | -0.03 | -0.02 | 0.54 | 4.08 | 4.16 | 4.17 | 0.14 | 0.17 | 0.16 | 1.509 | 1.370 | 193.02 | 26.5 |
| 14.0 | 0.55 | 0.12 | 0.07 | -0.08 | -0.07 | 0.41 | 4.33 | 3.95 | 3.97 | 0.00 | 0.01 | 0.38 | 1.473 | 1.386 | 196.72 | 27.0 |
| 14.1 | 0.20 | 0.03 | 0.03 | -0.03 | -0.01 | 0.07 | 4.06 | 3.68 | 3.69 | -0.03 | 0.00 | 0.44 | 1.396 | 1.364 | 195.00 | 26.6 |
| 14.2 | 0.35 | 0.32 | 0.29 | 0.00 | -0.04 | -0.07 | 3.99 | 3.76 | 3.75 | -0.02 | 0.01 | 0.11 | 1.443 | 1.327 | 191.06 | 25.3 |
| 14.3 | 0.27 | 0.15 | 0.16 | -0.02 | -0.04 | 0.05 | 3.90 | 3.89 | 3.85 | -0.03 | -0.08 | -0.04 | 1.428 | 1.359 | 196.93 | 26.2 |
| 14.4 | 0.28 | -0.05 | -0.05 | 0.09 | 0.12 | 0.35 | 4.11 | 3.86 | 3.88 | -0.01 | -0.03 | 0.10 | 1.416 | 1.394 | 203.51 | 27.4 |
| 14.5 | -0.47 | -0.47 | -0.49 | -0.04 | -0.03 | 0.16 | 3.95 | 3.79 | 3.78 | 0.06 | 0.06 | 0.35 | 1.303 | 1.474 | 216.64 | 30.4 |
| 14.6 | -0.23 | -0.40 | -0.44 | -0.05 | -0.02 | 0.09 | 3.73 | 3.54 | 3.51 | -0.01 | 0.02 | 0.31 | 1.276 | 1.409 | 208.52 | 28.9 |
| 14.7 | -0.44 | -0.63 | -0.60 | 0.03 | 0.00 | -0.03 | 3.85 | 3.49 | 3.46 | 0.06 | 0.06 | 0.28 | 1.242 | 1.450 | 215.97 | 30.3 |
| 14.8 | -0.75 | -0.54 | -0.54 | -0.06 | -0.10 | -0.08 | 3.49 | 3.09 | 3.09 | -0.09 | -0.10 | 0.19 | 1.155 | 1.394 | 209.17 | 29.8 |
| 14.9 | -0.53 | -0.44 | -0.42 | 0.03 | 0.02 | 0.04 | 3.12 | 2.96 | 2.93 | 0.02 | -0.01 | 0.18 | 1.134 | 1.324 | 199.95 | 28.1 |
| 15.0 | -0.37 | -0.32 | -0.34 | -0.02 | -0.01 | -0.09 | 2.88 | 2.84 | 2.80 | -0.03 | -0.06 | 0.27 | 1.122 | 1.266 | 192.52 | 26.5 |
| 15.1 | -0.16 | -0.11 | -0.11 | -0.02 | 0.00 | -0.17 | 3.30 | 3.04 | 2.98 | -0.01 | -0.03 | 0.16 | 1.221 | 1.271 | 194.57 | 25.4 |
| 15.2 | -0.40 | -0.26 | -0.17 | 0.06 | 0.07 | -0.06 | 3.41 | 3.38 | 3.33 | -0.04 | -0.05 | 0.05 | 1.247 | 1.353 | 208.40 | 27.5 |
| 15.3 | -0.74 | -0.83 | -0.77 | -0.06 | -0.02 | -0.31 | 3.66 | 3.49 | 3.52 | 0.03 | 0.03 | 0.26 | 1.195 | 1.487 | 230.63 | 31.9 |
| 15.5 | -0.92 | -0.89 | -0.87 | 0.09 | 0.11 | 0.12 | 3.06 | 3.19 | 3.21 | 0.04 | 0.04 | -0.21 | 1.092 | 1.443 | 226.75 | 32.4 |
| 16.0 | -1.14 | -0.95 | -0.96 | 0.02 | 0.04 | 0.04 | 2.37 | 2.20 | 2.18 | -0.07 | -0.07 | 0.12 | 0.852 | 1.321 | 214.17 | 34.2 |
| 16.5 | -1.15 | -1.17 | -1.16 | -0.01 | 0.00 | -0.06 | 2.08 | 1.83 | 1.87 | -0.07 | -0.09 | 0.03 | 0.737 | 1.306 | 218.41 | 37.7 |
| 17.0 | -1.14 | -0.84 | -0.83 | -0.01 | -0.02 | -0.17 | 1.37 | 1.46 | 1.48 | -0.02 | -0.01 | -0.11 | 0.623 | 1.152 | 198.42 | 37.3 |
| 17.5 | -0.67 | -0.61 | -0.59 | -0.02 | -0.02 | -0.07 | 1.06 | 1.12 | 1.12 | -0.02 | -0.02 | -0.07 | 0.565 | 0.972 | 172.48 | 33.6 |
| 18.0 | -0.42 | -0.40 | -0.39 | 0.00 | 0.00 | 0.05 | 0.89 | 1.10 | 1.09 | 0.01 | 0.01 | -0.15 | 0.591 | 0.869 | 158.48 | 28.3 |
| 18.5 | -0.31 | -0.30 | -0.30 | -0.03 | -0.03 | -0.02 | 1.02 | 0.99 | 0.99 | 0.03 | 0.01 | 0.00 | 0.609 | 0.820 | 153.79 | 25.3 |
| 19.0 | -0.29 | -0.33 | -0.33 | 0.03 | 0.03 | 0.03 | 1.03 | 1.03 | 1.03 | -0.02 | -0.02 | -0.07 | 0.617 | 0.835 | 160.79 | 25.4 |
| 19.5 | -0.16 | -0.29 | -0.30 | -0.03 | -0.03 | 0.13 | 0.76 | 0.83 | 0.83 | 0.01 | 0.01 | -0.02 | 0.545 | 0.741 | 146.37 | 25.6 |
| 20.0 | -0.06 | -0.16 | -0.17 | -0.02 | -0.02 | 0.11 | 0.83 | 0.82 | 0.81 | 0.00 | 0.00 | 0.04 | 0.591 | 0.693 | 140.38 | 21.7 |
| 20.5 | -0.15 | -0.17 | -0.17 | -0.01 | -0.01 | 0.03 | 0.95 | 0.85 | 0.84 | 0.01 | 0.00 | 0.00 | 0.605 | 0.727 | 151.05 | 22.1 |
| 21.0 | -0.21 | -0.24 | -0.24 | 0.00 | 0.00 | -0.04 | 0.74 | 0.79 | 0.80 | -0.02 | -0.02 | -0.08 | 0.539 | 0.722 | 153.62 | 25.6 |
| 21.5 | -0.22 | -0.23 | -0.22 | 0.01 | 0.01 | 0.09 | 0.54 | 0.53 | 0.53 | 0.00 | -0.01 | 0.01 | 0.421 | 0.635 | 138.29 | 30.5 |
| 22.0 | -0.28 | -0.28 | -0.27 | 0.00 | 0.00 | 0.00 | 0.59 | 0.58 | 0.56 | 0.01 | 0.01 | 0.09 | 0.428 | 0.677 | 150.88 | 31.7 |
| 22.5 | -0.13 | -0.11 | -0.11 | 0.00 | 0.00 | 0.01 | 0.35 | 0.38 | 0.39 | 0.01 | 0.01 | 0.03 | 0.371 | 0.504 | 114.88 | 30.6 |
| 23.0 | -0.01 | -0.01 | -0.01 | -0.01 | -0.01 | 0.00 | 0.31 | 0.31 | 0.31 | 0.01 | 0.01 | 0.00 | 0.388 | 0.401 | 93.38 | 25.7 |
| 23.5 | 0.07 | 0.07 | 0.07 | 0.00 | 0.00 | -0.01 | 0.28 | 0.25 | 0.26 | 0.00 | 0.00 | 0.02 | 0.413 | 0.318 | 75.68 | 21.2 |
| 24.0 | 0.13 | 0.16 | 0.16 | -0.01 | 0.00 | -0.02 | 0.20 | 0.23 | 0.23 | 0.00 | 0.00 | -0.02 | 0.458 | 0.239 | 58.24 | 16.3 |

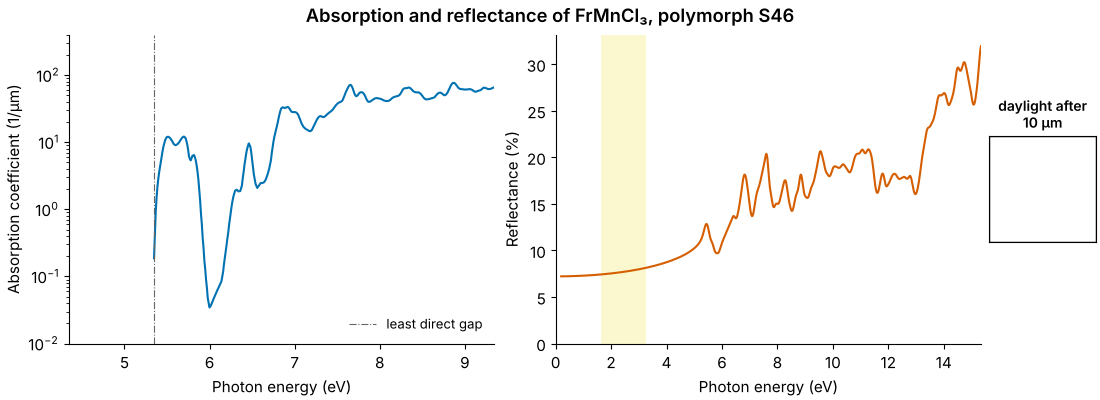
The absorption coefficient of the mean permittivity (left), and the reflectance face on as a mean over polarisations, smoothed by 0.05 eV (middle), moved up by 0.97 eV to HSE06's gap. Yellow marks the visible range. The square is the colour of daylight after 10 µm of the crystal, with no loss to reflection.

Daylight that has passed 10 µm of the crystal has the CIELAB coordinates L* 100, a* 0, b* 0, which is colourless. With no shift it has L* 100, a* 0, b* 0, which is colourless. Daylight and the eye are the CIE's standards, D65 and the observer of 1931.

These are the most prominent peaks of the mean ε₂ between bands below 15 eV, after smoothing by 0.1 eV. The shares are those of the transitions within 0.25 eV of each, by the shells on which they start and end.

| Energy (eV) | ε₂ | Largest shares |
| --- | --- | --- |
| 5.60 | 0.68 | Mn d → Mn d 60% and Cl p → Mn d 35% |
| 6.92 | 1.72 | Cl p → Mn d 52% and Mn d → Mn d 25% |
| 7.66 | 3.08 | Cl p → Mn d 38%, Mn d → Mn d 21% and Mn d → Fr d 9% |
| 8.30 | 2.83 | Cl p → Mn d 24%, Mn d → Mn d 13% and Mn d → Fr d 10% |
| 10.98 | 3.99 | Cl p → Fr d 28%, Mn d → Fr d 14% and Cl p → Cl p 9% |
| 13.72 | 4.32 | Fr p → Fr d 20% and Cl p → Fr d 13% |

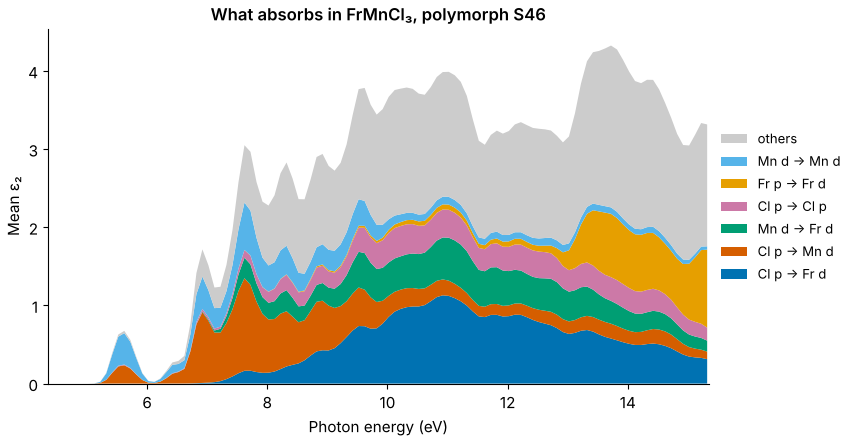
The mean ε₂, moved up by 0.97 eV to HSE06's gap, smoothed by 0.1 eV and split by the shells on which its transitions start and end. The shares are those at the coarser mesh's points, by the states' weights in the atoms' spheres.

#### Energy loss and films

A fast electron loses energy in proportion to −Im(1/ε), which peaks at a plasmon, where ε₁ passes through zero. A peak at which ε₁ stays far from zero comes from transitions between bands, and the main plasmon can lie above the range shown. Local fields, which are left out, move such peaks, and transitions above 30 eV count here only by their static part. The curve is highest near the end of its range, and isn't reliable there, since local fields can damp such a rise strongly and the calculated bands are running out.

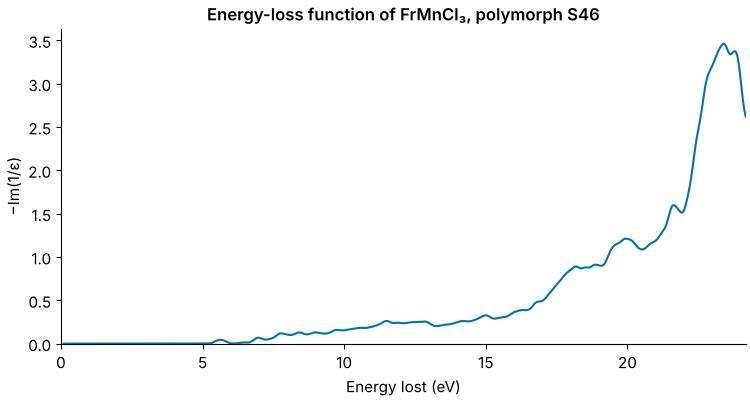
The loss function of the mean permittivity, as fast electrons would see it at small angles, moved up by 0.97 eV to HSE06's gap, smoothed by 0.1 eV.

| Peak (eV) | −Im(1/ε) | ε₁ there | ε₂ there |
| --- | --- | --- | --- |
| 23.40 | 3.46 | 0.05 | 0.28 |

A free-standing film of thickness d passes the share |(1 − r²) e^(iδ) / (1 − r² e^(2iδ))|² of the light, with r = (√ε − 1)/(√ε + 1) and δ = 2π √ε d/λ. The table gives it in %, for the mean permittivity.

| Wavelength (nm) | 50 nm | 200 nm | 1000 nm |
| --- | --- | --- | --- |
| 193 | 61.1 | 20.5 | 0.2 |
| 248 | 83.2 | 92.6 | 71.1 |
| 355 | 71.7 | 99.4 | 88.6 |
| 405 | 73.2 | 85.6 | 91.8 |
| 486 | 76.8 | 73.6 | 81.5 |
| 589 | 81.3 | 89.5 | 99.7 |
| 656 | 83.7 | 98.4 | 78.3 |
| 1064 | 92.4 | 79.0 | 83.6 |
| 1550 | 96.1 | 75.2 | 86.1 |
| 2500 | 98.4 | 83.5 | 77.1 |

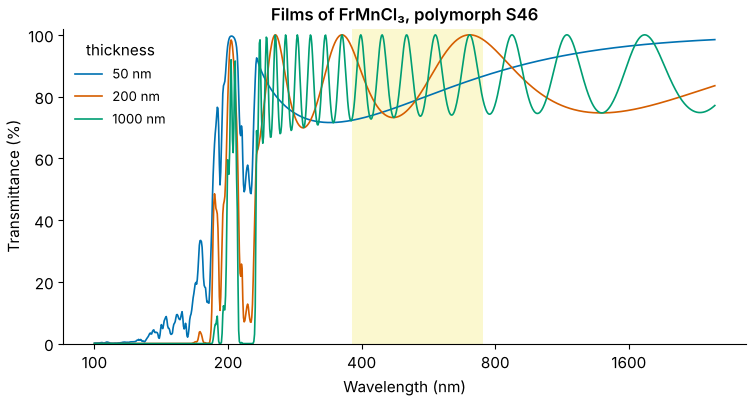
The transmittance of free-standing films of fine grains, with their interference fringes, moved up by 0.97 eV to HSE06's gap. Yellow marks the visible range.

#### Refractive index

Under the gap the principal indices are the roots of the tensor's eigenvalues, and the birefringence is the greatest less the least. The lattice's part, which lowers the index in the infrared, is left out.

| Wavelength (nm) | Least | Middle | Greatest | Mean | Birefringence |
| --- | --- | --- | --- | --- | --- |
| 248 | 1.927 | 1.929 | 1.965 | 1.940 | 0.037 |
| 355 | 1.799 | 1.800 | 1.829 | 1.809 | 0.030 |
| 405 | 1.780 | 1.781 | 1.808 | 1.790 | 0.028 |
| 486 | 1.762 | 1.763 | 1.789 | 1.771 | 0.027 |
| 589 | 1.750 | 1.751 | 1.776 | 1.759 | 0.026 |
| 656 | 1.745 | 1.746 | 1.771 | 1.754 | 0.025 |
| 1064 | 1.734 | 1.734 | 1.758 | 1.742 | 0.024 |
| 1550 | 1.730 | 1.730 | 1.754 | 1.738 | 0.024 |
| 2500 | 1.728 | 1.728 | 1.751 | 1.736 | 0.024 |
| 5000 | 1.727 | 1.727 | 1.750 | 1.735 | 0.024 |

The Abbe number is (n₅₈₉ − 1)/(n₄₈₆ − n₆₅₆) = 0.7590/0.01732 = 44. Infrared phonons and excitons, which are missing, would both lower it.

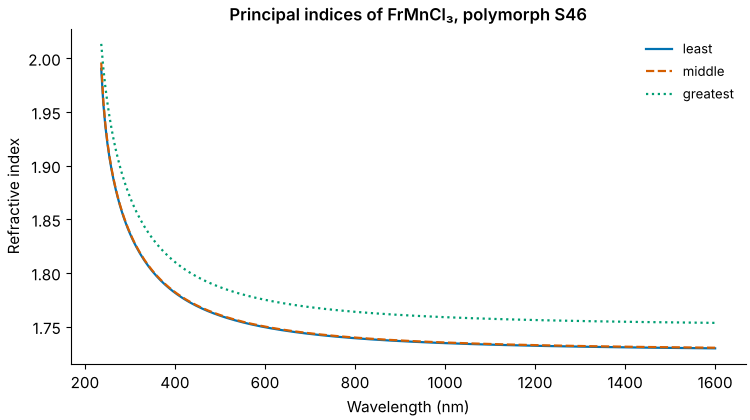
The three principal refractive indices where the crystal doesn't absorb by direct transitions, moved up by 0.97 eV to HSE06's gap. The lattice's part is left out.

Up to 4.01 eV the mean permittivity fits Sellmeier's form n² = 1.7620 + 1.2472 λ²/(λ² − 0.02208), with λ in µm, and misses by 2.3e-04 as a root mean square. From it come the group index, n − λ dn/dλ, and the dispersion of the group velocity, λ³/(2πc²) d²n/dλ². The lattice's part, which turns the dispersion negative in the infrared, is left out.

| Wavelength (nm) | Index | Group index | Dispersion (fs²/mm) |
| --- | --- | --- | --- |
| 355 | 1.809 | 1.987 | 419 |
| 405 | 1.790 | 1.915 | 319 |
| 486 | 1.771 | 1.851 | 232 |
| 589 | 1.759 | 1.810 | 174 |
| 656 | 1.754 | 1.795 | 150 |
| 1064 | 1.742 | 1.756 | 84 |
| 1550 | 1.738 | 1.745 | 56 |
| 2500 | 1.736 | 1.739 | 34 |

#### Error bars

Each value was found again from the coarser mesh's spectrum, and with the gap raised by its own error bar. Its error bar is the root of the sum of the two changes' squares. That covers the sampling of the Brillouin zone alone. The last column has each value with r²SCAN+rVV10+U's own gap, and so shows how much it hangs on the functional. Neither covers excitons, local fields or the lattice's motion.

|  | Finer mesh | Coarser mesh | Gap raised by its error bar | ± | With no shift |
| --- | --- | --- | --- | --- | --- |
| Mean electronic permittivity after the shift | 3.009 | 3.012 | 2.995 | 0.014 | 3.205 |
| Least principal permittivity | 2.981 | 2.982 | 2.967 | 0.014 | 3.172 |
| Greatest principal permittivity | 3.063 | 3.068 | 3.048 | 0.016 | 3.268 |
| Mean index at 589 nm | 1.7590 | 1.7597 | 1.7544 | 0.0047 | 1.8241 |
| Birefringence at 589 nm without local fields | 0.0256 | 0.0269 | 0.0253 | 0.0013 | 0.0299 |
| Abbe number | 43.8 | 43.9 | 44.7 | 0.9 | 33.1 |
| Energy at which absorption first reaches 1 per µm (eV) | 5.369 | 5.379 | 5.446 | 0.078 | 4.404 |
| Absorption 0.5 eV above the least direct gap (1/µm) | 4.58 | 4.30 | 4.66 | 0.29 | 3.85 |
| Absorption 1 eV above the least direct gap (1/µm) | 1.86 | 1.42 | 1.88 | 0.44 | 1.55 |
| Reflectance at 589 nm (%) | 7.57 | 7.58 | 7.50 | 0.07 | 8.52 |

The error bar of HSE06's gaps is the 0.0776 eV between its two meshes, and covers the mesh alone.

#### Limits

The shift rests on HSE06. Another hybrid can give another gap, which the error bars don't cover.

Local fields differ between the axes, so they can change the birefringence by far more than its error bar here. A self-consistent response to a field includes them, and this spectrum doesn't.

Transitions within an open shell (d–d or f–f), which are weak but can set a crystal's colour, aren't described by independent electrons. Nor are the multiplets and the pull of a hole left in such a shell, so an edge that starts on one is rough.



Further known sources of error: the limited number of empty bands.

## Carrier masses and polarons of FrMnCl3 (S46)

The bands are VASP's, in r²SCAN, with a Hubbard U where the polymorph has one.

The values are those of state S46, which stands for the polymorph.

### The bands

The cell, in Å, is the one relaxed in r²SCAN+rVV10, with 20 atoms. Tensors below are in its Cartesian frame, directions in square brackets are the nearest short multiples of its vectors, within 8°, and k-points are fractions of its reciprocal vectors.

```
    7.3077     0.0000     0.0000
    3.6390     8.8553     0.0000
    3.6378     0.1987     8.8603
```

The density was found in r²SCAN+U without spin–orbit coupling, in VASP, with plane waves to 500 eV on a 4×3×3 mesh. rVV10, which serves the forces, is left out. U − J is 1.6 eV on Mn d, as fixed by matching HSE06's moment in this compound. The moments were started opposed, as in the lowest of the calculated orders that fit this cell, and the cell ended with 0.0 μB. That state is kept at every temperature.

VASP printed these iterations, with the energy, its change and the residuals:

```
       N       E                     dE             d eps       ncg     rms          rms(c)
DAV:   1     0.268061314380E+04    0.26806E+04   -0.73508E+04  9744   0.154E+03
DAV:   2     0.169307357195E+03   -0.25113E+04   -0.24035E+04 14512   0.911E+02
DAV:   3    -0.389853028544E+03   -0.55916E+03   -0.52744E+03 16952   0.478E+02
DAV:   4    -0.470537963368E+03   -0.80685E+02   -0.79046E+02 16920   0.255E+02
DAV:   5    -0.478267563605E+03   -0.77296E+01   -0.76027E+01 16824   0.939E+01
DAV:   6    -0.479471763738E+03   -0.12042E+01   -0.11849E+01 16632   0.267E+01    0.254E+01
DAV:   7    -0.425870010333E+03    0.53602E+02   -0.49516E+01 15368   0.781E+01    0.102E+01
DAV:   8    -0.424906373580E+03    0.96364E+00   -0.97070E+00 16672   0.320E+01    0.738E+00
DAV:   9    -0.424529461181E+03    0.37691E+00   -0.34159E+00 15728   0.231E+01    0.463E+00
DAV:  10    -0.424575127204E+03   -0.45666E-01   -0.94338E-01 15200   0.628E+00    0.273E+00
DAV:  11    -0.424633258383E+03   -0.58131E-01   -0.32486E-01 12296   0.128E+01    0.956E-01
DAV:  12    -0.424626637026E+03    0.66214E-02   -0.76046E-02 15576   0.447E+00    0.577E-01
DAV:  13    -0.424629189395E+03   -0.25524E-02   -0.21631E-02 16632   0.152E+00    0.305E-01
DAV:  14    -0.424630017801E+03   -0.82841E-03   -0.31125E-03 15152   0.668E-01    0.190E-01
DAV:  15    -0.424629734308E+03    0.28349E-03   -0.22584E-03 15552   0.587E-01    0.101E-01
DAV:  16    -0.424629647215E+03    0.87092E-04   -0.36325E-04 10088   0.259E-01    0.585E-02
DAV:  17    -0.424629517870E+03    0.12935E-03   -0.34521E-04 10160   0.194E-01    0.270E-02
DAV:  18    -0.424629482869E+03    0.35001E-04   -0.45384E-05  7152   0.108E-01    0.228E-02
DAV:  19    -0.424629523950E+03   -0.41081E-04   -0.35136E-05  6968   0.123E-01    0.163E-02
DAV:  20    -0.424629562715E+03   -0.38765E-04   -0.25094E-05  6992   0.946E-02    0.820E-03
DAV:  21    -0.424629562277E+03    0.43819E-06   -0.25828E-05  6952   0.933E-02
   1 F= -.42462956E+03 E0= -.42462956E+03  d E =-.120274E-41  mag=     0.0000
```

Transport needs the bands' slopes within a few kT of each edge, which a uniform mesh smooths over where a valley is narrow. So the levels were found on a 6×6×6 mesh. No band bends sharply enough near an edge to need a finer spacing there. The mesh has 112 distinct k-points. 12 valence and 22 conduction levels come within 1.2 eV of the edges, and BoltzTraP2 fitted each by a Fourier series that reaches 98 Å in real space. The density, the levels and the fit took 2812 s on 16 CPUs (AMD EPYC).

These are the levels in eV that VASP returned at those k-points, beginning with the nearest to either edge. V1 is the highest valence level and C1 the lowest conduction level.

| k | V3 | V2 | V1 | C1 | C2 | C3 |
| --- | --- | --- | --- | --- | --- | --- |
| (0, 0.5, 0.5) | 1.1933 | 1.2021 | 1.2083 | 5.5803 | 5.5805 | 5.7786 |
| (0, 0.167, −0.167) | 1.1912 | 1.2116 | 1.2175 | 5.6601 | 5.6615 | 5.7291 |
| (0, 0, 0) | 1.1860 | 1.2049 | 1.2140 | 5.6822 | 5.6860 | 5.7126 |
| (0, 0.167, −0.333) | 1.1970 | 1.2087 | 1.2133 | 5.6445 | 5.6451 | 5.7397 |
| (0, 0.333, −0.333) | 1.1981 | 1.2106 | 1.2133 | 5.6072 | 5.6076 | 5.7624 |
| (0, 0.333, −0.167) | 1.1958 | 1.2093 | 1.2122 | 5.6442 | 5.6456 | 5.7411 |
| (0, 0, 0.167) | 1.1854 | 1.2019 | 1.2119 | 5.6852 | 5.6902 | 5.7111 |
| (0, 0.167, 0) | 1.1839 | 1.2023 | 1.2118 | 5.6848 | 5.6906 | 5.7123 |
| (0, 0, 0.333) | 1.1934 | 1.2014 | 1.2085 | 5.6878 | 5.6940 | 5.7080 |
| (0.167, −0.167, 0.167) | 1.1600 | 1.1926 | 1.2081 | 5.6953 | 5.6975 | 5.7428 |
| (0.167, −0.333, 0.167) | 1.1655 | 1.1810 | 1.2078 | 5.6904 | 5.6928 | 5.7451 |
| (0, 0.333, 0) | 1.1897 | 1.2033 | 1.2075 | 5.6861 | 5.6960 | 5.7109 |
| (0.167, −0.167, 0) | 1.1595 | 1.1814 | 1.2067 | 5.7046 | 5.7094 | 5.7372 |
| (0, 0, 0.5) | 1.1986 | 1.2021 | 1.2065 | 5.6883 | 5.6945 | 5.7063 |
| (0.167, 0, −0.167) | 1.1580 | 1.1819 | 1.2065 | 5.7047 | 5.7090 | 5.7373 |
| (0.167, 0.167, −0.167) | 1.1566 | 1.1943 | 1.2061 | 5.6952 | 5.6977 | 5.7424 |
| (0.167, 0.167, −0.333) | 1.1625 | 1.1844 | 1.2055 | 5.6903 | 5.6928 | 5.7442 |
| (0, 0.333, 0.5) | 1.1939 | 1.2026 | 1.2054 | 5.5988 | 5.5990 | 5.7700 |
| (0, 0.5, 0.333) | 1.1926 | 1.2026 | 1.2052 | 5.5987 | 5.5992 | 5.7703 |
| (0, 0.167, 0.167) | 1.1818 | 1.1966 | 1.2051 | 5.6817 | 5.6858 | 5.7249 |
| (0, 0.167, 0.5) | 1.1968 | 1.2025 | 1.2050 | 5.6455 | 5.6456 | 5.7441 |
| (0, 0.5, 0) | 1.1944 | 1.2043 | 1.2048 | 5.6857 | 5.6980 | 5.7095 |
| (0.167, 0, 0) | 1.1568 | 1.1891 | 1.2045 | 5.7112 | 5.7181 | 5.7308 |
| (0, 0.5, 0.167) | 1.1933 | 1.2038 | 1.2040 | 5.6444 | 5.6470 | 5.7461 |
| (0, 0.333, 0.167) | 1.1844 | 1.1988 | 1.2029 | 5.6598 | 5.6631 | 5.7428 |
| (0, 0.167, 0.333) | 1.1880 | 1.1978 | 1.2027 | 5.6611 | 5.6615 | 5.7409 |
| (0.167, −0.333, 0.333) | 1.1584 | 1.1881 | 1.2024 | 5.6465 | 5.6468 | 5.7771 |
| (0.333, −0.167, 0.167) | 1.1429 | 1.1914 | 1.2022 | 5.7328 | 5.7375 | 5.7501 |
| (0.5, 0.167, −0.167) | 1.1756 | 1.1970 | 1.2020 | 5.7275 | 5.7295 | 5.7642 |
| (0.5, 0, 0) | 1.1715 | 1.1932 | 1.2016 | 5.7126 | 5.7135 | 5.7797 |
| (0.333, 0.167, −0.167) | 1.1438 | 1.1922 | 1.2012 | 5.7318 | 5.7382 | 5.7524 |
| (0, 0.333, 0.333) | 1.1856 | 1.1986 | 1.2007 | 5.6206 | 5.6211 | 5.7650 |
| (0.333, 0, 0) | 1.1397 | 1.1890 | 1.2004 | 5.7226 | 5.7247 | 5.7665 |
| (0.167, −0.167, 0.333) | 1.1521 | 1.1899 | 1.1998 | 5.6633 | 5.6648 | 5.7642 |
| (0.167, −0.167, 0.5) | 1.1470 | 1.1679 | 1.1996 | 5.6455 | 5.6478 | 5.7761 |
| (0.167, 0.333, −0.167) | 1.1529 | 1.1848 | 1.1990 | 5.6641 | 5.6642 | 5.7646 |
| (0.167, 0, 0.333) | 1.1555 | 1.1617 | 1.1988 | 5.6935 | 5.6975 | 5.7421 |
| (0.5, 0.333, −0.333) | 1.1719 | 1.1935 | 1.1976 | 5.7266 | 5.7292 | 5.7636 |
| (0.167, 0.333, 0) | 1.1544 | 1.1622 | 1.1975 | 5.6951 | 5.6963 | 5.7432 |
| (0.167, −0.333, 0) | 1.1587 | 1.1787 | 1.1972 | 5.6948 | 5.6977 | 5.7436 |
| (0.167, 0.333, −0.333) | 1.1564 | 1.1921 | 1.1971 | 5.6463 | 5.6470 | 5.7764 |
| (0.167, 0, −0.333) | 1.1608 | 1.1782 | 1.1965 | 5.6943 | 5.6976 | 5.7429 |
| (0.333, −0.333, 0.333) | 1.1455 | 1.1859 | 1.1963 | 5.7064 | 5.7070 | 5.7767 |
| (0.333, 0, −0.167) | 1.1674 | 1.1816 | 1.1957 | 5.7075 | 5.7101 | 5.7736 |
| (0.333, −0.167, 0) | 1.1660 | 1.1813 | 1.1957 | 5.7088 | 5.7088 | 5.7726 |
| (0.167, −0.167, −0.167) | 1.1553 | 1.1753 | 1.1956 | 5.6753 | 5.6768 | 5.7650 |
| (0.167, 0.5, −0.167) | 1.1490 | 1.1695 | 1.1953 | 5.6463 | 5.6473 | 5.7773 |
| (0.167, 0, 0.167) | 1.1522 | 1.1896 | 1.1946 | 5.7044 | 5.7087 | 5.7368 |
| (0.167, 0.167, 0) | 1.1526 | 1.1881 | 1.1946 | 5.7049 | 5.7084 | 5.7370 |
| (0.167, 0.5, 0.333) | 1.1640 | 1.1693 | 1.1946 | 5.6513 | 5.6518 | 5.7782 |
| (0.5, 0.5, 0.5) | 1.1639 | 1.1838 | 1.1943 | 5.7117 | 5.7129 | 5.7787 |
| (0.333, −0.333, 0.167) | 1.1684 | 1.1841 | 1.1939 | 5.7295 | 5.7340 | 5.7460 |
| (0.167, 0.167, 0.167) | 1.1506 | 1.1620 | 1.1931 | 5.7092 | 5.7168 | 5.7305 |
| (0.167, −0.333, 0.5) | 1.1585 | 1.1762 | 1.1929 | 5.6194 | 5.6202 | 5.7933 |
| (0.167, 0, 0.5) | 1.1576 | 1.1780 | 1.1927 | 5.6892 | 5.6931 | 5.7440 |
| (0.167, 0.333, 0.5) | 1.1626 | 1.1725 | 1.1922 | 5.6512 | 5.6519 | 5.7776 |
| (0.333, 0.333, −0.333) | 1.1462 | 1.1893 | 1.1920 | 5.7051 | 5.7084 | 5.7774 |
| (0.333, 0.167, −0.333) | 1.1698 | 1.1859 | 1.1919 | 5.7277 | 5.7357 | 5.7485 |
| (0.167, 0.5, −0.333) | 1.1577 | 1.1729 | 1.1917 | 5.6198 | 5.6199 | 5.7935 |
| (0.167, −0.333, −0.333) | 1.1365 | 1.1706 | 1.1915 | 5.6216 | 5.6222 | 5.7943 |
| (0.333, 0.167, 0.5) | 1.1464 | 1.1601 | 1.1908 | 5.7295 | 5.7381 | 5.7518 |
| (0.167, 0.5, 0) | 1.1549 | 1.1786 | 1.1907 | 5.6909 | 5.6921 | 5.7455 |
| (0.5, 0, 0.167) | 1.1615 | 1.1852 | 1.1905 | 5.7202 | 5.7221 | 5.7803 |
| (0.333, 0.5, 0.167) | 1.1460 | 1.1620 | 1.1904 | 5.7310 | 5.7367 | 5.7496 |
| (0.5, 0.167, 0) | 1.1609 | 1.1855 | 1.1903 | 5.7208 | 5.7214 | 5.7807 |
| (0.167, 0.5, 0.167) | 1.1558 | 1.1779 | 1.1895 | 5.6939 | 5.6979 | 5.7430 |
| (0.5, 0.333, −0.167) | 1.1631 | 1.1862 | 1.1892 | 5.7389 | 5.7445 | 5.7572 |
| (0.333, 0, −0.333) | 1.1487 | 1.1707 | 1.1888 | 5.7046 | 5.7092 | 5.7776 |
| (0.167, 0.5, 0.5) | 1.1557 | 1.1822 | 1.1886 | 5.6216 | 5.6219 | 5.7943 |
| (0.5, 0.167, −0.333) | 1.1627 | 1.1873 | 1.1885 | 5.7386 | 5.7451 | 5.7571 |
| (0.167, 0.167, 0.5) | 1.1583 | 1.1767 | 1.1883 | 5.6945 | 5.6970 | 5.7428 |
| (0.333, 0.333, 0.333) | 1.1440 | 1.1524 | 1.1878 | 5.7210 | 5.7243 | 5.7648 |
| (0.167, 0.167, 0.333) | 1.1559 | 1.1675 | 1.1874 | 5.7036 | 5.7084 | 5.7364 |
| (0.167, 0.333, 0.167) | 1.1542 | 1.1672 | 1.1874 | 5.7032 | 5.7092 | 5.7360 |
| (0.167, −0.167, −0.333) | 1.1443 | 1.1819 | 1.1873 | 5.6508 | 5.6526 | 5.7776 |
| (0.333, 0.333, −0.167) | 1.1086 | 1.1820 | 1.1872 | 5.7184 | 5.7214 | 5.7758 |
| (0.333, −0.167, 0.333) | 1.1089 | 1.1842 | 1.1868 | 5.7194 | 5.7202 | 5.7756 |
| (0.333, 0, 0.5) | 1.1193 | 1.1485 | 1.1866 | 5.7169 | 5.7219 | 5.7756 |
| (0.333, 0, 0.167) | 1.1092 | 1.1840 | 1.1865 | 5.7383 | 5.7438 | 5.7606 |
| (0.5, 0.5, 0.333) | 1.1546 | 1.1738 | 1.1865 | 5.7194 | 5.7214 | 5.7793 |
| (0.5, 0.333, 0.5) | 1.1537 | 1.1748 | 1.1862 | 5.7197 | 5.7211 | 5.7799 |
| (0.333, 0.167, 0) | 1.1083 | 1.1845 | 1.1856 | 5.7382 | 5.7437 | 5.7616 |
| (0.333, −0.333, 0) | 1.1484 | 1.1718 | 1.1856 | 5.7060 | 5.7080 | 5.7773 |
| (0.167, −0.333, −0.167) | 1.1431 | 1.1824 | 1.1853 | 5.6518 | 5.6518 | 5.7785 |
| (0.333, 0.5, 0) | 1.1192 | 1.1492 | 1.1846 | 5.7191 | 5.7200 | 5.7758 |
| (0.333, 0.5, 0.5) | 1.1440 | 1.1805 | 1.1842 | 5.6875 | 5.6882 | 5.7941 |
| (0.333, 0.333, 0.167) | 1.1111 | 1.1454 | 1.1836 | 5.7364 | 5.7432 | 5.7598 |
| (0.333, 0.167, 0.333) | 1.1107 | 1.1461 | 1.1835 | 5.7359 | 5.7436 | 5.7607 |
| (0.333, 0.333, 0.5) | 1.1599 | 1.1791 | 1.1828 | 5.7069 | 5.7094 | 5.7727 |
| (0.333, 0.5, 0.333) | 1.1584 | 1.1813 | 1.1824 | 5.7077 | 5.7085 | 5.7713 |
| (0.333, −0.167, −0.167) | 1.1506 | 1.1733 | 1.1804 | 5.6879 | 5.6889 | 5.7947 |
| (0.333, 0.333, 0) | 1.0808 | 1.1574 | 1.1795 | 5.7358 | 5.7399 | 5.7674 |
| (0.333, −0.167, −0.333) | 1.1209 | 1.1460 | 1.1794 | 5.6841 | 5.6865 | 5.8038 |
| (0.167, 0.333, 0.333) | 1.1550 | 1.1736 | 1.1791 | 5.6749 | 5.6764 | 5.7642 |
| (0.333, 0, 0.333) | 1.0800 | 1.1612 | 1.1788 | 5.7352 | 5.7406 | 5.7670 |
| (0.333, 0.5, −0.333) | 1.1106 | 1.1702 | 1.1785 | 5.6844 | 5.6857 | 5.8038 |
| (0.333, −0.333, −0.167) | 1.1213 | 1.1470 | 1.1769 | 5.6850 | 5.6857 | 5.8039 |
| (0.333, 0.167, 0.167) | 1.0882 | 1.1586 | 1.1763 | 5.7403 | 5.7466 | 5.7672 |
| (0.333, 0.5, −0.167) | 1.0876 | 1.1506 | 1.1762 | 5.6983 | 5.6985 | 5.7971 |
| (0.333, −0.333, 0.5) | 1.1098 | 1.1746 | 1.1761 | 5.6850 | 5.6850 | 5.8037 |
| (0.333, −0.167, 0.5) | 1.0880 | 1.1554 | 1.1761 | 5.6974 | 5.6992 | 5.7969 |
| (0.333, −0.333, −0.333) | 1.0968 | 1.1450 | 1.1699 | 5.6772 | 5.6779 | 5.8133 |
| (0.5, 0.5, 0.167) | 1.1288 | 1.1473 | 1.1667 | 5.7378 | 5.7415 | 5.7777 |
| (0.5, 0.333, 0) | 1.1321 | 1.1573 | 1.1663 | 5.7388 | 5.7409 | 5.7787 |
| (0.5, 0.167, 0.5) | 1.1267 | 1.1499 | 1.1661 | 5.7379 | 5.7414 | 5.7783 |
| (0.5, 0, 0.333) | 1.1323 | 1.1590 | 1.1653 | 5.7379 | 5.7421 | 5.7781 |
| (0.5, 0.333, 0.333) | 1.1221 | 1.1410 | 1.1651 | 5.7232 | 5.7251 | 5.7945 |
| (0.5, 0.167, 0.167) | 1.1314 | 1.1608 | 1.1639 | 5.7238 | 5.7253 | 5.7951 |
| (0.5, 0.5, 0) | 1.1087 | 1.1267 | 1.1539 | 5.7495 | 5.7564 | 5.7721 |
| (0.5, 0, 0.5) | 1.1064 | 1.1294 | 1.1531 | 5.7491 | 5.7576 | 5.7714 |
| (0.5, 0.333, 0.167) | 1.1067 | 1.1284 | 1.1528 | 5.7317 | 5.7337 | 5.7958 |
| (0.5, 0.167, 0.333) | 1.1058 | 1.1296 | 1.1524 | 5.7315 | 5.7340 | 5.7957 |

BoltzTraP2 returned 1.2176 eV for the valence band's top and 5.5804 eV for the conduction band's bottom. Their difference is a gap of 4.363 eV, against 2.346 eV in the run that relaxed the cell, which had rVV10 and other settings, and no Hubbard term. The gap is left as it is, with no hybrid's correction.

A series can swing between its points, so 36 further k-points beside the edges were calculated and kept out of the fit:

| k | V1 calculated | V1 fitted | C1 calculated | C1 fitted |
| --- | --- | --- | --- | --- |
| (0.005, −0.012, −0.007) | 1.2139 | 1.2140 | 5.6824 | 5.6824 |
| (−0.026, −0.009, 0.019) | 1.2137 | 1.2139 | 5.6833 | 5.6835 |
| (−0.016, 0.032, −0.047) | 1.2140 | 1.2141 | 5.6813 | 5.6821 |
| (−0.068, 0.059, 0.038) | 1.2128 | 1.2142 | 5.6932 | 5.6921 |
| (0.005, 0.155, −0.341) | 1.2131 | 1.2132 | 5.6483 | 5.6489 |
| (−0.026, 0.158, −0.315) | 1.2114 | 1.2108 | 5.6457 | 5.6456 |
| (−0.016, 0.199, −0.38) | 1.2099 | 1.2096 | 5.6317 | 5.6310 |
| (−0.068, 0.226, −0.295) | 1.2109 | 1.2103 | 5.6360 | 5.6350 |
| (0.005, 0.155, −0.174) | 1.2175 | 1.2175 | 5.6610 | 5.6611 |
| (−0.026, 0.158, −0.148) | 1.2171 | 1.2172 | 5.6649 | 5.6655 |
| (−0.016, 0.199, −0.214) | 1.2175 | 1.2170 | 5.6487 | 5.6478 |
| (−0.068, 0.226, −0.129) | 1.2166 | 1.2172 | 5.6716 | 5.6727 |
| (0.005, 0.322, 0.493) | 1.2041 | 1.2043 | 5.6025 | 5.6023 |
| (−0.026, 0.325, −0.481) | 1.2082 | 1.2079 | 5.5978 | 5.5979 |
| (−0.016, 0.365, 0.453) | 1.2050 | 1.2050 | 5.5939 | 5.5942 |
| (−0.068, 0.392, −0.462) | 1.2055 | 1.2054 | 5.5917 | 5.5922 |
| (0.005, 0.322, −0.341) | 1.2131 | 1.2132 | 5.6082 | 5.6081 |
| (−0.026, 0.325, −0.315) | 1.2124 | 1.2125 | 5.6127 | 5.6123 |
| (−0.016, 0.365, −0.38) | 1.2117 | 1.2114 | 5.5970 | 5.5974 |
| (−0.068, 0.392, −0.295) | 1.2087 | 1.2091 | 5.6201 | 5.6196 |
| (0.005, 0.322, −0.174) | 1.2126 | 1.2124 | 5.6425 | 5.6421 |
| (−0.026, 0.325, −0.148) | 1.2141 | 1.2143 | 5.6538 | 5.6550 |
| (−0.016, 0.365, −0.214) | 1.2117 | 1.2122 | 5.6317 | 5.6311 |
| (−0.068, 0.392, −0.129) | 1.2102 | 1.2102 | 5.6692 | 5.6711 |
| (0.005, 0.488, 0.326) | 1.2039 | 1.2039 | 5.6016 | 5.6014 |
| (−0.026, 0.491, 0.352) | 1.2066 | 1.2065 | 5.5932 | 5.5935 |
| (−0.016, −0.468, 0.286) | 1.2072 | 1.2074 | 5.6068 | 5.6063 |
| (−0.068, −0.441, 0.371) | 1.2052 | 1.2056 | 5.5955 | 5.5959 |
| (0.005, 0.488, 0.493) | 1.2081 | 1.2081 | 5.5806 | 5.5806 |
| (−0.026, 0.491, −0.481) | 1.2070 | 1.2071 | 5.5820 | 5.5821 |
| (−0.016, −0.468, 0.453) | 1.2084 | 1.2081 | 5.5823 | 5.5826 |
| (−0.068, −0.441, −0.462) | 1.1983 | 1.1998 | 5.5971 | 5.5974 |
| (0.171, 0.488, −0.341) | 1.1908 | 1.1907 | 5.6221 | 5.6220 |
| (0.14, 0.491, −0.315) | 1.1960 | 1.1964 | 5.6141 | 5.6142 |
| (0.15, −0.468, −0.38) | 1.1924 | 1.1928 | 5.6095 | 5.6098 |
| (0.099, −0.441, −0.295) | 1.1999 | 1.2005 | 5.6084 | 5.6083 |

Over all the bands, weighted by how near each level is to its edge, the root mean square miss is 1.3 meV. The series doesn't overshoot the calculated edges.

### Valleys and band edges

A valley is a minimum of a band's distance from the gap. Minima with a barrier of under 15 meV between them count as one valley, which is placed at a point of symmetry if it holds one, and its depth is that of its lowest point. These lie within 0.3 eV of their edge. Copies are those that symmetry makes, less any that are joined in that way, and more copies or bands hold more carriers at the same energy. Each band here holds one electron to a cell, since the two spins are counted apart.

| Carriers | k | Depth (eV) | Copies | Bands |
| --- | --- | --- | --- | --- |
| holes | (0, 0, 0) | 0.000 | 1 | 1 |
| holes | (0, 0.5, 0.5) | 0.004 | 1 | 1 |
| holes | (0, 0, 0.5) | 0.019 | 1 | 1 |
| holes | (0, 0, 0) | 0.027 | 1 | 1 |
| holes | (0, 0, 0) | 0.062 | 1 | 1 |
| holes | (0, 0.5, 0.5) | 0.069 | 1 | 1 |
| holes | (0, 0, 0.5) | 0.177 | 1 | 1 |
| holes | (0, 0.5, 0) | 0.186 | 1 | 1 |
| electrons | (0, 0.5, 0.5) | 0.000 | 1 | 2 |
| electrons | (0, 0.5, 0) | 0.136 | 1 | 1 |
| electrons | (0, 0, 0) | 0.222 | 1 | 4 |
| electrons | (0, 0, 0) | 0.261 | 1 | 4 |

The highest valence band is 0.09 eV wide among the calculated points, and the lowest conduction band 0.17 eV.

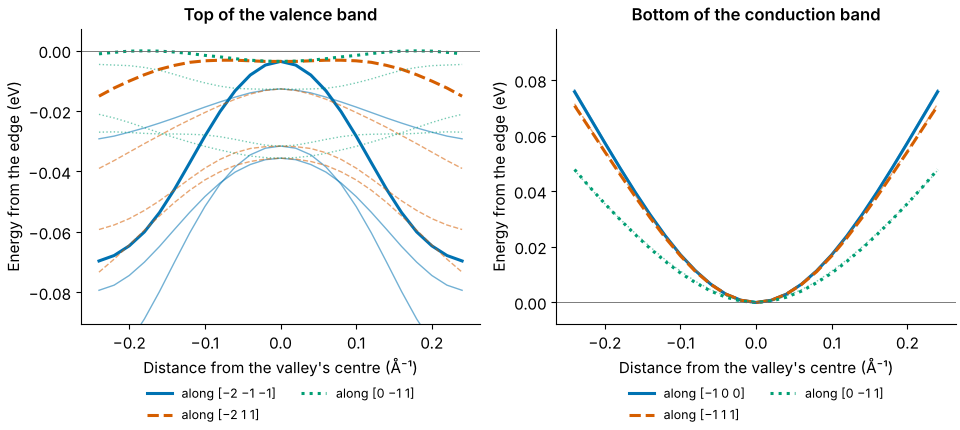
The interpolated bands of FrMnCl3 (S46) near each edge, in r²SCAN+U, along the three principal axes of that side's conductivity. Thick lines are the band at the edge, and thin ones any of the next three that come into view. The two panels have their own scales.

The band at the holes' edge, in eV from that edge, through k = (0, 0, 0):

| Distance (Å⁻¹) | Along [−2 −1 −1] | Along [−2 1 1] | Along [0 −1 1] |
| --- | --- | --- | --- |
| −0.24 | −0.0696 | −0.0151 | −0.0011 |
| −0.22 | −0.0678 | −0.0124 | −0.0006 |
| −0.20 | −0.0646 | −0.0101 | −0.0002 |
| −0.18 | −0.0600 | −0.0080 | −0.0001 |
| −0.16 | −0.0536 | −0.0062 | −0.0002 |
| −0.14 | −0.0458 | −0.0049 | −0.0005 |
| −0.12 | −0.0371 | −0.0039 | −0.0010 |
| −0.10 | −0.0283 | −0.0034 | −0.0016 |
| −0.08 | −0.0202 | −0.0032 | −0.0021 |
| −0.06 | −0.0133 | −0.0032 | −0.0027 |
| −0.04 | −0.0081 | −0.0034 | −0.0032 |
| −0.02 | −0.0048 | −0.0036 | −0.0035 |
| 0.00 | −0.0036 | −0.0036 | −0.0036 |
| 0.02 | −0.0048 | −0.0036 | −0.0035 |
| 0.04 | −0.0081 | −0.0034 | −0.0032 |
| 0.06 | −0.0133 | −0.0032 | −0.0027 |
| 0.08 | −0.0202 | −0.0032 | −0.0021 |
| 0.10 | −0.0283 | −0.0034 | −0.0016 |
| 0.12 | −0.0371 | −0.0039 | −0.0010 |
| 0.14 | −0.0458 | −0.0049 | −0.0005 |
| 0.16 | −0.0536 | −0.0062 | −0.0002 |
| 0.18 | −0.0600 | −0.0080 | −0.0001 |
| 0.20 | −0.0646 | −0.0101 | −0.0002 |
| 0.22 | −0.0678 | −0.0124 | −0.0006 |
| 0.24 | −0.0696 | −0.0151 | −0.0011 |

Its rise is its mean move away from the gap at ±0.04 Å⁻¹, and a parabola has m/mₑ = 3.81 eV Å² × k² over that rise. These masses are the fitted series' at this one point, and the next section's average over all the warm carriers.

| Along | Rise (meV) | Mass (mₑ) |
| --- | --- | --- |
| [−2 −1 −1] | 4.50 | 1.4 |
| [−2 1 1] | −0.20 | flat |
| [0 −1 1] | −0.40 | bends towards the gap |

The band at the electrons' edge, in eV from that edge, through k = (0, 0.5, 0.5):

| Distance (Å⁻¹) | Along [−1 0 0] | Along [−1 1 1] | Along [0 −1 1] |
| --- | --- | --- | --- |
| −0.24 | 0.0758 | 0.0708 | 0.0478 |
| −0.22 | 0.0666 | 0.0625 | 0.0415 |
| −0.20 | 0.0574 | 0.0542 | 0.0355 |
| −0.18 | 0.0484 | 0.0461 | 0.0298 |
| −0.16 | 0.0397 | 0.0381 | 0.0244 |
| −0.14 | 0.0315 | 0.0304 | 0.0193 |
| −0.12 | 0.0239 | 0.0232 | 0.0147 |
| −0.10 | 0.0171 | 0.0167 | 0.0105 |
| −0.08 | 0.0113 | 0.0110 | 0.0070 |
| −0.06 | 0.0065 | 0.0064 | 0.0040 |
| −0.04 | 0.0029 | 0.0029 | 0.0018 |
| −0.02 | 0.0007 | 0.0007 | 0.0004 |
| 0.00 | −0.0001 | −0.0001 | −0.0001 |
| 0.02 | 0.0007 | 0.0007 | 0.0004 |
| 0.04 | 0.0029 | 0.0029 | 0.0018 |
| 0.06 | 0.0065 | 0.0064 | 0.0040 |
| 0.08 | 0.0113 | 0.0110 | 0.0070 |
| 0.10 | 0.0171 | 0.0167 | 0.0105 |
| 0.12 | 0.0239 | 0.0232 | 0.0147 |
| 0.14 | 0.0315 | 0.0304 | 0.0193 |
| 0.16 | 0.0397 | 0.0381 | 0.0244 |
| 0.18 | 0.0484 | 0.0461 | 0.0298 |
| 0.20 | 0.0574 | 0.0542 | 0.0355 |
| 0.22 | 0.0666 | 0.0625 | 0.0415 |
| 0.24 | 0.0758 | 0.0708 | 0.0478 |

Its rises and masses are found in the same way.

| Along | Rise (meV) | Mass (mₑ) |
| --- | --- | --- |
| [−1 0 0] | 3.00 | 2.0 |
| [−1 1 1] | 3.00 | 2.0 |
| [0 −1 1] | 1.90 | 3.2 |

### Effective masses

The mass that counts for conduction averages over every valley and band that the carriers occupy. With one time τ between collisions, σ = ne²τ/m, so the calculated σ/τ and n give the tensor 1/m without any knowledge of τ.

For holes at 300 K, BoltzTraP2 returned these densities and conductivities, with σ/τ in 10¹⁶ S/(m s):

| Fermi level into the band (eV) | Holes per cm³ | xx | xy | xz | yy | yz | zz |
| --- | --- | --- | --- | --- | --- | --- | --- |
| −0.300 | 1.38×10¹⁶ | 0.0050 | 0.0007 | 0.0007 | 0.0022 | 0.0018 | 0.0021 |
| −0.280 | 2.99×10¹⁶ | 0.0109 | 0.0015 | 0.0014 | 0.0048 | 0.0040 | 0.0046 |
| −0.260 | 6.49×10¹⁶ | 0.0235 | 0.0032 | 0.0031 | 0.0104 | 0.0087 | 0.0100 |
| −0.240 | 1.41×10¹⁷ | 0.0510 | 0.0069 | 0.0067 | 0.0226 | 0.0188 | 0.0216 |
| −0.220 | 3.05×10¹⁷ | 0.1106 | 0.0149 | 0.0144 | 0.0489 | 0.0408 | 0.0468 |
| −0.200 | 6.61×10¹⁷ | 0.2398 | 0.0322 | 0.0313 | 0.1059 | 0.0884 | 0.1014 |
| −0.180 | 1.43×10¹⁸ | 0.5196 | 0.0698 | 0.0678 | 0.2296 | 0.1915 | 0.2198 |
| −0.160 | 3.10×10¹⁸ | 1.1256 | 0.1512 | 0.1469 | 0.4974 | 0.4150 | 0.4763 |
| −0.140 | 6.72×10¹⁸ | 2.4369 | 0.3272 | 0.3179 | 1.0770 | 0.8986 | 1.0313 |
| −0.120 | 1.45×10¹⁹ | 5.2682 | 0.7069 | 0.6868 | 2.3288 | 1.9437 | 2.2302 |
| −0.100 | 3.14×10¹⁹ | 11.3543 | 1.5209 | 1.4781 | 5.0219 | 4.1932 | 4.8094 |
| −0.080 | 6.74×10¹⁹ | 24.3122 | 3.2445 | 3.1547 | 10.7653 | 8.9975 | 10.3110 |

Between those rows, the 1.0×10¹⁷ holes per cm³ of a net doping of 10¹⁷ have this σ/τ, in the same unit:

```
    0.036288     0.004876     0.004737
    0.004876     0.016034     0.013377
    0.004737     0.013377     0.015354
```

Dividing by ne²/mₑ = 0.2818, also in that unit, gives 1/m in 1/mₑ:

```
    0.12877     0.01730     0.01681
    0.01730     0.05690     0.04747
    0.01681     0.04747     0.05449
```

Its principal masses are 7.0 along [2 1 1], 11 along [−2 1 1] and over 30 along [0 −1 1]. The conductivity mass of grains side by side is their harmonic mean, 12.5 mₑ. The Fermi level lies 0.249 eV from the edge, inside the gap, where one parabolic band of free electrons would hold 1.66×10¹⁵ per cm³. The density-of-states mass is therefore (1.00×10¹⁷/1.66×10¹⁵)^(2/3) = 15.4 mₑ.

With four different tenths of the k-points left out of the fit, though never the two at the edges, the conductivity mass is 12.69, 12.52, 12.64 and 12.48. Its largest change, 0.20 mₑ, is taken as the error from the sampling.

For electrons at 300 K, BoltzTraP2 returned these densities and conductivities, with σ/τ in 10¹⁶ S/(m s):

| Fermi level into the band (eV) | Electrons per cm³ | xx | xy | xz | yy | yz | zz |
| --- | --- | --- | --- | --- | --- | --- | --- |
| −0.240 | 1.43×10¹⁶ | 0.0108 | 0.0000 | 0.0000 | 0.0083 | 0.0017 | 0.0082 |
| −0.220 | 3.10×10¹⁶ | 0.0235 | 0.0000 | 0.0000 | 0.0179 | 0.0036 | 0.0178 |
| −0.200 | 6.71×10¹⁶ | 0.0509 | 0.0000 | 0.0000 | 0.0389 | 0.0079 | 0.0387 |
| −0.180 | 1.46×10¹⁷ | 0.1104 | −0.0001 | 0.0000 | 0.0842 | 0.0171 | 0.0838 |
| −0.160 | 3.15×10¹⁷ | 0.2392 | −0.0002 | 0.0000 | 0.1825 | 0.0370 | 0.1816 |
| −0.140 | 6.83×10¹⁷ | 0.5180 | −0.0005 | −0.0001 | 0.3953 | 0.0801 | 0.3934 |
| −0.120 | 1.48×10¹⁸ | 1.1206 | −0.0010 | −0.0001 | 0.8550 | 0.1732 | 0.8510 |
| −0.100 | 3.20×10¹⁸ | 2.4188 | −0.0022 | −0.0003 | 1.8454 | 0.3737 | 1.8366 |
| −0.080 | 6.88×10¹⁸ | 5.1953 | −0.0047 | −0.0006 | 3.9631 | 0.8016 | 3.9443 |
| −0.060 | 1.47×10¹⁹ | 11.0466 | −0.0100 | −0.0012 | 8.4234 | 1.6996 | 8.3838 |
| −0.040 | 3.10×10¹⁹ | 23.0151 | −0.0209 | −0.0025 | 17.5358 | 3.5206 | 17.4546 |
| −0.020 | 6.36×10¹⁹ | 46.1720 | −0.0423 | −0.0049 | 35.1204 | 6.9808 | 34.9625 |

Between those rows, the 1.0×10¹⁷ electrons per cm³ of a net doping of 10¹⁷ have this σ/τ, in the same unit:

```
    0.075864    -0.000069    -0.000009
   -0.000069     0.057888     0.011733
   -0.000009     0.011733     0.057613
```

Dividing by ne²/mₑ = 0.2818, also in that unit, gives 1/m in 1/mₑ:

```
    0.26922    -0.00024    -0.00003
   -0.00024     0.20543     0.04164
   -0.00003     0.04164     0.20445
```

Its principal masses are 3.7 along [1 0 0], 4.1 along [−1 1 1] and 6.1 along [0 −1 1]. The conductivity mass of grains side by side is their harmonic mean, 4.42 mₑ. The Fermi level lies 0.190 eV from the edge, inside the gap, where one parabolic band of free electrons would hold 1.63×10¹⁶ per cm³. The density-of-states mass is therefore (1.00×10¹⁷/1.63×10¹⁶)^(2/3) = 3.35 mₑ.

With four different tenths of the k-points left out of the fit, though never the two at the edges, the conductivity mass is 4.353, 4.394, 4.414 and 4.423. Its largest change, 0.064 mₑ, is taken as the error from the sampling. BoltzTraP2's four fits and sums, for both carriers, took 11 s on 4 CPUs (AMD EPYC).

Hotter carriers reach further from the edge, where a band is no longer a parabola and other valleys begin:

| Carriers | T (K) | Lightest | Middle | Heaviest | Conductivity mass | Density-of-states mass |
| --- | --- | --- | --- | --- | --- | --- |
| holes | 300 | 6.98 | 11.3 | over 30 | 12.5 | 15.4 |
| holes | 600 | 10.1 | 12.9 | over 30 | 16.5 | 12.5 |
| holes | 900 | 13.2 | 15.2 | over 30 | 20.6 | 10.5 |
| electrons | 300 | 3.71 | 4.06 | 6.12 | 4.42 | 3.35 |
| electrons | 600 | 8.17 | 9.93 | 13.8 | 10.1 | 4.54 |
| electrons | 900 | 14.7 | 18.9 | 24.9 | 18.7 | 5.31 |

### Polarons

A carrier in a polar crystal polarises the ions round it, and drags that cloud along. The coupling comes from the gap between the electronic permittivity ε∞ and the static one ε₀, which were calculated with the infrared response:

```
    2.880     0.000     0.000
    0.000     2.960    -0.082
    0.000    -0.082     2.963
```

```
    5.840     0.000     0.000
    0.000     7.211    -1.402
    0.000    -1.402     7.273
```

For long waves along x, y and z the longitudinal modes are the zeros of ε(ω), and each contributes a part of 1/ε∞ − 1/ε₀, here divided by three for the mean over the directions. The strongest are:

| Wave along | Energy (meV) | Frequency (THz) | Part of 1/ε∞ − 1/ε₀ |
| --- | --- | --- | --- |
| z | 32.9 | 7.96 | 0.0336 |
| y | 33.0 | 7.97 | 0.0335 |
| x | 33.8 | 8.17 | 0.0309 |
| x | 9.8 | 2.36 | 0.0200 |
| z | 25.2 | 6.10 | 0.0165 |
| y | 25.1 | 6.06 | 0.0162 |
| y | 9.0 | 2.18 | 0.0096 |
| z | 9.0 | 2.18 | 0.0092 |
| x | 19.4 | 4.69 | 0.0077 |
| z | 6.0 | 1.46 | 0.0067 |
| y | 6.0 | 1.45 | 0.0064 |

All of them add up to 0.1917. They are replaced by the one phonon that a slow carrier would absorb as often, which is 19.7 meV at 300 K.

For holes, with their conductivity mass at 300 K, Fröhlich's coupling is α = (1/ε∞ − 1/ε₀) √(m Ry/ħω) = 0.1917 × √(12.5 × 13.606/0.0197) = 17.82. Feynman's model ties the carrier by a spring to a second particle that stands for the cloud, and chooses its two frequencies v and w, in units of ω, to make the energy least. At 0 K they are 43.15 and 1.05, which binds the polaron by 719 meV. At 300 K the free energy is least for 48.73 and 2.47. The length √(ħ/mω) is 5.6 Å, so the radius is 5.6 × √(3v/(2(v² − w²))) = 0.98 Å. That is under 5 Å, no more than a few bonds, so the continuum fails: its binding isn't to be believed, and its mass and mobility aren't given. Such a carrier is likely to trap itself on one site and move by hopping.

For electrons, with their conductivity mass at 300 K, Fröhlich's coupling is α = (1/ε∞ − 1/ε₀) √(m Ry/ħω) = 0.1917 × √(4.42 × 13.606/0.0197) = 10.60. Feynman's model ties the carrier by a spring to a second particle that stands for the cloud, and chooses its two frequencies v and w, in units of ω, to make the energy least. At 0 K they are 14.19 and 1.18, which binds the polaron by 291 meV. At 300 K the free energy is least for 21.28 and 4.30. The length √(ħ/mω) is 9.4 Å, so the radius is 9.4 × √(3v/(2(v² − w²))) = 2.5 Å. That is under 5 Å, no more than a few bonds, so the continuum fails: its binding isn't to be believed, and its mass and mobility aren't given. Such a carrier is likely to trap itself on one site and move by hopping.

| Carriers | T (K) | Phonon (meV) | α | v | w | Radius (Å) |
| --- | --- | --- | --- | --- | --- | --- |
| holes | 300 | 19.7 | 17.82 | 48.73 | 2.47 | 0.98 |
| holes | 600 | 19.7 | 17.80 | 54.24 | 6.73 | 0.93 |
| holes | 900 | 19.6 | 17.83 | 61.47 | 12.58 | 0.89 |
| electrons | 300 | 19.7 | 10.60 | 21.28 | 4.30 | 2.5 |
| electrons | 600 | 19.7 | 10.59 | 29.72 | 11.05 | 2.3 |
| electrons | 900 | 19.6 | 10.60 | 39.09 | 18.52 | 2.1 |

The model takes one round, parabolic band, with its mass at 300 K in every row, and one phonon, and leaves out the short-range pull of the lattice, which can trap a carrier even where the radius is large.

### The undoped crystal, and its dopants

A band holds carriers as N = 2(m kT/2πħ²)^(3/2) levels at its edge would, with m the density-of-states mass above. Heat then excites nᵢ = √(N_c N_v) exp(−E_g/2kT) of each kind. The gap is 4.363 eV, as these bands have it, and is kept at its value for atoms at rest.

| T (K) | N_c (per cm³) | N_v (per cm³) | E_g/2kT | nᵢ (per cm³) | Fermi level above the valence top (eV) |
| --- | --- | --- | --- | --- | --- |
| 300 | 1.54×10²⁰ | 1.51×10²¹ | 84.38 | 1.09×10⁻¹⁶ | 2.211 |
| 600 | 6.86×10²⁰ | 3.14×10²¹ | 42.19 | 698 | 2.221 |
| 900 | 1.60×10²¹ | 4.45×10²¹ | 28.13 | 1.62×10⁹ | 2.221 |

A singly charged acceptor that kept the band's shape would hold one of its holes as a hydrogen atom does. With the mean static permittivity of 6.775, it is bound by 13.606 eV × 12.5/6.775² = 3700 meV, at a radius of 0.529 Å × 6.775/12.5 = 0.29 Å. That is under 5 Å, too small for this picture, so the real level depends on the dopant and is likely to be deep.

A singly charged donor that kept the band's shape would hold one of its electrons as a hydrogen atom does. With the mean static permittivity of 6.775, it is bound by 13.606 eV × 4.42/6.775² = 1310 meV, at a radius of 0.529 Å × 6.775/4.42 = 0.81 Å. That is under 5 Å, too small for this picture, so the real level depends on the dopant and is likely to be deep.

### Limits

A mass's error bar is its largest change when a tenth of the k-points is left out of the fit. That covers the sampling alone, and not the functional or the model. Any open shell's filling is the one in which the run settled, and wasn't compared with others. No Boltzmann mobility is given. Moments that heat has disordered would scatter the carriers and change their bands, which this calculation leaves out. Whether the crystal can be doped is a question for its defects.

## Absorption with the atoms in motion, of FrMnCl3 in polymorph S46

Structure: S46 (P1), 20 atoms
Spins: collinear, with opposed sublattices (Mn↑, Mn↓, Mn↓, Mn↑), held fully ordered at every temperature; U − J: Mn 1.6 eV, from the calculation of the Hubbard U

Displacing a supercell's atoms lets light drive transitions that the static crystal forbids, by momentum or by symmetry, and it shifts and smears the allowed ones. So the independent-particle spectrum of the main supercell of 60 atoms, from the calculation of the gap against temperature, is compared at rest and as displaced for 300 K. Each is VASP's, in r²SCAN+rVV10+U at the held density, on a 2×2×2 mesh of 4 distinct wave vectors, with Gaussians of 0.1 eV. It is used up to 5.66 eV, within which the empty bands cover every transition. The density comes from one wave vector and the mesh need not have the crystal's symmetry, so directions that should be alike can differ a little.

### At rest

The least gap on the mesh is 4.1682 eV. VASP printed these diagonal components:

```
  frequency dependent IMAGINARY DIELECTRIC FUNCTION (independent particle, no local field effects) density-density
     E(ev)      X         Y         Z
    3.000000    0.000000    0.000000    0.000000
    3.100000    0.000000    0.000000    0.000000
    3.200000    0.000000    0.000000    0.000000
    3.300000    0.000000    0.000000    0.000000
    3.400000    0.000000    0.000000    0.000000
    3.500000    0.000000    0.000000    0.000000
    3.600000    0.000000    0.000000    0.000000
    3.700000    0.000000    0.000000    0.000000
    3.800000    0.000000    0.000000    0.000000
    3.900000    0.000046    0.000012    0.000011
    4.000000    0.006338    0.002326    0.002152
    4.100000    0.145232    0.083544    0.081421
    4.200000    0.645356    0.664200    0.666101
    4.300000    0.812622    1.484332    1.514203
    4.400000    0.504166    1.256918    1.301811
    4.500000    0.211960    0.515185    0.507026
    4.600000    0.063270    0.107593    0.081362
    4.700000    0.032606    0.046334    0.050113
    4.800000    0.025623    0.024967    0.044850
    4.900000    0.019954    0.016821    0.021386
    5.000000    0.064005    0.064352    0.078039
    5.100000    0.134460    0.249812    0.265545
    5.200000    0.193221    0.587894    0.631354
    5.300000    0.202949    0.628302    0.632303
    5.400000    0.131785    0.346731    0.308313
    5.500000    0.114349    0.201402    0.144760
    5.600000    0.232789    0.279191    0.305591
```

### At 300 K, snapshot 2

The least gap on the mesh is 3.8027 eV. VASP printed these diagonal components:

```
  frequency dependent IMAGINARY DIELECTRIC FUNCTION (independent particle, no local field effects) density-density
     E(ev)      X         Y         Z
    3.000000    0.000000    0.000000    0.000000
    3.100000    0.000000    0.000000    0.000000
    3.200000    0.000000    0.000000    0.000000
    3.300000    0.000000    0.000000    0.000000
    3.400000    0.000000    0.000000    0.000000
    3.500000    0.000000    0.000000    0.000000
    3.600000    0.000038    0.000009    0.000006
    3.700000    0.001804    0.000631    0.000430
    3.800000    0.016311    0.010210    0.008301
    3.900000    0.062167    0.068039    0.064789
    4.000000    0.165114    0.246924    0.247637
    4.100000    0.242161    0.473000    0.468216
    4.200000    0.319868    0.581166    0.572867
    4.300000    0.405900    0.656886    0.649795
    4.400000    0.367878    0.662405    0.661607
    4.500000    0.335965    0.559856    0.582439
    4.600000    0.292044    0.458895    0.470256
    4.700000    0.184140    0.311713    0.336039
    4.800000    0.090369    0.172022    0.185972
    4.900000    0.073754    0.137145    0.137954
    5.000000    0.098731    0.177418    0.183465
    5.100000    0.127964    0.234793    0.269456
    5.200000    0.136180    0.276480    0.316398
    5.300000    0.149405    0.315913    0.315622
    5.400000    0.161500    0.352090    0.299582
    5.500000    0.197190    0.403742    0.342702
    5.600000    0.283535    0.623561    0.631804
```

### At 300 K, snapshot 4

The least gap on the mesh is 3.6810 eV. VASP printed these diagonal components:

```
  frequency dependent IMAGINARY DIELECTRIC FUNCTION (independent particle, no local field effects) density-density
     E(ev)      X         Y         Z
    3.000000    0.000000    0.000000    0.000000
    3.100000    0.000000    0.000000    0.000000
    3.200000    0.000000    0.000000    0.000000
    3.300000    0.000000    0.000000    0.000000
    3.400000    0.000002    0.000000    0.000001
    3.500000    0.000234    0.000045    0.000076
    3.600000    0.005731    0.001335    0.001902
    3.700000    0.036351    0.012306    0.016049
    3.800000    0.079376    0.052682    0.056760
    3.900000    0.136110    0.128333    0.123804
    4.000000    0.241562    0.264536    0.263883
    4.100000    0.342294    0.524474    0.460710
    4.200000    0.318893    0.670368    0.643147
    4.300000    0.291461    0.598825    0.644888
    4.400000    0.258966    0.504297    0.550274
    4.500000    0.214882    0.449596    0.505736
    4.600000    0.249244    0.377479    0.395906
    4.700000    0.203529    0.285649    0.285084
    4.800000    0.147597    0.193071    0.197784
    4.900000    0.191099    0.191346    0.199077
    5.000000    0.158119    0.224571    0.259314
    5.100000    0.119016    0.254340    0.302480
    5.200000    0.129611    0.268891    0.297116
    5.300000    0.147833    0.295870    0.294699
    5.400000    0.190915    0.387148    0.360502
    5.500000    0.289131    0.503461    0.481417
    5.600000    0.447273    0.770666    0.798133
```

### At 300 K, snapshot 6

The least gap on the mesh is 3.4939 eV. VASP printed these diagonal components:

```
  frequency dependent IMAGINARY DIELECTRIC FUNCTION (independent particle, no local field effects) density-density
     E(ev)      X         Y         Z
    3.000000    0.000000    0.000000    0.000000
    3.100000    0.000000    0.000000    0.000000
    3.200000    0.000000    0.000000    0.000000
    3.300000    0.000040    0.000044    0.000072
    3.400000    0.001080    0.001685    0.002253
    3.500000    0.008249    0.018567    0.023973
    3.600000    0.025378    0.060145    0.081308
    3.700000    0.043907    0.088824    0.116505
    3.800000    0.080095    0.094855    0.115803
    3.900000    0.157177    0.164241    0.164171
    4.000000    0.223330    0.312759    0.335803
    4.100000    0.240571    0.412193    0.407340
    4.200000    0.299844    0.536801    0.541121
    4.300000    0.455958    0.691882    0.729904
    4.400000    0.421127    0.636945    0.658251
    4.500000    0.279794    0.469416    0.500944
    4.600000    0.159518    0.335848    0.380025
    4.700000    0.111976    0.266097    0.284006
    4.800000    0.118560    0.187740    0.210880
    4.900000    0.117405    0.184448    0.207465
    5.000000    0.122279    0.201344    0.230672
    5.100000    0.130930    0.245805    0.267070
    5.200000    0.175324    0.351701    0.346684
    5.300000    0.227522    0.385295    0.408435
    5.400000    0.292242    0.465863    0.470651
    5.500000    0.391474    0.657116    0.680044
    5.600000    0.484909    0.761187    0.830005
```

### At 300 K, snapshot 8

The least gap on the mesh is 3.6415 eV. VASP printed these diagonal components:

```
  frequency dependent IMAGINARY DIELECTRIC FUNCTION (independent particle, no local field effects) density-density
     E(ev)      X         Y         Z
    3.000000    0.000000    0.000000    0.000000
    3.100000    0.000000    0.000000    0.000000
    3.200000    0.000000    0.000000    0.000000
    3.300000    0.000000    0.000000    0.000000
    3.400000    0.000008    0.000004    0.000002
    3.500000    0.000437    0.000209    0.000130
    3.600000    0.003835    0.002429    0.001938
    3.700000    0.011348    0.010382    0.010579
    3.800000    0.026979    0.022647    0.023865
    3.900000    0.083035    0.079593    0.077743
    4.000000    0.167395    0.242869    0.244406
    4.100000    0.231412    0.361415    0.377775
    4.200000    0.363503    0.474214    0.522189
    4.300000    0.435332    0.639946    0.659429
    4.400000    0.343248    0.594468    0.640930
    4.500000    0.269441    0.476005    0.505166
    4.600000    0.240504    0.476123    0.391166
    4.700000    0.229133    0.392752    0.317664
    4.800000    0.130378    0.253627    0.249858
    4.900000    0.082863    0.181323    0.182563
    5.000000    0.082790    0.173379    0.176423
    5.100000    0.086034    0.217306    0.233023
    5.200000    0.105710    0.266551    0.283282
    5.300000    0.135108    0.291989    0.294408
    5.400000    0.160929    0.319178    0.322093
    5.500000    0.218883    0.412226    0.377620
    5.600000    0.327029    0.619898    0.555787
```

### The onset and the weight

VASP's data file has the same curves more finely. Averaged over the three directions, over steps of 0.02 eV, and over each pair of arrangements, they are:

```
E (eV), at rest, snapshots 2 and 4, snapshots 6 and 8
3.32 0.0000 0.0000 0.0001
3.34 0.0000 0.0000 0.0001
3.36 0.0000 0.0000 0.0003
3.38 0.0000 0.0000 0.0005
3.40 0.0000 0.0000 0.0009
3.42 0.0000 0.0000 0.0015
3.44 0.0000 0.0000 0.0024
3.46 0.0000 0.0000 0.0039
3.48 0.0000 0.0000 0.0059
3.50 0.0000 0.0001 0.0086
3.52 0.0000 0.0001 0.0120
3.54 0.0000 0.0003 0.0160
3.56 0.0000 0.0005 0.0204
3.58 0.0000 0.0009 0.0248
3.60 0.0000 0.0015 0.0291
3.62 0.0000 0.0025 0.0332
3.64 0.0000 0.0038 0.0369
3.66 0.0000 0.0057 0.0404
3.68 0.0000 0.0082 0.0438
3.70 0.0000 0.0113 0.0469
3.72 0.0000 0.0151 0.0498
3.74 0.0000 0.0196 0.0524
3.76 0.0000 0.0247 0.0548
3.78 0.0000 0.0306 0.0574
3.80 0.0000 0.0374 0.0608
3.82 0.0000 0.0453 0.0661
3.84 0.0000 0.0547 0.0740
3.86 0.0000 0.0662 0.0856
3.88 0.0000 0.0803 0.1013
3.90 0.0000 0.0974 0.1212
3.92 0.0001 0.1181 0.1450
3.94 0.0002 0.1425 0.1718
3.96 0.0006 0.1709 0.2000
3.98 0.0016 0.2031 0.2281
4.00 0.0038 0.2384 0.2542
4.02 0.0083 0.2759 0.2771
4.04 0.0172 0.3141 0.2960
4.06 0.0335 0.3515 0.3116
4.08 0.0611 0.3866 0.3252
4.10 0.1047 0.4182 0.3386
4.12 0.1690 0.4458 0.3538
4.14 0.2574 0.4691 0.3726
4.16 0.3708 0.4885 0.3960
4.18 0.5069 0.5045 0.4242
4.20 0.6590 0.5176 0.4564
4.22 0.8171 0.5280 0.4912
4.24 0.9689 0.5358 0.5260
4.26 1.1016 0.5408 0.5580
4.28 1.2039 0.5425 0.5840
4.30 1.2677 0.5411 0.6014
4.32 1.2893 0.5366 0.6089
4.34 1.2696 0.5297 0.6059
4.36 1.2133 0.5210 0.5937
4.38 1.1274 0.5112 0.5739
4.40 1.0201 0.5009 0.5490
4.42 0.8994 0.4901 0.5214
4.44 0.7724 0.4789 0.4933
4.46 0.6454 0.4671 0.4660
4.48 0.5238 0.4545 0.4404
4.50 0.4123 0.4414 0.4169
4.52 0.3145 0.4281 0.3956
4.54 0.2328 0.4149 0.3763
4.56 0.1679 0.4018 0.3591
4.58 0.1192 0.3883 0.3440
4.60 0.0848 0.3739 0.3306
4.62 0.0626 0.3575 0.3185
4.64 0.0499 0.3387 0.3068
4.66 0.0440 0.3171 0.2946
4.68 0.0425 0.2931 0.2814
4.70 0.0430 0.2677 0.2669
4.72 0.0437 0.2420 0.2513
4.74 0.0433 0.2177 0.2353
4.76 0.0410 0.1960 0.2196
4.78 0.0370 0.1782 0.2050
4.80 0.0318 0.1648 0.1920
4.82 0.0264 0.1559 0.1810
4.84 0.0218 0.1512 0.1723
4.86 0.0188 0.1501 0.1660
4.88 0.0179 0.1516 0.1618
4.90 0.0196 0.1551 0.1594
4.92 0.0237 0.1598 0.1586
4.94 0.0305 0.1652 0.1589
4.96 0.0401 0.1711 0.1601
4.98 0.0529 0.1772 0.1619
5.00 0.0690 0.1836 0.1645
5.02 0.0891 0.1904 0.1681
5.04 0.1133 0.1973 0.1728
5.06 0.1422 0.2045 0.1790
5.08 0.1766 0.2114 0.1870
5.10 0.2170 0.2180 0.1968
5.12 0.2636 0.2237 0.2080
5.14 0.3154 0.2286 0.2201
5.16 0.3700 0.2323 0.2324
5.18 0.4233 0.2352 0.2442
5.20 0.4701 0.2374 0.2548
5.22 0.5054 0.2395 0.2640
5.24 0.5253 0.2417 0.2719
5.26 0.5282 0.2446 0.2786
5.28 0.5147 0.2484 0.2847
5.30 0.4872 0.2533 0.2905
5.32 0.4491 0.2592 0.2967
5.34 0.4041 0.2660 0.3040
5.36 0.3560 0.2738 0.3129
5.38 0.3078 0.2824 0.3243
5.40 0.2626 0.2920 0.3387
5.42 0.2230 0.3028 0.3566
5.44 0.1911 0.3151 0.3779
5.46 0.1686 0.3298 0.4023
5.48 0.1563 0.3476 0.4287
5.50 0.1541 0.3700 0.4562
5.52 0.1616 0.3983 0.4837
5.54 0.1780 0.4340 0.5108
5.56 0.2026 0.4781 0.5377
5.58 0.2346 0.5312 0.5658
5.60 0.2728 0.5930 0.5968
5.62 0.3154 0.6622 0.6327
5.64 0.3597 0.7371 0.6756
```

Each is summed from zero, a row standing for 0.01 eV on either side, and the table gives the photon energy by which the area reaches each value. Areas are used since the mesh leaves spikes in the curve itself.

| Area under ε₂ from zero (eV) | Reached at rest by (eV) | At 300 K, snapshots 2 and 4 (eV) | At 300 K, snapshots 6 and 8 (eV) | Shift (meV) |
| --- | --- | --- | --- | --- |
| 0.01 | 4.138 | 3.909 | 3.775 | −296 ± 67 |
| 0.03 | 4.189 | 4.019 | 3.963 | −198 ± 28 |
| 0.1 | 4.269 | 4.189 | 4.183 | −83 ± 3 |
| 0.3 | 4.446 | 4.601 | 4.584 | +147 ± 9 |

The area in each window, in eV, shows how the motion changes the absorption there.

| Window (eV) | At rest | At 300 K |
| --- | --- | --- |
| 3.0 to 3.5 | 0.0000 | 0.0002 ± 0.0002 |
| 3.5 to 4.0 | 0.0001 | 0.0316 ± 0.0064 |
| 4.0 to 4.5 | 0.3303 | 0.2319 ± 0.0019 |
| 4.5 to 5.0 | 0.0370 | 0.1248 ± 0.0018 |
| 5.0 to 5.5 | 0.1554 | 0.1326 ± 0.0055 |

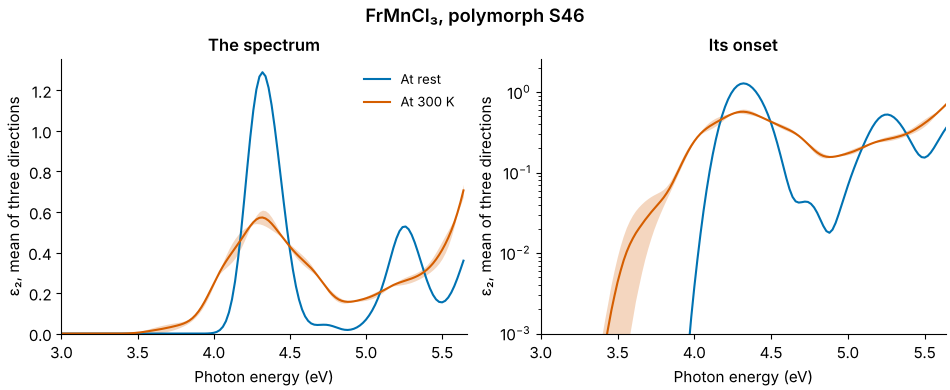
The imaginary part of the permittivity in a supercell of 60 atoms of PET-MAD's structure, at rest and displaced as at 300 K, on a linear and a logarithmic scale. The shading spans the two pairs of arrangements. Both curves have the same Gaussian smearing of 0.1 eV.

### Limits

Both curves are for PET-MAD's version of the structure, and not DFT's. At rest its gap is 4.11 eV where DFT's structure has 4.38 eV, and DFT's root mean square force on it is 0.76 eV/Å. So its band edges and its spectrum at rest differ from the polymorph's own, which no bar covers.

The mesh's least gap at rest is 4.17 eV, against 4.11 eV at the wave vectors where the gap's shift is followed. A mesh this coarse can leave false peaks in either curve, and no finer one was tried.

The smallest areas can follow the smearing's tail and each arrangement's outermost levels, whose least gaps on the mesh are 3.80, 3.68, 3.49 and 3.64 eV. Those depend on the supercell's size, so these shifts aren't the gap's.

Electrons and holes don't interact, the gap is that of r²SCAN+rVV10+U, and spin–orbit coupling, thermal expansion and polar waves longer than the supercell are left out.

The bars are half the difference between two pairs of arrangements, and at least one in the last digit. They cover sampling alone, and two pairs can agree by chance.

The arrangements are snapshots of classical dynamics in PET-MAD, with no zero-point motion. The farthest that an atom lies from its site in each is 0.49, 0.50, 0.49 and 0.54 Å.

### Wall time and hardware

VASP, r²SCAN+rVV10+U with spin, self-consistent density and optical spectrum of a supercell of 60 atoms: 32 min of wall time in one run, on 60 virtual x86-64 CPUs of shared hosts, with one rank on each or on every other one
VASP, r²SCAN+rVV10+U with spin, self-consistent density and optical spectrum of a supercell of 60 atoms: a median of 31.5 min of wall time each (26 to 53 over 4 runs, to the nearest minute), on 16 virtual x86-64 CPUs of shared hosts

## Field gradients and hyperfine fields at the nuclei of FrMnCl3, polymorph S46

A nucleus with a spin above 1/2 isn't spherical, so its energy depends on its direction in the gradient of the electric field at its site. That gradient is a traceless tensor, zero at a cubic site, and comes mostly from the atom's own p and d electrons close to the nucleus. It is therefore a sensitive mark of how a site is bonded. Its principal values are ordered so that |Vxx| ≤ |Vyy| ≤ |Vzz|, and it is described by Vzz and the asymmetry η = |Vxx − Vyy|/|Vzz|. The sign of Vzz means little where η is near 1.

VASP finds the tensor from the all-electron density that the PAW method rebuilds inside each atom. The structures are held as they were relaxed in r²SCAN+rVV10, and the dispersion term, which hardly touches the density, is left out here. Each run is made in r²SCAN+U and again in LAK, a meta-GGA of another design, and the difference is the error bar. Each functional has its own zero of total energy, so the two energies can't be compared. The bar shows how far a value hangs on the functional, and leaves out the error of the structure, vibrations and spin–orbit coupling. Like atoms' values are averaged. A gradient under 0.005×10²¹ V/m² is within the numerical noise, and gets no η or coupling.

The coupling C_Q = eQVzz/h sets the levels of H = h C_Q [3Iz² − I(I + 1) + η(Ix² − Iy²)]/(4I(2I − 1)), whose transitions in no magnetic field are the lines of quadrupole resonance. Nuclear constants, which are inputs: ³⁵Cl, spin 3/2, Q = -81.7 mb; ⁵⁵Mn, spin 5/2, Q = 330 mb.

In a magnet, the spin density at and around a nucleus gives it a field. The contact part has a share from the valence electrons and one from the core, which their exchange polarises. VASP estimates the core's share afterwards, and in PBE whatever the valence's functional. The field at an ion with a large moment also hangs strongly on how exchange is treated, so it is far less sure than the change between two meta-GGAs says. The core here is only what the PAW file freezes, so a semicore s shell that the file treats as valence counts in the valence share. The two shares have opposite signs at an ion with a large moment. The dipolar part, from the spin density round the nucleus, is a traceless tensor, of which the principal value of largest size is given. The orbital part is left out.

Polymorph S46 has the space group P1 and 20 atoms in its cell. Taken as metals: Mn. Within 0.1 Å S46 has the symmetry C2, so small splittings between sites which that makes alike may be left over from the relaxation.

Spins in S46 are collinear and opposed, the lowest order found in this cell; in Fr3Mn2Cl9 are parallel (ferromagnetic), as relaxed, which need not be the lowest order; in Mn are parallel (ferromagnetic), as relaxed, which need not be the lowest order, though one or more runs here ended with 113.6 μB in the cell, where the relaxation had 114.2. The atoms of S46 stay where they were relaxed with parallel spins, and ± leaves out relaxing them again. U − J is 1.6 eV on Mn (set by HSE06's moment), in r²SCAN and LAK alike. The orbitals' filling isn't controlled, so a shell that can be filled in several ways need not be in the lowest, or in the same one in every run. There is no Hubbard U in Mn, since metals and phases without spin get none, so a comparison between a phase with it and one without mixes two methods, which ± leaves out.

For reference, Fr3Mn2Cl9 and Mn are relaxed in the same way and put through the same calculation, but for the U. They made up the lowest mixture of competing phases at 0 K in the learned potential of the structure search. DFT may favour another mixture, so a sample that split could hold other phases, with other spectra.

### FrMnCl3, polymorph S46

Within 0.02 Å its space group is P1, and its cell of 20 atoms has these vectors in Å, which fix x, y and z: a₁ = (7.3077, 0.0000, 0.0000); a₂ = (3.6390, 8.8553, 0.0000); a₃ = (3.6378, 0.1987, 8.8603). Each atom's number in VASP's tables for this cell (a supercell has its own), its site and its fractional coordinates are:

```
  1 Cl1   0.66007 0.47646 0.72618
  2 Cl2   0.18171 0.98172 0.22868
  3 Cl3   0.18205 0.47827 0.73088
  4 Cl4   0.81898 0.57170 0.31939
  5 Cl5   0.34958 0.06942 0.81535
  6 Cl6   0.66026 0.97639 0.22829
  7 Cl7   0.66103 0.24182 0.49073
  8 Cl8   0.34276 0.80841 0.55862
  9 Cl9   0.64910 0.74319 0.99130
 10 Cl10  0.33751 0.30778 0.05990
 11 Cl11  0.33962 0.57443 0.32265
 12 Cl12  0.81676 0.07311 0.82772
 13 Mn1   0.49880 0.77453 0.27476
 14 Mn2   0.50405 0.52467 0.52549
 15 Mn3   0.50081 0.02648 0.02676
 16 Mn4   0.49662 0.27434 0.77394
 17 Fr1   0.16359 0.23249 0.48272
 18 Fr2   0.83308 0.31565 0.06539
 19 Fr3   0.16847 0.73355 0.98437
 20 Fr4   0.83519 0.81559 0.56689
```

| Site | Atoms in the cell | Neighbours (within 1.2 times either atom's nearest, as they are or scaled by covalent radii, with no atom but hydrogen between; a cation among anions lists only those) |
| --- | --- | --- |
| Cl1 | 1 | 2 Mn at 2.49–2.54 Å; 4 Fr at 3.63–3.82 Å |
| Cl2 | 1 | 2 Mn at 2.53–2.55 Å; 4 Fr at 3.62–3.82 Å |
| Cl3 | 1 | 2 Mn at 2.51–2.57 Å; 4 Fr at 3.67–3.80 Å |
| Cl4 | 1 | 2 Mn at 2.54 Å; 4 Fr at 3.65–3.80 Å |
| Cl5 | 1 | 2 Mn at 2.49–2.56 Å; 4 Fr at 3.62–3.82 Å |
| Cl6 | 1 | 2 Mn at 2.51–2.53 Å; 4 Fr at 3.64–3.81 Å |
| Cl7 | 1 | 2 Mn at 2.53 Å; 4 Fr at 3.61–3.82 Å |
| Cl8 | 1 | 2 Mn at 2.54 Å; 4 Fr at 3.65–3.82 Å |
| Cl9 | 1 | 2 Mn at 2.53 Å; 4 Fr at 3.57–3.83 Å |
| Cl10 | 1 | 2 Mn at 2.52–2.56 Å; 4 Fr at 3.64–3.81 Å |
| Cl11 | 1 | 2 Mn at 2.50–2.55 Å; 4 Fr at 3.62–3.85 Å |
| Cl12 | 1 | 2 Mn at 2.52–2.57 Å; 4 Fr at 3.57–3.82 Å |
| Mn1 | 1 | 6 Cl at 2.50–2.55 Å |
| Mn2 | 1 | 6 Cl at 2.49–2.57 Å |
| Mn3 | 1 | 6 Cl at 2.51–2.56 Å |
| Mn4 | 1 | 6 Cl at 2.49–2.57 Å |
| Fr1 | 1 | 12 Cl at 3.61–3.85 Å |
| Fr2 | 1 | 12 Cl at 3.57–3.83 Å |
| Fr3 | 1 | 12 Cl at 3.57–3.82 Å |
| Fr4 | 1 | 12 Cl at 3.62–3.82 Å |

The main run is in r²SCAN+U, on a 4×3×3 mesh of k-points. Its settings, its last cycles and its gradients are:

```
ENCUT = 600
LASPH = True
EDIFF = 4e-06
ISMEAR = 0
SIGMA = 0.03
ISPIN = 2
LDAU = True
LDAUL = -1 2 -1
LDAUU = 0.0 1.6 0.0
METAGGA = R2SCAN
LEFG = True

       N       E                     dE             d eps       ncg     rms          rms(c)
DAV:  21    -0.424674309367E+03   -0.97249E-05   -0.26429E-06  6332   0.332E-02    0.492E-03
DAV:  22    -0.424674315936E+03   -0.65687E-05   -0.23708E-06  6252   0.291E-02    0.199E-03
DAV:  23    -0.424674312798E+03    0.31381E-05   -0.16450E-06  6344   0.270E-02
   1 F= -.42467431E+03 E0= -.42467431E+03  d E =-.459532E-33  mag=    -0.0000

Electric field gradients (V/A^2)
---------------------------------------------------------------------
 ion       V_xx      V_yy      V_zz      V_xy      V_xz      V_yz
---------------------------------------------------------------------
   1      16.047   -10.282    -5.765    26.588    26.804   -25.033
   2      15.644    -8.901    -6.743   -27.902   -26.641   -23.061
   3      15.265    -6.799    -8.466   -29.111   -27.668   -21.330
   4      15.930   -10.126    -5.804   -27.950   -27.401   -22.378
   5      12.355    -6.295    -6.061    31.076    26.940   -20.841
   6      16.773    -8.290    -8.483    27.216    27.443   -23.013
   7     -53.196    27.121    26.075    -2.230    -1.665    10.704
   8     -53.069    27.416    25.653    -2.170    -0.278    10.562
   9     -52.796    25.971    26.826     3.614     2.148    11.462
  10     -52.771    27.209    25.562    -0.938     0.406    11.323
  11      16.594    -7.957    -8.637    27.125    26.358   -24.624
  12      18.389   -10.942    -7.447   -26.606   -26.123   -23.874
  13       1.246    -1.374     0.128    -5.357     0.698     4.954
  14       3.081    -1.992    -1.089     1.967    -5.513     4.517
  15       2.970    -2.449    -0.521    -0.760     2.403     3.753
  16       0.656    -3.378     2.721    -4.499     1.100     5.432
  17     -35.481    18.774    16.707     2.801    -5.284   -55.027
  18     -37.728    17.900    19.828   -12.317   -11.686   -53.159
  19     -39.701    19.520    20.181    -2.017    -0.856   -50.944
  20     -37.173    19.941    17.233    11.851     7.854   -57.434
```

For an error bar it is repeated in LAK+U, on a 4×3×3 mesh of k-points. Its settings, its last cycles and its gradients are:

```
ENCUT = 600
LASPH = True
EDIFF = 4e-06
ISMEAR = 0
SIGMA = 0.03
ISPIN = 2
LDAU = True
LDAUL = -1 2 -1
LDAUU = 0.0 1.6 0.0
METAGGA = LAK
LEFG = True

       N       E                     dE             d eps       ncg     rms          rms(c)
DAV:  23     0.193007108228E+03    0.81509E-05   -0.56543E-06  6340   0.390E-02    0.495E-03
DAV:  24     0.193007103532E+03   -0.46959E-05   -0.33083E-06  6244   0.490E-02    0.230E-03
DAV:  25     0.193007102344E+03   -0.11877E-05   -0.33027E-06  6220   0.213E-02
   1 F= 0.19300710E+03 E0= 0.19300710E+03  d E =-.170848E-17  mag=    -0.0000

Electric field gradients (V/A^2)
---------------------------------------------------------------------
 ion       V_xx      V_yy      V_zz      V_xy      V_xz      V_yz
---------------------------------------------------------------------
   1      15.663    -9.951    -5.712    25.380    25.440   -23.307
   2      15.246    -8.762    -6.483   -26.626   -25.332   -21.533
   3      14.826    -6.679    -8.147   -27.617   -26.350   -19.672
   4      15.520    -9.856    -5.664   -26.564   -26.006   -20.756
   5      12.164    -6.306    -5.858    29.530    25.659   -19.282
   6      16.340    -7.997    -8.343    25.913    26.133   -21.245
   7     -50.325    25.689    24.635    -2.231    -1.414    10.651
   8     -50.169    25.924    24.246    -2.106    -0.337    10.513
   9     -49.936    24.582    25.354     3.426     2.018    11.438
  10     -49.863    25.651    24.212    -0.814     0.434    11.287
  11      16.103    -7.700    -8.404    25.794    25.142   -22.877
  12      17.820   -10.464    -7.357   -25.399   -24.851   -22.220
  13       0.701    -1.204     0.503    -5.571     0.831     4.130
  14       2.488    -1.691    -0.797     2.041    -5.784     3.644
  15       2.398    -2.195    -0.203    -0.764     2.428     2.964
  16       0.053    -3.295     3.242    -4.701     1.186     4.583
  17     -40.953    21.607    19.346     3.402    -5.929   -63.786
  18     -43.665    20.742    22.922   -14.088   -13.438   -61.322
  19     -45.736    22.525    23.211    -2.143    -1.070   -58.948
  20     -42.914    22.786    20.128    13.331     9.199   -66.264
```

VASP's hyperfine couplings need a net moment, so for those the cell is run in r²SCAN with its spins parallel, as a strong field would leave them.

```
       N       E                     dE             d eps       ncg     rms          rms(c)
DAV:  19    -0.424551293739E+03   -0.31827E-04   -0.48459E-06  8424   0.488E-02    0.119E-02
DAV:  20    -0.424551325875E+03   -0.32136E-04   -0.46409E-06  8208   0.379E-02    0.414E-03
DAV:  21    -0.424551325048E+03    0.82732E-06   -0.51666E-06  7800   0.345E-02
   1 F= -.42455133E+03 E0= -.42455133E+03  d E =-.731387E-62  mag=    20.0000
```

In r²SCAN, every nucleus was given a gyromagnetic ratio of 1 MHz/T, so a coupling in MHz, times half of the cell's moment of 20.000 μB, is a field in tesla.

```
Fermi contact (isotropic) hyperfine coupling parameter (MHz)
 -------------------------------------------------------------
  ion      A_pw      A_1PS     A_1AE     A_1c      A_tot
 -------------------------------------------------------------
   1      -0.014    -0.014     0.702    -0.016     0.702
   2      -0.014    -0.014     0.696    -0.016     0.695
   3      -0.015    -0.014     0.695    -0.017     0.694
   4      -0.015    -0.014     0.697    -0.017     0.696
   5      -0.015    -0.014     0.696    -0.017     0.695
   6      -0.015    -0.014     0.704    -0.017     0.703
   7      -0.015    -0.014     0.699    -0.017     0.698
   8      -0.014    -0.014     0.694    -0.016     0.694
   9      -0.014    -0.014     0.699    -0.016     0.698
  10      -0.014    -0.014     0.696    -0.016     0.695
  11      -0.014    -0.014     0.695    -0.016     0.695
  12      -0.014    -0.014     0.692    -0.016     0.692
  13       5.836     5.836     6.550    -9.679     6.550
  14       5.837     5.837     6.547    -9.681     6.547
  15       5.835     5.835     6.544    -9.677     6.544
  16       5.836     5.836     6.546    -9.680     6.546
  17      -0.000    -0.000     0.439     0.002     0.439
  18      -0.000    -0.000     0.445     0.002     0.445
  19      -0.000    -0.000     0.446     0.003     0.446
  20      -0.000    -0.000     0.447     0.003     0.447

Dipolar hyperfine coupling parameters (MHz)
 ---------------------------------------------------------------------
  ion      A_xx      A_yy      A_zz      A_xy      A_xz      A_yz
 ---------------------------------------------------------------------
   1       0.048    -0.024    -0.024     0.060     0.053    -0.025
   2       0.051    -0.022    -0.028    -0.063    -0.058    -0.027
   3       0.048    -0.026    -0.023    -0.058    -0.065    -0.025
   4       0.047    -0.026    -0.021    -0.062    -0.060    -0.026
   5       0.040    -0.027    -0.014     0.053     0.066    -0.024
   6       0.046    -0.024    -0.021     0.056     0.059    -0.027
   7      -0.099     0.048     0.051    -0.001    -0.006     0.049
   8      -0.099     0.049     0.050    -0.003     0.000     0.048
   9      -0.099     0.050     0.049     0.005     0.003     0.047
  10      -0.099     0.045     0.054    -0.003     0.002     0.047
  11       0.049    -0.026    -0.023     0.053     0.057    -0.027
  12       0.052    -0.027    -0.025    -0.064    -0.053    -0.029
  13      -0.022     0.011     0.011     0.007    -0.000    -0.038
  14      -0.025     0.013     0.012    -0.003     0.007    -0.037
  15      -0.024     0.013     0.012     0.001    -0.003    -0.035
  16      -0.021     0.013     0.008     0.006    -0.001    -0.038
  17      -0.017     0.008     0.009    -0.000    -0.000    -0.025
  18      -0.017     0.007     0.010    -0.001     0.002    -0.026
  19      -0.017     0.008     0.009     0.000    -0.001    -0.025
  20      -0.017     0.008     0.010    -0.002    -0.000    -0.025
```

VASP's hyperfine couplings need a net moment, so for those the cell is run in LAK with its spins parallel, as a strong field would leave them.

```
       N       E                     dE             d eps       ncg     rms          rms(c)
DAV:  21     0.193085382958E+03   -0.16282E-04   -0.32518E-06  8040   0.371E-02    0.284E-03
DAV:  22     0.193085389406E+03    0.64481E-05   -0.27089E-06  7512   0.250E-02    0.197E-03
DAV:  23     0.193085390161E+03    0.75506E-06   -0.25368E-06  7368   0.338E-02
   1 F= 0.19308539E+03 E0= 0.19308539E+03  d E =-.662408E-71  mag=    20.0000
```

In LAK, every nucleus was given a gyromagnetic ratio of 1 MHz/T, so a coupling in MHz, times half of the cell's moment of 20.000 μB, is a field in tesla.

```
Fermi contact (isotropic) hyperfine coupling parameter (MHz)
 -------------------------------------------------------------
  ion      A_pw      A_1PS     A_1AE     A_1c      A_tot
 -------------------------------------------------------------
   1      -0.015    -0.015     0.776    -0.019     0.776
   2      -0.015    -0.015     0.771    -0.019     0.771
   3      -0.016    -0.016     0.771    -0.019     0.771
   4      -0.016    -0.016     0.774    -0.019     0.774
   5      -0.016    -0.016     0.771    -0.019     0.771
   6      -0.016    -0.016     0.779    -0.019     0.779
   7      -0.016    -0.016     0.775    -0.019     0.775
   8      -0.015    -0.015     0.769    -0.019     0.769
   9      -0.015    -0.015     0.773    -0.019     0.773
  10      -0.015    -0.015     0.771    -0.019     0.771
  11      -0.015    -0.015     0.769    -0.019     0.769
  12      -0.015    -0.015     0.767    -0.019     0.767
  13       5.882     5.879     7.364    -9.706     7.366
  14       5.883     5.880     7.349    -9.707     7.352
  15       5.881     5.878     7.364    -9.704     7.366
  16       5.882     5.879     7.352    -9.706     7.355
  17      -0.000    -0.000     0.466     0.004     0.466
  18      -0.000    -0.000     0.467     0.004     0.467
  19      -0.000    -0.000     0.475     0.004     0.475
  20      -0.000    -0.000     0.475     0.004     0.475

Dipolar hyperfine coupling parameters (MHz)
 ---------------------------------------------------------------------
  ion      A_xx      A_yy      A_zz      A_xy      A_xz      A_yz
 ---------------------------------------------------------------------
   1       0.047    -0.024    -0.023     0.067     0.060    -0.040
   2       0.050    -0.023    -0.027    -0.071    -0.066    -0.041
   3       0.048    -0.025    -0.022    -0.066    -0.073    -0.039
   4       0.047    -0.027    -0.020    -0.070    -0.068    -0.040
   5       0.039    -0.026    -0.013     0.062     0.073    -0.037
   6       0.046    -0.024    -0.021     0.064     0.066    -0.041
   7      -0.119     0.058     0.061    -0.002    -0.006     0.044
   8      -0.119     0.059     0.060    -0.003     0.001     0.043
   9      -0.119     0.060     0.059     0.006     0.004     0.043
  10      -0.119     0.055     0.064    -0.003     0.002     0.043
  11       0.049    -0.026    -0.023     0.061     0.065    -0.041
  12       0.053    -0.028    -0.025    -0.071    -0.060    -0.043
  13      -0.026     0.013     0.013     0.009     0.001    -0.046
  14      -0.030     0.016     0.014    -0.004     0.008    -0.045
  15      -0.029     0.015     0.014     0.002    -0.004    -0.043
  16      -0.025     0.015     0.010     0.008    -0.002    -0.047
  17      -0.030     0.014     0.016    -0.001    -0.000    -0.045
  18      -0.031     0.013     0.018    -0.001     0.002    -0.046
  19      -0.030     0.014     0.016    -0.000    -0.002    -0.045
  20      -0.031     0.013     0.017    -0.002    -0.001    -0.045
```

At Mn4, atom 16 of the table, the tensor's principal values are 2.37, 6.32 and -8.69 V/Å². As 1 V/Å² is 10²⁰ V/m², Vzz = -0.869×10²¹ V/m², and η = |0.237 − (0.632)|/0.869 = 0.46. Its coupling is C_Q = eQVzz/h = 0.02418 × (330) × (-0.869) = -6.936 MHz.

| Site | Atoms | Vzz (10²¹ V/m²) | η |
| --- | --- | --- | --- |
| Cl1 | 1 | -5.359 ± 0.292 | 0.37 ± 0.02 |
| Cl2 | 1 | -5.269 ± 0.277 | 0.42 ± 0.02 |
| Cl3 | 1 | -5.269 ± 0.302 | 0.48 ± 0.03 |
| Cl4 | 1 | -5.274 ± 0.297 | 0.45 ± 0.02 |
| Cl5 | 1 | -5.288 ± 0.293 | 0.45 ± 0.02 |
| Cl6 | 1 | -5.285 ± 0.298 | 0.45 ± 0.03 |
| Cl7 | 1 | -5.328 ± 0.287 | 0.40 ± 0.02 |
| Cl8 | 1 | -5.313 ± 0.290 | 0.40 ± 0.02 |
| Cl9 | 1 | -5.300 ± 0.287 | 0.44 ± 0.02 |
| Cl10 | 1 | -5.279 ± 0.291 | 0.43 ± 0.02 |
| Cl11 | 1 | -5.336 ± 0.294 | 0.39 ± 0.02 |
| Cl12 | 1 | -5.268 ± 0.284 | 0.44 ± 0.02 |
| Mn1 | 1 | -0.802 ± 0.037 | 0.67 ± 0.03 |
| Mn2 | 1 | -0.851 ± 0.059 | 0.65 ± 0.09 |
| Mn3 | 1 | -0.586 ± 0.094 | 0.51 ± 0.12 |
| Mn4 | 1 | -0.869 ± 0.035 | 0.46 ± 0.04 |
| Fr1 | 1 | +7.308 ± 1.154 | 0.05 ± <0.01 |
| Fr2 | 1 | +7.203 ± 1.113 | 0.47 ± <0.01 |
| Fr3 | 1 | +7.080 ± 1.102 | 0.13 ± <0.01 |
| Fr4 | 1 | +7.612 ± 1.169 | 0.37 ± <0.01 |

| Site | Nucleus | C_Q (MHz) | Lines with no applied or hyperfine field (MHz) |
| --- | --- | --- | --- |
| Cl1 | ³⁵Cl | +10.59 ± 0.58 | 5.41 |
| Cl2 | ³⁵Cl | +10.41 ± 0.55 | 5.36 |
| Cl3 | ³⁵Cl | +10.41 ± 0.60 | 5.40 |
| Cl4 | ³⁵Cl | +10.42 ± 0.59 | 5.38 |
| Cl5 | ³⁵Cl | +10.45 ± 0.58 | 5.40 |
| Cl6 | ³⁵Cl | +10.44 ± 0.59 | 5.39 |
| Cl7 | ³⁵Cl | +10.53 ± 0.57 | 5.40 |
| Cl8 | ³⁵Cl | +10.50 ± 0.57 | 5.39 |
| Cl9 | ³⁵Cl | +10.47 ± 0.57 | 5.40 |
| Cl10 | ³⁵Cl | +10.43 ± 0.57 | 5.37 |
| Cl11 | ³⁵Cl | +10.54 ± 0.58 | 5.40 |
| Cl12 | ³⁵Cl | +10.41 ± 0.56 | 5.37 |
| Mn1 | ⁵⁵Mn | -6.40 ± 0.30 | 1.35, 1.79 |
| Mn2 | ⁵⁵Mn | -6.79 ± 0.47 | 1.41, 1.90 |
| Mn3 | ⁵⁵Mn | -4.68 ± 0.75 | 0.88, 1.34 |
| Mn4 | ⁵⁵Mn | -6.94 ± 0.28 | 1.25, 2.00 |

A contact field is the valence coupling A_tot and the core's A_1c together. The table's values are r²SCAN's, but for its last column. At Mn2 the field is (6.547 + (-9.681)) × 10.000 = -31.34 T. A negative field opposes the cell's net magnetic moment. Moments are those inside a sphere round each atom.

| Site | Moment (μB) | Valence part (T) | Core part (T) | Contact field (T) | Largest dipolar part (T) | Contact field in LAK (T) |
| --- | --- | --- | --- | --- | --- | --- |
| Cl1 | +0.061 | +7.02 | -0.16 | +6.86 ± 0.71 | -0.94 | +7.57 |
| Cl2 | +0.060 | +6.95 | -0.16 | +6.79 ± 0.73 | -1.00 | +7.52 |
| Cl3 | +0.060 | +6.94 | -0.17 | +6.77 ± 0.75 | -1.00 | +7.52 |
| Cl4 | +0.061 | +6.96 | -0.17 | +6.79 ± 0.76 | -1.00 | +7.55 |
| Cl5 | +0.061 | +6.95 | -0.17 | +6.78 ± 0.74 | -0.96 | +7.52 |
| Cl6 | +0.061 | +7.03 | -0.17 | +6.86 ± 0.74 | -0.96 | +7.60 |
| Cl7 | +0.060 | +6.98 | -0.17 | +6.81 ± 0.75 | -0.99 | +7.56 |
| Cl8 | +0.060 | +6.94 | -0.16 | +6.78 ± 0.72 | -0.99 | +7.50 |
| Cl9 | +0.060 | +6.98 | -0.16 | +6.82 ± 0.72 | -0.99 | +7.54 |
| Cl10 | +0.060 | +6.95 | -0.16 | +6.79 ± 0.73 | -0.99 | +7.52 |
| Cl11 | +0.060 | +6.95 | -0.16 | +6.79 ± 0.71 | -0.94 | +7.50 |
| Cl12 | +0.059 | +6.92 | -0.16 | +6.76 ± 0.72 | -1.00 | +7.48 |
| Mn1 | +4.463 | +65.50 | -96.79 | -31.29 ± 7.89 | +0.49 | -23.40 |
| Mn2 | +4.465 | +65.47 | -96.81 | -31.34 ± 7.79 | +0.50 | -23.55 |
| Mn3 | +4.462 | +65.44 | -96.77 | -31.33 ± 7.95 | +0.48 | -23.38 |
| Mn4 | +4.464 | +65.46 | -96.80 | -31.34 ± 7.83 | +0.49 | -23.51 |
| Fr1 | +0.002 | +4.39 | +0.02 | +4.41 ± 0.29 | +0.34 | +4.70 |
| Fr2 | +0.002 | +4.45 | +0.02 | +4.47 ± 0.24 | +0.35 | +4.71 |
| Fr3 | +0.002 | +4.46 | +0.03 | +4.49 ± 0.30 | +0.34 | +4.79 |
| Fr4 | +0.002 | +4.47 | +0.03 | +4.50 ± 0.29 | +0.34 | +4.79 |

### Fr3Mn2Cl9, a competing phase

Within 0.02 Å its space group is Cc, and its cell of 28 atoms has these vectors in Å, which fix x, y and z: a₁ = (-7.2651, 0.0000, 0.0497); a₂ = (-3.6325, 6.3370, 0.0248); a₃ = (0.2901, 0.0000, -18.0680). Each atom's number in VASP's tables for this cell (a supercell has its own), its site and its fractional coordinates are:

```
  1 Cl1   0.97950 0.51689 0.73697
  2 Cl2   0.51018 0.98543 0.76177
  3 Cl3   0.52509 0.53592 0.75097
  4 Cl3   0.06101 0.46408 0.25096
  5 Cl2   0.49561 0.01457 0.26177
  6 Cl1   0.49638 0.48311 0.23697
  7 Cl4   0.31959 0.85227 0.91298
  8 Cl5   0.80293 0.39594 0.90576
  9 Cl6   0.81638 0.83319 0.90842
 10 Cl7   0.63631 0.18078 0.09102
 11 Cl8   0.15196 0.67719 0.08810
 12 Cl9   0.18061 0.19882 0.09382
 13 Cl6   0.64957 0.16681 0.40842
 14 Cl5   0.19887 0.60406 0.40576
 15 Cl4   0.17186 0.14773 0.41298
 16 Cl9   0.37944 0.80117 0.59382
 17 Cl8   0.82914 0.32281 0.58810
 18 Cl7   0.81709 0.81922 0.59102
 19 Mn1   0.33219 0.35925 0.15586
 20 Mn2   0.63532 0.70529 0.84410
 21 Mn1   0.69144 0.64075 0.65586
 22 Mn2   0.34061 0.29471 0.34410
 23 Fr1   0.99719 0.00768 0.75011
 24 Fr1   0.00486 0.99232 0.25011
 25 Fr2   0.32139 0.35431 0.92059
 26 Fr3   0.65246 0.68227 0.07962
 27 Fr2   0.67571 0.64568 0.42059
 28 Fr3   0.33473 0.31773 0.57962
```

| Site | Atoms in the cell | Neighbours (within 1.2 times either atom's nearest, as they are or scaled by covalent radii, with no atom but hydrogen between; a cation among anions lists only those) |
| --- | --- | --- |
| Cl1 | 2 | 1 Mn at 2.31 Å; 4 Fr at 3.66–3.92 Å |
| Cl2 | 2 | 1 Mn at 2.32 Å; 4 Fr at 3.63–3.91 Å |
| Cl3 | 2 | 2 Mn at 2.42–2.46 Å; 4 Fr at 3.67–3.99 Å |
| Cl4 | 2 | 1 Mn at 2.37 Å; 4 Fr at 3.54–3.67 Å |
| Cl5 | 2 | 1 Mn at 2.26 Å; 4 Fr at 3.63–3.74 Å |
| Cl6 | 2 | 1 Mn at 2.25 Å; 4 Fr at 3.60–3.72 Å |
| Cl7 | 2 | 1 Mn at 2.27 Å; 4 Fr at 3.59–3.73 Å |
| Cl8 | 2 | 1 Mn at 2.36 Å; 4 Fr at 3.54–3.66 Å |
| Cl9 | 2 | 1 Mn at 2.24 Å; 4 Fr at 3.63–3.75 Å |
| Mn1 | 2 | 5 Cl at 2.24–2.46 Å |
| Mn2 | 2 | 5 Cl at 2.25–2.42 Å |
| Fr1 | 2 | 12 Cl at 3.54–3.75 Å |
| Fr2 | 2 | 12 Cl at 3.60–3.95 Å |
| Fr3 | 2 | 12 Cl at 3.59–3.99 Å |

The main run is in r²SCAN+U, on a 4×4×2 mesh of k-points. Its settings, its last cycles and its gradients are:

```
ENCUT = 600
LASPH = True
EDIFF = 5.6e-06
ISMEAR = 0
SIGMA = 0.03
ISPIN = 2
LDAU = True
LDAUL = -1 2 -1
LDAUU = 0.0 1.6 0.0
METAGGA = R2SCAN
LEFG = True
LHYPERFINE = True
NGYROMAG = 1 1 1

       N       E                     dE             d eps       ncg     rms          rms(c)
DAV:  18    -0.596307945980E+03   -0.27528E-04   -0.25246E-05  9256   0.671E-02    0.223E-02
DAV:  19    -0.596307974859E+03   -0.28880E-04   -0.79724E-05 13360   0.459E-02    0.117E-02
DAV:  20    -0.596307976925E+03   -0.20661E-05   -0.59380E-06  7200   0.400E-02
   1 F= -.59630798E+03 E0= -.59630798E+03  d E =-.132958E-71  mag=    15.9997

Electric field gradients (V/A^2)
---------------------------------------------------------------------
 ion       V_xx      V_yy      V_zz      V_xy      V_xz      V_yz
---------------------------------------------------------------------
   1      22.856   -52.016    29.160    59.704    79.201    29.285
   2     -85.823    53.620    32.203    -1.306   -14.105    79.312
   3       8.140   -65.980    57.839   -67.064   -10.689   -29.813
   4       8.140   -65.980    57.839    67.064   -10.689    29.813
   5     -85.823    53.620    32.204     1.305   -14.105   -79.312
   6      22.856   -52.016    29.160   -59.705    79.201   -29.285
   7      19.839   -16.277    -3.562    28.551   -36.544   -28.070
   8     -76.405   104.370   -27.965     5.578    -5.427    94.925
   9      61.742   -46.101   -15.640   -63.819    83.581   -54.840
  10      30.896   -20.726   -10.169    72.617   -86.574   -42.588
  11     -35.308    40.461    -5.153     5.126    -5.062    49.466
  12      58.902   -28.605   -30.297   -84.097    86.467   -44.080
  13      61.742   -46.101   -15.641    63.818    83.581    54.840
  14     -76.405   104.370   -27.966    -5.579    -5.427   -94.925
  15      19.839   -16.277    -3.562   -28.552   -36.544    28.070
  16      58.902   -28.605   -30.297    84.097    86.467    44.080
  17     -35.308    40.461    -5.153    -5.127    -5.062   -49.466
  18      30.896   -20.726   -10.169   -72.617   -86.574    42.588
  19      21.034   -26.467     5.433    -9.945     6.221   -26.286
  20     -20.036    14.651     5.384   -18.558    23.666    17.183
  21      21.035   -26.467     5.433     9.945     6.221    26.285
  22     -20.036    14.651     5.385    18.556    23.666   -17.184
  23      18.186    32.820   -51.007     9.753   -21.304   -32.333
  24      18.187    32.820   -51.007    -9.753   -21.304    32.333
  25     -15.699   -62.914    78.613     6.559    -1.075    29.998
  26     -61.704   -13.672    75.376     3.997    21.375   -16.320
  27     -15.699   -62.914    78.613    -6.559    -1.075   -29.998
  28     -61.704   -13.672    75.376    -3.998    21.375    16.320
```

For an error bar it is repeated in LAK+U, on a 4×4×2 mesh of k-points. Its settings, its last cycles and its gradients are:

```
ENCUT = 600
LASPH = True
EDIFF = 5.6e-06
ISMEAR = 0
SIGMA = 0.03
ISPIN = 2
LDAU = True
LDAUL = -1 2 -1
LDAUU = 0.0 1.6 0.0
METAGGA = LAK
LEFG = True
LHYPERFINE = True
NGYROMAG = 1 1 1

       N       E                     dE             d eps       ncg     rms          rms(c)
DAV:  19     0.299787770823E+03   -0.30501E-04   -0.36256E-05 10048   0.501E-02    0.199E-02
DAV:  20     0.299787751641E+03   -0.19182E-04   -0.40509E-05  9792   0.461E-02    0.846E-03
DAV:  21     0.299787750542E+03   -0.10989E-05   -0.54321E-06  7032   0.373E-02
   1 F= 0.29978775E+03 E0= 0.29978775E+03  d E =-.416706E-73  mag=    16.0002

Electric field gradients (V/A^2)
---------------------------------------------------------------------
 ion       V_xx      V_yy      V_zz      V_xy      V_xz      V_yz
---------------------------------------------------------------------
   1      22.542   -49.177    26.635    56.924    76.084    28.162
   2     -81.453    51.867    29.586    -1.427   -13.606    76.124
   3       8.540   -62.714    54.174   -64.500   -10.355   -28.808
   4       8.540   -62.714    54.174    64.500   -10.355    28.808
   5     -81.453    51.867    29.586     1.426   -13.606   -76.124
   6      22.542   -49.177    26.635   -56.925    76.084   -28.162
   7      18.422   -15.145    -3.277    26.844   -34.577   -26.859
   8     -73.119    99.178   -26.059     5.320    -5.395    90.921
   9      58.764   -44.028   -14.736   -61.023    79.694   -52.775
  10      29.369   -20.002    -9.366    69.138   -82.934   -40.458
  11     -33.292    38.150    -4.858     4.757    -4.866    46.990
  12      55.940   -27.624   -28.316   -80.183    82.986   -41.982
  13      58.764   -44.028   -14.736    61.022    79.694    52.775
  14     -73.119    99.178   -26.059    -5.321    -5.395   -90.921
  15      18.422   -15.145    -3.277   -26.844   -34.577    26.859
  16      55.940   -27.624   -28.316    80.183    82.986    41.982
  17     -33.292    38.150    -4.858    -4.758    -4.866   -46.990
  18      29.368   -20.002    -9.366   -69.139   -82.934    40.458
  19      22.403   -27.945     5.543   -10.724     7.308   -28.451
  20     -21.132    15.610     5.521   -19.674    25.428    18.832
  21      22.403   -27.945     5.542    10.724     7.308    28.451
  22     -21.132    15.610     5.522    19.673    25.428   -18.832
  23      17.814    34.042   -51.856    10.207   -24.437   -37.345
  24      17.814    34.042   -51.856   -10.207   -24.437    37.345
  25     -16.895   -68.528    85.424     6.522    -1.560    33.270
  26     -67.194   -14.699    81.893     5.737    24.588   -17.655
  27     -16.895   -68.528    85.424    -6.523    -1.561   -33.270
  28     -67.194   -14.699    81.893    -5.737    24.588    17.655
```

In r²SCAN, every nucleus was given a gyromagnetic ratio of 1 MHz/T, so a coupling in MHz, times half of the cell's moment of 16.000 μB, is a field in tesla.

```
Fermi contact (isotropic) hyperfine coupling parameter (MHz)
 -------------------------------------------------------------
  ion      A_pw      A_1PS     A_1AE     A_1c      A_tot
 -------------------------------------------------------------
   1       0.005     0.004     0.362     0.010     0.363
   2       0.004     0.004     0.386     0.009     0.386
   3       0.010     0.009     0.438     0.018     0.438
   4       0.010     0.009     0.438     0.018     0.438
   5       0.004     0.004     0.386     0.009     0.386
   6       0.005     0.004     0.362     0.010     0.363
   7      -0.025    -0.024     0.572    -0.034     0.571
   8       0.014     0.013     0.150     0.022     0.150
   9       0.010     0.009     0.235     0.017     0.235
  10       0.007     0.007     0.257     0.013     0.257
  11      -0.022    -0.021     0.552    -0.031     0.551
  12       0.015     0.014     0.143     0.024     0.144
  13       0.010     0.009     0.235     0.017     0.235
  14       0.014     0.013     0.150     0.022     0.150
  15      -0.025    -0.024     0.572    -0.034     0.571
  16       0.015     0.014     0.143     0.024     0.144
  17      -0.022    -0.021     0.552    -0.031     0.551
  18       0.007     0.007     0.257     0.013     0.257
  19       6.347     6.346     7.961   -10.585     7.962
  20       6.338     6.337     8.001   -10.570     8.001
  21       6.347     6.346     7.961   -10.585     7.962
  22       6.338     6.337     8.001   -10.570     8.001
  23      -0.000    -0.000     0.652     0.006     0.652
  24      -0.000    -0.000     0.652     0.006     0.652
  25      -0.000    -0.000     0.576     0.004     0.576
  26      -0.000    -0.000     0.582     0.004     0.582
  27      -0.000    -0.000     0.576     0.004     0.576
  28      -0.000    -0.000     0.582     0.004     0.582

Dipolar hyperfine coupling parameters (MHz)
 ---------------------------------------------------------------------
  ion      A_xx      A_yy      A_zz      A_xy      A_xz      A_yz
 ---------------------------------------------------------------------
   1      -0.015     0.145    -0.130    -0.063    -0.407    -0.232
   2       0.149    -0.011    -0.138     0.030    -0.008    -0.445
   3       0.042     0.123    -0.165     0.094    -0.025     0.039
   4       0.042     0.123    -0.165    -0.094    -0.025    -0.039
   5       0.149    -0.011    -0.138    -0.030    -0.008     0.445
   6      -0.015     0.145    -0.130     0.063    -0.407     0.232
   7       0.114    -0.090    -0.024     0.084    -0.132    -0.056
   8       0.321    -0.509     0.189     0.015    -0.015    -0.352
   9      -0.217     0.133     0.084     0.291    -0.352     0.158
  10      -0.188     0.133     0.055    -0.237     0.277     0.192
  11      -0.081     0.108    -0.027     0.062     0.012     0.096
  12      -0.335     0.125     0.211     0.391    -0.322     0.202
  13      -0.217     0.133     0.084    -0.291    -0.352    -0.158
  14       0.321    -0.509     0.189    -0.015    -0.015     0.352
  15       0.114    -0.090    -0.024    -0.084    -0.132     0.056
  16      -0.335     0.125     0.211    -0.391    -0.322    -0.202
  17      -0.081     0.108    -0.027    -0.062     0.012    -0.096
  18      -0.188     0.133     0.055     0.237     0.277    -0.192
  19      -0.603     0.525     0.079     0.256    -0.384     0.790
  20       0.395    -0.455     0.060     0.437    -0.614    -0.627
  21      -0.603     0.525     0.079    -0.256    -0.384    -0.790
  22       0.395    -0.455     0.060    -0.437    -0.614     0.627
  23       0.008     0.010    -0.018     0.001    -0.016    -0.022
  24       0.008     0.010    -0.018    -0.001    -0.016     0.022
  25       0.031     0.002    -0.033     0.013    -0.012    -0.023
  26      -0.003     0.033    -0.030     0.006    -0.025     0.017
  27       0.031     0.002    -0.033    -0.013    -0.012     0.023
  28      -0.003     0.033    -0.030    -0.006    -0.025    -0.017
```

In LAK, every nucleus was given a gyromagnetic ratio of 1 MHz/T, so a coupling in MHz, times half of the cell's moment of 16.000 μB, is a field in tesla.

```
Fermi contact (isotropic) hyperfine coupling parameter (MHz)
 -------------------------------------------------------------
  ion      A_pw      A_1PS     A_1AE     A_1c      A_tot
 -------------------------------------------------------------
   1       0.004     0.003     0.333     0.008     0.333
   2       0.003     0.002     0.358     0.007     0.358
   3       0.008     0.007     0.374     0.016     0.376
   4       0.008     0.007     0.374     0.016     0.376
   5       0.003     0.002     0.358     0.007     0.358
   6       0.004     0.003     0.333     0.008     0.333
   7      -0.025    -0.025     0.704    -0.036     0.703
   8       0.013     0.013     0.078     0.021     0.078
   9       0.010     0.009     0.179     0.016     0.180
  10       0.007     0.007     0.212     0.012     0.213
  11      -0.023    -0.022     0.670    -0.032     0.670
  12       0.015     0.014     0.063     0.024     0.064
  13       0.010     0.009     0.179     0.016     0.180
  14       0.013     0.013     0.078     0.021     0.078
  15      -0.025    -0.025     0.704    -0.036     0.703
  16       0.015     0.014     0.063     0.024     0.064
  17      -0.023    -0.022     0.670    -0.032     0.670
  18       0.007     0.007     0.212     0.012     0.213
  19       6.428     6.423     8.913   -10.668     8.918
  20       6.420     6.415     8.953   -10.653     8.958
  21       6.428     6.423     8.913   -10.668     8.918
  22       6.420     6.415     8.953   -10.653     8.958
  23      -0.001    -0.000     0.665     0.007     0.665
  24      -0.001    -0.000     0.665     0.007     0.665
  25      -0.000    -0.000     0.623     0.005     0.623
  26      -0.000    -0.000     0.634     0.005     0.634
  27      -0.000    -0.000     0.623     0.005     0.623
  28      -0.000    -0.000     0.634     0.005     0.634

Dipolar hyperfine coupling parameters (MHz)
 ---------------------------------------------------------------------
  ion      A_xx      A_yy      A_zz      A_xy      A_xz      A_yz
 ---------------------------------------------------------------------
   1      -0.011     0.125    -0.114    -0.045    -0.379    -0.218
   2       0.120     0.000    -0.120     0.029    -0.009    -0.417
   3       0.040     0.101    -0.141     0.075    -0.026     0.033
   4       0.040     0.101    -0.141    -0.075    -0.026    -0.033
   5       0.120     0.000    -0.120    -0.029    -0.009     0.417
   6      -0.011     0.125    -0.114     0.045    -0.379     0.218
   7       0.121    -0.097    -0.024     0.096    -0.148    -0.065
   8       0.297    -0.476     0.180     0.013    -0.015    -0.321
   9      -0.205     0.122     0.083     0.271    -0.324     0.144
  10      -0.176     0.122     0.054    -0.217     0.252     0.175
  11      -0.095     0.122    -0.027     0.062     0.013     0.116
  12      -0.315     0.113     0.202     0.366    -0.295     0.187
  13      -0.205     0.122     0.083    -0.271    -0.324    -0.144
  14       0.297    -0.476     0.180    -0.013    -0.015     0.321
  15       0.121    -0.097    -0.024    -0.096    -0.148     0.065
  16      -0.315     0.113     0.202    -0.366    -0.295    -0.187
  17      -0.095     0.122    -0.027    -0.062     0.013    -0.116
  18      -0.176     0.122     0.054     0.217     0.252    -0.175
  19      -0.603     0.523     0.079     0.258    -0.386     0.790
  20       0.394    -0.454     0.060     0.436    -0.613    -0.626
  21      -0.603     0.523     0.079    -0.258    -0.386    -0.790
  22       0.394    -0.454     0.060    -0.436    -0.613     0.626
  23       0.008     0.009    -0.017    -0.000    -0.020    -0.029
  24       0.008     0.009    -0.017     0.000    -0.020     0.029
  25       0.037    -0.000    -0.037     0.018    -0.017    -0.028
  26      -0.007     0.041    -0.034     0.006    -0.033     0.023
  27       0.037    -0.000    -0.037    -0.018    -0.017     0.028
  28      -0.007     0.041    -0.034    -0.006    -0.033    -0.023
```

At Mn2, atom 20 of the table, the tensor's principal values are 16.78, 27.82 and -44.60 V/Å². As 1 V/Å² is 10²⁰ V/m², Vzz = -4.460×10²¹ V/m², and η = |1.678 − (2.782)|/4.460 = 0.25. Its coupling is C_Q = eQVzz/h = 0.02418 × (330) × (-4.460) = -35.587 MHz.

| Site | Atoms | Vzz (10²¹ V/m²) | η |
| --- | --- | --- | --- |
| Cl1 | 2 | +12.739 ± 0.541 | 0.37 ± 0.01 |
| Cl2 | 2 | +12.345 ± 0.529 | 0.43 ± 0.01 |
| Cl3 | 2 | -11.127 ± 0.486 | 0.18 ± 0.01 |
| Cl4 | 2 | +6.573 ± 0.360 | 0.18 ± <0.01 |
| Cl5 | 2 | +15.394 ± 0.696 | 0.10 ± <0.01 |
| Cl6 | 2 | +15.056 ± 0.673 | 0.17 ± <0.01 |
| Cl7 | 2 | +14.217 ± 0.646 | 0.18 ± <0.01 |
| Cl8 | 2 | +7.215 ± 0.381 | 0.20 ± <0.01 |
| Cl9 | 2 | +15.939 ± 0.714 | 0.08 ± <0.01 |
| Mn1 | 2 | -4.178 ± 0.293 | 0.49 ± 0.03 |
| Mn2 | 2 | -4.460 ± 0.316 | 0.25 ± 0.01 |
| Fr1 | 2 | -6.559 ± 0.461 | 0.59 ± 0.04 |
| Fr2 | 2 | +8.471 ± 0.760 | 0.65 ± <0.01 |
| Fr3 | 2 | +8.118 ± 0.732 | 0.62 ± 0.02 |

| Site | Nucleus | C_Q (MHz) | Lines with no applied or hyperfine field (MHz) |
| --- | --- | --- | --- |
| Cl1 | ³⁵Cl | -25.17 ± 1.07 | 12.87 |
| Cl2 | ³⁵Cl | -24.39 ± 1.04 | 12.56 |
| Cl3 | ³⁵Cl | +21.98 ± 0.96 | 11.05 |
| Cl4 | ³⁵Cl | -12.98 ± 0.71 | 6.53 |
| Cl5 | ³⁵Cl | -30.4 ± 1.4 | 15.2 |
| Cl6 | ³⁵Cl | -29.74 ± 1.33 | 14.94 |
| Cl7 | ³⁵Cl | -28.09 ± 1.28 | 14.12 |
| Cl8 | ³⁵Cl | -14.25 ± 0.75 | 7.17 |
| Cl9 | ³⁵Cl | -31.5 ± 1.4 | 15.8 |
| Mn1 | ⁵⁵Mn | -33.3 ± 2.3 | 6.2, 9.6 |
| Mn2 | ⁵⁵Mn | -35.6 ± 2.5 | 5.7, 10.5 |

A contact field is the valence coupling A_tot and the core's A_1c together. The table's values are r²SCAN's, but for its last column. At Mn1 the field is (7.962 + (-10.585)) × 8.000 = -20.98 T. A negative field opposes the cell's net magnetic moment. Moments are those inside a sphere round each atom.

| Site | Moment (μB) | Valence part (T) | Core part (T) | Contact field (T) | Largest dipolar part (T) | Contact field in LAK (T) |
| --- | --- | --- | --- | --- | --- | --- |
| Cl1 | -0.012 | +2.90 | +0.08 | +2.98 ± 0.26 | -4.42 | +2.73 |
| Cl2 | -0.010 | +3.09 | +0.07 | +3.16 ± 0.24 | -4.19 | +2.92 |
| Cl3 | -0.025 | +3.50 | +0.14 | +3.65 ± 0.51 | +1.49 | +3.14 |
| Cl4 | +0.071 | +4.57 | -0.27 | +4.30 ± 1.04 | +1.81 | +5.34 |
| Cl5 | -0.038 | +1.20 | +0.18 | +1.38 ± 0.58 | -5.25 | +0.79 |
| Cl6 | -0.027 | +1.88 | +0.14 | +2.02 ± 0.45 | -4.79 | +1.57 |
| Cl7 | -0.021 | +2.06 | +0.10 | +2.16 ± 0.36 | -4.10 | +1.80 |
| Cl8 | +0.063 | +4.41 | -0.25 | +4.16 ± 0.94 | +1.38 | +5.10 |
| Cl9 | -0.042 | +1.15 | +0.19 | +1.34 ± 0.64 | -5.72 | +0.70 |
| Mn1 | +3.673 | +63.69 | -84.68 | -20.98 ± 6.98 | +8.99 | -14.00 |
| Mn2 | +3.668 | +64.01 | -84.56 | -20.55 ± 6.99 | +9.54 | -13.56 |
| Fr1 | +0.003 | +5.22 | +0.05 | +5.26 ± 0.11 | -0.28 | +5.38 |
| Fr2 | +0.002 | +4.61 | +0.03 | +4.64 ± 0.38 | -0.36 | +5.02 |
| Fr3 | +0.002 | +4.66 | +0.03 | +4.69 ± 0.42 | -0.39 | +5.11 |

### Mn, a competing phase

Within 0.02 Å its space group is I-43m, and its cell of 29 atoms has these vectors in Å, which fix x, y and z: a₁ = (-4.8885, 4.8885, 4.8885); a₂ = (4.8885, -4.8885, 4.8885); a₃ = (4.8885, 4.8885, -4.8885). Each atom's number in VASP's tables for this cell (a supercell has its own), its site and its fractional coordinates are:

```
  1 Mn1   0.00000 0.00000 0.00000
  2 Mn2   0.65556 0.65556 0.65556
  3 Mn2   0.00000 0.34444 0.00000
  4 Mn2   0.00000 0.00000 0.34444
  5 Mn2   0.34444 0.00000 0.00000
  6 Mn3   0.72889 0.41708 0.41708
  7 Mn3   0.00000 0.58292 0.31181
  8 Mn3   0.00000 0.31181 0.58292
  9 Mn3   0.58292 0.00000 0.31181
 10 Mn3   0.68819 0.27111 0.68819
 11 Mn3   0.68819 0.68819 0.27111
 12 Mn3   0.58292 0.31181 0.00000
 13 Mn3   0.31181 0.58292 0.00000
 14 Mn3   0.31181 0.00000 0.58292
 15 Mn3   0.41708 0.72889 0.41708
 16 Mn3   0.41708 0.41708 0.72889
 17 Mn3   0.27111 0.68819 0.68819
 18 Mn4   0.18338 0.37316 0.37316
 19 Mn4   0.00000 0.62684 0.81022
 20 Mn4   0.00000 0.81022 0.62684
 21 Mn4   0.62684 0.00000 0.81022
 22 Mn4   0.18978 0.81662 0.18978
 23 Mn4   0.18978 0.18978 0.81662
 24 Mn4   0.62684 0.81022 0.00000
 25 Mn4   0.81022 0.62684 0.00000
 26 Mn4   0.81022 0.00000 0.62684
 27 Mn4   0.37316 0.18338 0.37316
 28 Mn4   0.37316 0.37316 0.18338
 29 Mn4   0.81662 0.18978 0.18978
```

| Site | Atoms in the cell | Neighbours (within 1.2 times either atom's nearest, as they are or scaled by covalent radii, with no atom but hydrogen between; a cation among anions lists only those) |
| --- | --- | --- |
| Mn1 | 1 | 16 Mn at 2.92–3.03 Å |
| Mn2 | 4 | 10 Mn at 2.74–2.92 Å |
| Mn3 | 12 | 12 Mn at 2.72–3.01 Å |
| Mn4 | 12 | 11 Mn at 2.54–3.03 Å |

The main run is in r²SCAN, on a 6×6×6 mesh of k-points. Its settings, its last cycles and its gradients are:

```
ENCUT = 600
LASPH = True
EDIFF = 5.7999999999999995e-06
ISMEAR = 0
SIGMA = 0.1
ISPIN = 2
METAGGA = R2SCAN
LEFG = True
LHYPERFINE = True
NGYROMAG = 1

       N       E                     dE             d eps       ncg     rms          rms(c)
DAV:  16    -0.467165604837E+03   -0.54505E-03   -0.61498E-04 34590   0.219E-01    0.329E-02
DAV:  17    -0.467165792620E+03   -0.18778E-03   -0.13180E-04 29730   0.103E-01    0.150E-02
DAV:  18    -0.467165794704E+03   -0.20836E-05   -0.22200E-05 17500   0.532E-02
   1 F= -.46716579E+03 E0= -.46711057E+03  d E =-.110448E+00  mag=   114.2089

Electric field gradients (V/A^2)
---------------------------------------------------------------------
 ion       V_xx      V_yy      V_zz      V_xy      V_xz      V_yz
---------------------------------------------------------------------
   1       0.000     0.000    -0.000     0.005     0.004     0.004
   2       0.000     0.000    -0.000     7.778     7.777     7.777
   3      -0.000     0.001    -0.000    -7.772     7.781    -7.773
   4      -0.000    -0.000     0.001     7.781    -7.773    -7.773
   5       0.001    -0.000    -0.000    -7.772    -7.773     7.781
   6       3.304    -1.652    -1.652   -15.461   -15.461    10.226
   7       3.304    -1.651    -1.653    15.465   -15.459   -10.223
   8       3.304    -1.652    -1.651   -15.458    15.464   -10.223
   9      -1.651     3.304    -1.653    15.465   -10.223   -15.459
  10      -1.653     3.305    -1.653    15.465    10.229    15.464
  11      -1.653    -1.653     3.305    10.229    15.464    15.464
  12      -1.651    -1.652     3.304   -10.222    15.464   -15.459
  13      -1.652    -1.651     3.304   -10.222   -15.459    15.464
  14      -1.652     3.304    -1.651   -15.458   -10.223    15.464
  15      -1.652     3.304    -1.652   -15.461    10.226   -15.461
  16      -1.652    -1.652     3.304    10.227   -15.461   -15.461
  17       3.305    -1.653    -1.653    15.465    15.464    10.229
  18      -0.987     0.494     0.493    -3.267    -3.268     6.958
  19      -0.987     0.494     0.494     3.276    -3.268    -6.950
  20      -0.987     0.494     0.493    -3.267     3.275    -6.950
  21       0.494    -0.987     0.494     3.276    -6.950    -3.268
  22       0.494    -0.987     0.494     3.275     6.957     3.275
  23       0.494     0.494    -0.987     6.958     3.275     3.275
  24       0.493     0.494    -0.987    -6.949     3.275    -3.268
  25       0.494     0.493    -0.987    -6.949    -3.268     3.275
  26       0.494    -0.987     0.493    -3.267    -6.950     3.275
  27       0.494    -0.987     0.493    -3.267     6.958    -3.268
  28       0.494     0.494    -0.987     6.959    -3.268    -3.268
  29      -0.987     0.494     0.494     3.275     3.275     6.957
```

For an error bar it is repeated in LAK, on a 6×6×6 mesh of k-points. Its settings, its last cycles and its gradients are:

```
ENCUT = 600
LASPH = True
EDIFF = 5.7999999999999995e-06
ISMEAR = 0
SIGMA = 0.1
ISPIN = 2
METAGGA = LAK
LEFG = True
LHYPERFINE = True
NGYROMAG = 1

       N       E                     dE             d eps       ncg     rms          rms(c)
DAV:  21    -0.141453991861E+02    0.77278E-04   -0.54312E-06 12750   0.382E-02    0.365E-03
DAV:  22    -0.141454230927E+02   -0.23907E-04   -0.48271E-06 13070   0.182E-02    0.241E-03
DAV:  23    -0.141454208132E+02    0.22795E-05   -0.26456E-06 12520   0.240E-02
   1 F= -.14145421E+02 E0= -.14090714E+02  d E =-.109413E+00  mag=   113.5818

Electric field gradients (V/A^2)
---------------------------------------------------------------------
 ion       V_xx      V_yy      V_zz      V_xy      V_xz      V_yz
---------------------------------------------------------------------
   1       0.000     0.000    -0.000     0.005     0.005     0.005
   2       0.000     0.000    -0.000     7.416     7.415     7.415
   3      -0.000     0.001    -0.000    -7.409     7.418    -7.410
   4      -0.000    -0.000     0.001     7.419    -7.410    -7.410
   5       0.001    -0.000    -0.000    -7.409    -7.410     7.418
   6       4.159    -2.079    -2.079   -16.216   -16.216     9.734
   7       4.158    -2.079    -2.080    16.220   -16.214    -9.730
   8       4.158    -2.080    -2.079   -16.213    16.219    -9.730
   9      -2.079     4.158    -2.080    16.220    -9.730   -16.214
  10      -2.080     4.160    -2.080    16.220     9.736    16.219
  11      -2.080    -2.080     4.160     9.737    16.219    16.219
  12      -2.079    -2.080     4.158    -9.729    16.219   -16.214
  13      -2.080    -2.079     4.158    -9.729   -16.214    16.219
  14      -2.080     4.158    -2.079   -16.213    -9.730    16.219
  15      -2.079     4.159    -2.079   -16.216     9.734   -16.216
  16      -2.079    -2.079     4.159     9.734   -16.216   -16.216
  17       4.160    -2.080    -2.080    16.220    16.219     9.736
  18      -2.320     1.160     1.160    -2.482    -2.483     9.040
  19      -2.320     1.160     1.160     2.492    -2.484    -9.031
  20      -2.320     1.160     1.160    -2.483     2.491    -9.031
  21       1.160    -2.320     1.160     2.492    -9.031    -2.484
  22       1.160    -2.320     1.160     2.492     9.039     2.491
  23       1.160     1.160    -2.321     9.040     2.491     2.491
  24       1.160     1.160    -2.320    -9.030     2.491    -2.484
  25       1.160     1.160    -2.320    -9.030    -2.484     2.491
  26       1.160    -2.320     1.160    -2.483    -9.031     2.491
  27       1.160    -2.320     1.160    -2.482     9.040    -2.483
  28       1.160     1.160    -2.320     9.041    -2.483    -2.483
  29      -2.320     1.160     1.160     2.492     2.491     9.039
```

In r²SCAN, every nucleus was given a gyromagnetic ratio of 1 MHz/T, so a coupling in MHz, times half of the cell's moment of 114.209 μB, is a field in tesla.

```
Fermi contact (isotropic) hyperfine coupling parameter (MHz)
 -------------------------------------------------------------
  ion      A_pw      A_1PS     A_1AE     A_1c      A_tot
 -------------------------------------------------------------
   1       0.894     0.894     0.732    -1.489     0.732
   2       0.883     0.883     0.784    -1.469     0.784
   3       0.883     0.883     0.784    -1.469     0.784
   4       0.883     0.883     0.784    -1.469     0.784
   5       0.883     0.883     0.784    -1.469     0.784
   6       0.873     0.873     0.831    -1.451     0.831
   7       0.873     0.873     0.831    -1.451     0.831
   8       0.873     0.873     0.831    -1.451     0.831
   9       0.873     0.873     0.831    -1.451     0.831
  10       0.873     0.873     0.831    -1.451     0.831
  11       0.873     0.873     0.831    -1.451     0.831
  12       0.873     0.873     0.831    -1.451     0.831
  13       0.873     0.873     0.831    -1.451     0.831
  14       0.873     0.873     0.831    -1.451     0.831
  15       0.873     0.873     0.831    -1.451     0.831
  16       0.873     0.873     0.831    -1.451     0.831
  17       0.873     0.873     0.831    -1.451     0.831
  18       0.846     0.845     0.710    -1.408     0.711
  19       0.846     0.845     0.710    -1.408     0.711
  20       0.846     0.845     0.710    -1.408     0.711
  21       0.846     0.845     0.710    -1.408     0.711
  22       0.846     0.845     0.710    -1.408     0.711
  23       0.846     0.845     0.710    -1.408     0.711
  24       0.846     0.845     0.710    -1.408     0.711
  25       0.846     0.845     0.710    -1.408     0.711
  26       0.846     0.845     0.710    -1.408     0.711
  27       0.846     0.845     0.710    -1.408     0.711
  28       0.846     0.845     0.710    -1.408     0.711
  29       0.846     0.845     0.710    -1.408     0.711

Dipolar hyperfine coupling parameters (MHz)
 ---------------------------------------------------------------------
  ion      A_xx      A_yy      A_zz      A_xy      A_xz      A_yz
 ---------------------------------------------------------------------
   1      -0.000    -0.000     0.000     0.000     0.000     0.000
   2      -0.000    -0.000     0.000     0.006     0.006     0.006
   3       0.000    -0.000     0.000    -0.006     0.006    -0.006
   4       0.000     0.000    -0.000     0.006    -0.006    -0.006
   5      -0.000     0.000     0.000    -0.006    -0.006     0.006
   6       0.004    -0.002    -0.002    -0.017    -0.017     0.012
   7       0.004    -0.002    -0.002     0.017    -0.017    -0.012
   8       0.004    -0.002    -0.002    -0.017     0.017    -0.012
   9      -0.002     0.004    -0.002     0.017    -0.012    -0.017
  10      -0.002     0.004    -0.002     0.017     0.012     0.017
  11      -0.002    -0.002     0.004     0.012     0.017     0.017
  12      -0.002    -0.002     0.004    -0.012     0.017    -0.017
  13      -0.002    -0.002     0.004    -0.012    -0.017     0.017
  14      -0.002     0.004    -0.002    -0.017    -0.012     0.017
  15      -0.002     0.004    -0.002    -0.017     0.012    -0.017
  16      -0.002    -0.002     0.004     0.012    -0.017    -0.017
  17       0.004    -0.002    -0.002     0.017     0.017     0.012
  18       0.002    -0.001    -0.001    -0.011    -0.011     0.007
  19       0.002    -0.001    -0.001     0.011    -0.011    -0.007
  20       0.002    -0.001    -0.001    -0.011     0.011    -0.007
  21      -0.001     0.002    -0.001     0.011    -0.007    -0.011
  22      -0.001     0.002    -0.001     0.011     0.007     0.011
  23      -0.001    -0.001     0.002     0.007     0.011     0.011
  24      -0.001    -0.001     0.002    -0.007     0.011    -0.011
  25      -0.001    -0.001     0.002    -0.007    -0.011     0.011
  26      -0.001     0.002    -0.001    -0.011    -0.007     0.011
  27      -0.001     0.002    -0.001    -0.011     0.007    -0.011
  28      -0.001    -0.001     0.002     0.007    -0.011    -0.011
  29       0.002    -0.001    -0.001     0.011     0.011     0.007
```

In LAK, every nucleus was given a gyromagnetic ratio of 1 MHz/T, so a coupling in MHz, times half of the cell's moment of 113.582 μB, is a field in tesla.

```
Fermi contact (isotropic) hyperfine coupling parameter (MHz)
 -------------------------------------------------------------
  ion      A_pw      A_1PS     A_1AE     A_1c      A_tot
 -------------------------------------------------------------
   1       0.911     0.910     0.895    -1.505     0.896
   2       0.905     0.904     0.941    -1.494     0.942
   3       0.905     0.904     0.941    -1.494     0.942
   4       0.905     0.904     0.941    -1.494     0.942
   5       0.905     0.904     0.941    -1.494     0.942
   6       0.897     0.896     1.000    -1.480     1.001
   7       0.897     0.896     1.000    -1.480     1.001
   8       0.897     0.896     1.000    -1.480     1.001
   9       0.897     0.896     1.000    -1.480     1.001
  10       0.897     0.896     1.000    -1.480     1.001
  11       0.897     0.896     1.000    -1.480     1.001
  12       0.897     0.896     1.000    -1.480     1.001
  13       0.897     0.896     1.000    -1.480     1.001
  14       0.897     0.896     1.000    -1.480     1.001
  15       0.897     0.896     1.000    -1.480     1.001
  16       0.897     0.896     1.000    -1.480     1.001
  17       0.897     0.896     1.000    -1.480     1.001
  18       0.875     0.874     0.903    -1.445     0.904
  19       0.875     0.874     0.903    -1.445     0.904
  20       0.875     0.874     0.903    -1.445     0.904
  21       0.875     0.874     0.903    -1.445     0.904
  22       0.875     0.874     0.903    -1.445     0.904
  23       0.875     0.874     0.903    -1.445     0.904
  24       0.875     0.874     0.903    -1.445     0.904
  25       0.875     0.874     0.903    -1.445     0.904
  26       0.875     0.874     0.903    -1.445     0.904
  27       0.875     0.874     0.903    -1.445     0.904
  28       0.875     0.874     0.903    -1.445     0.904
  29       0.875     0.874     0.903    -1.445     0.904

Dipolar hyperfine coupling parameters (MHz)
 ---------------------------------------------------------------------
  ion      A_xx      A_yy      A_zz      A_xy      A_xz      A_yz
 ---------------------------------------------------------------------
   1      -0.000    -0.000     0.000     0.000     0.000     0.000
   2      -0.000    -0.000     0.000     0.006     0.006     0.006
   3       0.000     0.000    -0.000    -0.006     0.006    -0.006
   4       0.000     0.000    -0.000     0.006    -0.006    -0.006
   5       0.000     0.000    -0.000    -0.006    -0.006     0.006
   6       0.004    -0.002    -0.002    -0.018    -0.018     0.013
   7       0.004    -0.002    -0.002     0.018    -0.018    -0.013
   8       0.004    -0.002    -0.002    -0.018     0.018    -0.013
   9      -0.002     0.004    -0.002     0.018    -0.013    -0.018
  10      -0.002     0.004    -0.002     0.018     0.013     0.018
  11      -0.002    -0.002     0.004     0.013     0.018     0.018
  12      -0.002    -0.002     0.004    -0.013     0.018    -0.018
  13      -0.002    -0.002     0.004    -0.013    -0.018     0.018
  14      -0.002     0.004    -0.002    -0.018    -0.013     0.018
  15      -0.002     0.004    -0.002    -0.018     0.013    -0.018
  16      -0.002    -0.002     0.004     0.013    -0.018    -0.018
  17       0.004    -0.002    -0.002     0.018     0.018     0.013
  18       0.001    -0.000    -0.000    -0.011    -0.011     0.009
  19       0.001    -0.000    -0.000     0.011    -0.011    -0.009
  20       0.001    -0.000    -0.000    -0.011     0.011    -0.009
  21      -0.000     0.001    -0.000     0.011    -0.009    -0.011
  22      -0.000     0.001    -0.000     0.011     0.009     0.011
  23      -0.000    -0.000     0.001     0.009     0.011     0.011
  24      -0.000    -0.000     0.001    -0.009     0.011    -0.011
  25      -0.000    -0.000     0.001    -0.009    -0.011     0.011
  26      -0.000     0.001    -0.000    -0.011    -0.009     0.011
  27      -0.000     0.001    -0.000    -0.011     0.009    -0.011
  28      -0.000    -0.000     0.001     0.009    -0.011    -0.011
  29       0.001    -0.000    -0.000     0.011     0.011     0.009
```

At Mn3, atom 6 of the table, the tensor's principal values are -11.88, -16.09 and 27.96 V/Å². As 1 V/Å² is 10²⁰ V/m², Vzz = 2.796×10²¹ V/m², and η = |-1.188 − (-1.609)|/2.796 = 0.15. Its coupling is C_Q = eQVzz/h = 0.02418 × (330) × (2.796) = 22.313 MHz.

| Site | Atoms | Vzz (10²¹ V/m²) | η |
| --- | --- | --- | --- |
| Mn1 | 1 | +0.001 ± <0.001 | none |
| Mn2 | 4 | +1.555 ± 0.073 | 0.00 ± <0.01 |
| Mn3 | 12 | +2.796 ± 0.094 | 0.15 ± 0.03 |
| Mn4 | 12 | +0.949 ± 0.163 | 0.36 ± 0.06 |

| Site | Nucleus | C_Q (MHz) | Lines with no applied or hyperfine field (MHz) |
| --- | --- | --- | --- |
| Mn2 | ⁵⁵Mn | +12.41 ± 0.58 | 1.86, 3.72 |
| Mn3 | ⁵⁵Mn | +22.31 ± 0.75 | 3.43, 6.66 |
| Mn4 | ⁵⁵Mn | +7.57 ± 1.30 | 1.29, 2.22 |

A contact field is the valence coupling A_tot and the core's A_1c together. The table's values are r²SCAN's, but for its last column. At Mn1 the field is (0.732 + (-1.489)) × 57.104 = -43.23 T. A negative field opposes the cell's net magnetic moment. Moments are those inside a sphere round each atom.

| Site | Moment (μB) | Valence part (T) | Core part (T) | Contact field (T) | Largest dipolar part (T) | Contact field in LAK (T) |
| --- | --- | --- | --- | --- | --- | --- |
| Mn1 | +3.917 | +41.80 | -85.03 | -43.23 ± 8.64 | +0.00 | -34.59 |
| Mn2 | +3.882 | +44.77 | -83.89 | -39.12 ± 7.77 | +0.69 | -31.35 |
| Mn3 | +3.856 | +47.45 | -82.86 | -35.40 ± 8.20 | +1.78 | -27.20 |
| Mn4 | +3.748 | +40.60 | -80.40 | -39.80 ± 9.08 | +1.12 | -30.72 |

### Pictures

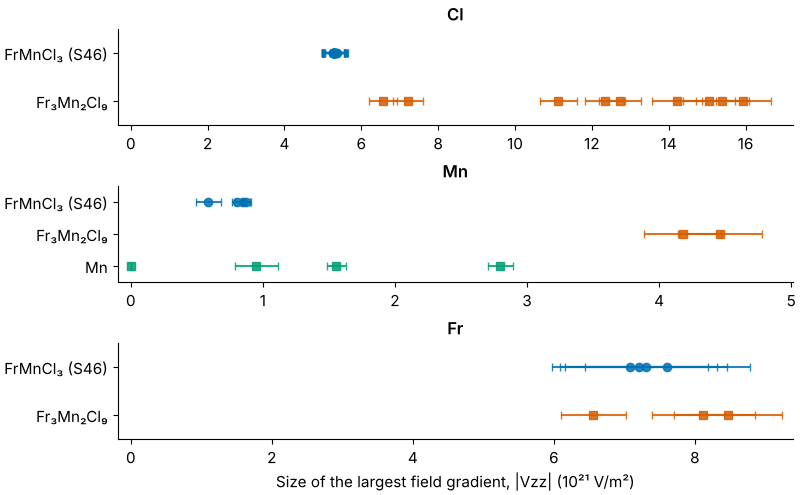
The size of the largest principal field gradient, |Vzz|, at each site of FrMnCl3 (S46), as circles, and of its competing phases, as squares, in VASP's r²SCAN+U (with no U in Mn). A bar is the change to LAK. Each element has its own scale.

### Wall times

Each is the whole time from the start to the converged result. Like runs can differ several times over from one machine to another.

```
VASP, r²SCAN+U, field gradients, FrMnCl3 (S46), 20 atoms, 600 eV, 4×3×3 k-points: 23.6 min on 16 virtual CPU cores (AMD EPYC)
VASP, LAK+U, field gradients, FrMnCl3 (S46), 20 atoms, 600 eV, 4×3×3 k-points: 22.7 min on 16 virtual CPU cores (AMD EPYC)
VASP, r²SCAN+U, field gradients and hyperfine couplings with parallel spins, FrMnCl3 (S46), 20 atoms, 600 eV, 4×3×3 k-points: 30.5 min on 16 virtual CPU cores (Intel(R) Xeon(R) Processor @ 2.80GHz)
VASP, LAK+U, field gradients and hyperfine couplings with parallel spins, FrMnCl3 (S46), 20 atoms, 600 eV, 4×3×3 k-points: 13.9 min on 16 virtual CPU cores (AMD EPYC)
VASP, r²SCAN+U, field gradients and hyperfine couplings with parallel spins, Fr3Mn2Cl9, 28 atoms, 600 eV, 4×4×2 k-points: 37.4 min on 16 virtual CPU cores (AMD EPYC)
VASP, LAK+U, field gradients and hyperfine couplings with parallel spins, Fr3Mn2Cl9, 28 atoms, 600 eV, 4×4×2 k-points: 20.9 min on 16 virtual CPU cores (AMD EPYC)
VASP, r²SCAN, field gradients and hyperfine couplings with parallel spins, Mn, 29 atoms, 600 eV, 6×6×6 k-points: 13.6 min on 60 virtual CPU cores (AMD EPYC)
VASP, LAK, field gradients and hyperfine couplings with parallel spins, Mn, 29 atoms, 600 eV, 6×6×6 k-points: 15.9 min on 60 virtual CPU cores (AMD EPYC)
```

Further known sources of error: the PAW files or their frozen cores.

## Core-level photoemission of FrMnCl3, polymorph S46

A core electron's binding energy is the cost of taking it out, and has two parts. The first is the depth of its level in the ground state, which follows the electrostatic potential at the atom. The second is the energy that the other electrons gain as they screen the hole. The second's change between crystals can outweigh the first's, so both are calculated. What the hole adds to the depth is E(hole) − E(ground) + the level in that supercell + the images' correction, or in a metal less the Fermi level in place of that correction. Softer PAW files move the zero of all levels, so a supercell's level differs from that in the crystal's own cell.

The depths come from the crystal's own cell, in r²SCAN+U at a cutoff of 500 eV, on the structure that r²SCAN+rVV10 relaxed. They are repeated in LAK, a meta-GGA of another design, for an error bar. A level includes exchange and correlation, and feels the potential over its own shell, so its shifts differ from shell to shell, and from those of the electrostatic potential at the core. The holes are made one at a time in supercells, in the same functional at 450 eV with the atoms held, and with softer PAW files for the atoms that only screen. They are made on sites that are picked to differ in depth and in neighbours, and each other site takes the screening of the one that is most like it in both.

Every energy with a hole holds a constant of that atom's PAW file, so the sums below aren't binding energies, and only their differences between crystals or sites have meaning. Each crystal's energies are counted from its own valence top, or from its Fermi level if it has no gap. A spectrometer counts from the Fermi level, whose place in a gap depends on the sample, so a measurement would shift all of one insulator's lines together, and their spacings are the safer test. Spin–orbit partners, multiplets and satellites aren't calculated.

Polymorph S46 has the space group P1 and 20 atoms in its cell. Taken as metals: Mn. Within 0.1 Å S46 has the symmetry C2, so small splittings between sites which that makes alike may be left over from the relaxation.

Spins in S46 are collinear and opposed, the lowest order found in this cell; in Fr3Mn2Cl9 are parallel (ferromagnetic), as relaxed, which need not be the lowest order; in Mn are parallel (ferromagnetic), as relaxed, which need not be the lowest order, though one or more runs here ended with 113.4 μB in the cell, where the relaxation had 114.2. The atoms of S46 stay where they were relaxed with parallel spins, and ± leaves out relaxing them again. A hole's supercell may have them parallel. U − J is 1.6 eV on Mn (set by HSE06's moment), in r²SCAN and LAK alike. The orbitals' filling isn't controlled, so a shell that can be filled in several ways need not be in the lowest, or in the same one in every run. There is no Hubbard U in Mn, since metals and phases without spin get none, so a comparison between a phase with it and one without mixes two methods, which ± leaves out.

For reference, Fr3Mn2Cl9 and Mn are relaxed in the same way and put through the same calculation, but for the U. They made up the lowest mixture of competing phases at 0 K in the learned potential of the structure search. DFT may favour another mixture, so a sample that split could hold other phases, with other spectra.

### FrMnCl3, polymorph S46

Within 0.02 Å its space group is P1, and its cell of 20 atoms has these vectors in Å, which fix x, y and z: a₁ = (7.3077, 0.0000, 0.0000); a₂ = (3.6390, 8.8553, 0.0000); a₃ = (3.6378, 0.1987, 8.8603). Each atom's number in VASP's tables for this cell (a supercell has its own), its site and its fractional coordinates are:

(This output is printed above, under “Field gradients and hyperfine fields at the nuclei of FrMnCl3, polymorph S46”.)

(This table is printed above, under “Field gradients and hyperfine fields at the nuclei of FrMnCl3, polymorph S46”.)

The ground state in r²SCAN+U, on a 4×3×3 mesh, where the highest filled level is at 0.7779 and the lowest empty one at 5.1707 eV. Its core levels, by atom, are:

```
       N       E                     dE             d eps       ncg     rms          rms(c)
DAV:  20    -0.424572675335E+03   -0.20095E-05   -0.40673E-06  6428   0.395E-02
   1 F= -.42457268E+03 E0= -.42457268E+03  d E =-.109067E-33  mag=     0.0000

the core state eigenenergies are
   1-  1s  -2776.0332  2s   -254.0791  2p   -192.9674
   2-  1s  -2775.9563  2s   -253.9977  2p   -192.8864
   3-  1s  -2775.9797  2s   -254.0191  2p   -192.9080
   4-  1s  -2775.9723  2s   -254.0121  2p   -192.9010
   5-  1s  -2775.9858  2s   -254.0287  2p   -192.9173
   6-  1s  -2776.0016  2s   -254.0456  2p   -192.9341
   7-  1s  -2775.9920  2s   -254.0334  2p   -192.9221
   8-  1s  -2775.9707  2s   -254.0112  2p   -192.9000
   9-  1s  -2775.9610  2s   -254.0029  2p   -192.8916
  10-  1s  -2775.9752  2s   -254.0162  2p   -192.9050
  11-  1s  -2776.0072  2s   -254.0507  2p   -192.9392
  12-  1s  -2775.9540  2s   -253.9950  2p   -192.8838
  13-  1s  -6472.5988  2s   -751.1061  2p   -638.2560
  14-  1s  -6472.6309  2s   -751.1372  2p   -638.2872
  15-  1s  -6472.5814  2s   -751.0898  2p   -638.2396
  16-  1s  -6472.6162  2s   -751.1235  2p   -638.2734
  17-  1s-101597.7115  2s -18628.2216  2p -15749.5028  3s  -4613.0158  3p  -3799.9898
       3d  -3037.2498  4s  -1124.7936  4p   -857.5381  4d   -568.3574  4f   -254.7788
       5s   -223.6679  5p   -144.3876  5d    -56.4278
  18-  1s-101597.7124  2s -18628.2225  2p -15749.5037  3s  -4613.0167  3p  -3799.9906
       3d  -3037.2507  4s  -1124.7944  4p   -857.5389  4d   -568.3582  4f   -254.7796
       5s   -223.6686  5p   -144.3882  5d    -56.4284
  19-  1s-101597.7070  2s -18628.2171  2p -15749.4983  3s  -4613.0113  3p  -3799.9853
       3d  -3037.2453  4s  -1124.7891  4p   -857.5336  4d   -568.3529  4f   -254.7743
       5s   -223.6633  5p   -144.3830  5d    -56.4231
  20-  1s-101597.7081  2s -18628.2182  2p -15749.4994  3s  -4613.0124  3p  -3799.9863
       3d  -3037.2464  4s  -1124.7901  4p   -857.5347  4d   -568.3539  4f   -254.7753
       5s   -223.6644  5p   -144.3840  5d    -56.4242
```

The ground state in LAK+U, on a 4×3×3 mesh, where the highest filled level is at 0.7356 and the lowest empty one at 5.4266 eV. Its core levels, by atom, are:

```
       N       E                     dE             d eps       ncg     rms          rms(c)
DAV:  21     0.193024988660E+03   -0.26281E-05   -0.44499E-06  6336   0.325E-02
   1 F= 0.19302499E+03 E0= 0.19302499E+03  d E =-.300242E-40  mag=     0.0000

the core state eigenenergies are
   1-  1s  -2780.8779  2s   -256.7633  2p   -195.5022
   2-  1s  -2780.8000  2s   -256.6810  2p   -195.4203
   3-  1s  -2780.8255  2s   -256.7040  2p   -195.4435
   4-  1s  -2780.8165  2s   -256.6957  2p   -195.4352
   5-  1s  -2780.8293  2s   -256.7117  2p   -195.4509
   6-  1s  -2780.8459  2s   -256.7294  2p   -195.4685
   7-  1s  -2780.8373  2s   -256.7180  2p   -195.4574
   8-  1s  -2780.8149  2s   -256.6949  2p   -195.4343
   9-  1s  -2780.8053  2s   -256.6866  2p   -195.4259
  10-  1s  -2780.8196  2s   -256.7001  2p   -195.4395
  11-  1s  -2780.8523  2s   -256.7350  2p   -195.4742
  12-  1s  -2780.7984  2s   -256.6788  2p   -195.4182
  13-  1s  -6482.0628  2s   -755.3968  2p   -643.0638
  14-  1s  -6482.0954  2s   -755.4289  2p   -643.0959
  15-  1s  -6482.0459  2s   -755.3808  2p   -643.0478
  16-  1s  -6482.0802  2s   -755.4146  2p   -643.0816
  17-  1s-101633.6748  2s -18652.8356  2p -15776.8821  3s  -4624.7703  3p  -3812.4702
       3d  -3051.1054  4s  -1130.6622  4p   -863.3172  4d   -574.3247  4f   -260.4398
       5s   -226.4526  5p   -146.8660  5d    -58.4646
  18-  1s-101633.6759  2s -18652.8367  2p -15776.8832  3s  -4624.7714  3p  -3812.4712
       3d  -3051.1065  4s  -1130.6632  4p   -863.3182  4d   -574.3256  4f   -260.4407
       5s   -226.4534  5p   -146.8667  5d    -58.4653
  19-  1s-101633.6698  2s -18652.8306  2p -15776.8772  3s  -4624.7653  3p  -3812.4652
       3d  -3051.1004  4s  -1130.6572  4p   -863.3121  4d   -574.3196  4f   -260.4347
       5s   -226.4474  5p   -146.8607  5d    -58.4593
  20-  1s-101633.6710  2s -18652.8318  2p -15776.8784  3s  -4624.7665  3p  -3812.4664
       3d  -3051.1016  4s  -1130.6584  4p   -863.3133  4d   -574.3208  4f   -260.4359
       5s   -226.4487  5p   -146.8620  5d    -58.4606
```

A level's depth is the highest filled level less its own energy:

| Site | Shell | Depth in r²SCAN (eV) | Depth in LAK (eV) |
| --- | --- | --- | --- |
| Cl1 | 2p | 193.745 | 196.238 |
| Cl2 | 2p | 193.664 | 196.156 |
| Cl3 | 2p | 193.686 | 196.179 |
| Cl4 | 2p | 193.679 | 196.171 |
| Cl5 | 2p | 193.695 | 196.186 |
| Cl6 | 2p | 193.712 | 196.204 |
| Cl7 | 2p | 193.700 | 196.193 |
| Cl8 | 2p | 193.678 | 196.170 |
| Cl9 | 2p | 193.669 | 196.162 |
| Cl10 | 2p | 193.683 | 196.175 |
| Cl11 | 2p | 193.717 | 196.210 |
| Cl12 | 2p | 193.662 | 196.154 |
| Mn1 | 2p | 639.034 | 643.799 |
| Mn2 | 2p | 639.065 | 643.832 |
| Mn3 | 2p | 639.018 | 643.783 |
| Mn4 | 2p | 639.051 | 643.817 |
| Fr1 | 4f | 255.557 | 261.175 |
| Fr2 | 4f | 255.557 | 261.176 |
| Fr3 | 4f | 255.552 | 261.170 |
| Fr4 | 4f | 255.553 | 261.171 |

Its holes are made in a supercell of 60 atoms, in which a hole's images lie at least 12.4 Å away. The electron leaves the cell, whose charge a uniform background cancels.

The charge's images are screened by the electrons' permittivity, which r²SCAN gives, for independent particles and at zero frequency, as:

```
  frequency dependent      REAL DIELECTRIC FUNCTION (independent particle, no local field effects) density-density
     E(ev)        X           Y           Z
  ------------------------------------------------
    0.000000    3.174952    3.214566    3.217075
```

Only the diagonal is shown and used.

With it, Ewald's sum for a point charge in this supercell gives 0.541 eV, which the images have taken off the hole's energy and is added back.

A hole in Cl10's 2p shell, on a 2×2×2 mesh, with a net moment of 60 μB before it. The net moment is held, since making a hole flips no spin. The settings with the hole are below, and then the last cycles without it and with it.

```
ENCUT = 450
LREAL = Auto
NBANDS = 309
ISMEAR = 0
SIGMA = 0.03
ISPIN = 2
LDAU = True
LDAUL = -1 -1 2 -1
LDAUU = 0.0 0.0 1.6 0.0
METAGGA = R2SCAN
ICORELEVEL = 2
CLNT = 1
CLN = 2
CLL = 1
CLZ = 1
NELECT = 540.0
NUPDOWN = 60

       N       E                     dE             d eps       ncg     rms          rms(c)
DAV:  18    -0.127323749066E+04    0.34452E-03   -0.10037E-04  7456   0.926E-02    0.388E-02
DAV:  19    -0.127323754492E+04   -0.54260E-04   -0.48917E-05  7104   0.780E-02
   1 F= -.12732375E+04 E0= -.12732375E+04  d E =-.138826E-70  mag=    59.9999
the core state eigenenergies are
   1-  1s  -2775.8193  2s   -253.8622  2p   -192.7508

       N       E                     dE             d eps       ncg     rms          rms(c)
DAV:  13    -0.136096848462E+04   -0.48334E-04   -0.15770E-03 14800   0.212E-01    0.919E-02
DAV:  14    -0.136096854079E+04   -0.56175E-04   -0.12127E-04  7992   0.894E-02
   1 F= -.13609685E+04 E0= -.13609685E+04  d E =-.197000E-32  mag=    60.0000
```

VASP's list of core levels for the supercell without the hole has it at -192.7508 eV. So the hole adds (-1360.969) − (-1273.238) + (-192.751) + 0.541 = -279.941 eV to the level's depth.

A hole in Mn1's 2p shell, on a 2×2×2 mesh, with a net moment of 60 μB before it. The atom's own moment goes from 4.47 to 4.02 μB. The net moment is held, since making a hole flips no spin. The settings with the hole are below, and then the last cycles without it and with it.

```
ENCUT = 450
LREAL = Auto
NBANDS = 309
ISMEAR = 0
SIGMA = 0.1
ISPIN = 2
LDAU = True
LDAUL = -1 2 2 -1
LDAUU = 0.0 1.6 1.6 0.0
METAGGA = R2SCAN
ICORELEVEL = 2
CLNT = 2
CLN = 2
CLL = 1
CLZ = 1
NELECT = 540.0
NUPDOWN = 60

       N       E                     dE             d eps       ncg     rms          rms(c)
DAV:  18    -0.127323935507E+04    0.35193E-03   -0.11265E-04  7624   0.960E-02    0.359E-02
DAV:  19    -0.127323939952E+04   -0.44444E-04   -0.53812E-05  7104   0.781E-02
   1 F= -.12732394E+04 E0= -.12732394E+04  d E =-.541032E-22  mag=    59.9998
the core state eigenenergies are
  37-  1s  -6472.3364  2s   -750.8633  2p   -638.0098

       N       E                     dE             d eps       ncg     rms          rms(c)
DAV:  17    -0.166164694635E+04    0.28961E-03   -0.31145E-04  9608   0.124E-01    0.113E-01
DAV:  18    -0.166164690741E+04    0.38934E-04   -0.30319E-04 10344   0.100E-01
   1 F= -.16616469E+04 E0= -.16616469E+04  d E =-.292974E-07  mag=    60.0000
```

VASP's list of core levels for the supercell without the hole has it at -638.0098 eV. So the hole adds (-1661.647) − (-1273.239) + (-638.010) + 0.541 = -1025.876 eV to the level's depth.

A hole in Fr4's 4f shell, on a 2×2×2 mesh, with a net moment of 60 μB before it. The net moment is held, since making a hole flips no spin. The settings with the hole are below, and then the last cycles without it and with it.

```
ENCUT = 450
LREAL = Auto
NBANDS = 309
ISMEAR = 0
SIGMA = 0.03
ISPIN = 2
LDAU = True
LDAUL = -1 2 -1 -1
LDAUU = 0.0 1.6 0.0 0.0
METAGGA = R2SCAN
ICORELEVEL = 2
CLNT = 3
CLN = 4
CLL = 3
CLZ = 1
NELECT = 540.0
NUPDOWN = 60

       N       E                     dE             d eps       ncg     rms          rms(c)
DAV:  18    -0.127323934506E+04    0.33109E-03   -0.10721E-04  7592   0.946E-02    0.368E-02
DAV:  19    -0.127323939557E+04   -0.50505E-04   -0.49841E-05  7104   0.771E-02
   1 F= -.12732394E+04 E0= -.12732394E+04  d E =-.311419E-11  mag=    59.9998
the core state eigenenergies are
  49-  1s-101597.5597  2s -18628.0698  2p -15749.3511  3s  -4612.8641  3p  -3799.8380
       3d  -3037.0981  4s  -1124.6419  4p   -857.3865  4d   -568.2057  4f   -254.6272
       5s   -223.5163  5p   -144.2360  5d    -56.2762

       N       E                     dE             d eps       ncg     rms          rms(c)
DAV:  28    -0.129331636269E+04    0.24551E-03   -0.97732E-04 12128   0.808E-02    0.178E+00
DAV:  29    -0.129331633202E+04    0.30672E-04   -0.40056E-04  8696   0.858E-02
   1 F= -.12933163E+04 E0= -.12933163E+04  d E =-.174809E-14  mag=    60.0000
```

VASP's list of core levels for the supercell without the hole has it at -254.6272 eV. So the hole adds (-1293.316) − (-1273.239) + (-254.627) + 0.541 = -274.163 eV to the level's depth.

| Site | Depth (eV) | Hole taken from | What it adds (eV) | Sum (eV) |
| --- | --- | --- | --- | --- |
| Cl1 | 193.745 | Cl10 | -279.941 | -86.196 |
| Cl2 | 193.664 | Cl10 | -279.941 | -86.277 |
| Cl3 | 193.686 | Cl10 | -279.941 | -86.255 |
| Cl4 | 193.679 | Cl10 | -279.941 | -86.262 |
| Cl5 | 193.695 | Cl10 | -279.941 | -86.246 |
| Cl6 | 193.712 | Cl10 | -279.941 | -86.229 |
| Cl7 | 193.700 | Cl10 | -279.941 | -86.241 |
| Cl8 | 193.678 | Cl10 | -279.941 | -86.263 |
| Cl9 | 193.669 | Cl10 | -279.941 | -86.271 |
| Cl10 | 193.683 | Cl10 | -279.941 | -86.258 |
| Cl11 | 193.717 | Cl10 | -279.941 | -86.224 |
| Cl12 | 193.662 | Cl10 | -279.941 | -86.279 |
| Mn1 | 639.034 | Mn1 | -1025.876 | -386.843 |
| Mn2 | 639.065 | Mn1 | -1025.876 | -386.811 |
| Mn3 | 639.018 | Mn1 | -1025.876 | -386.859 |
| Mn4 | 639.051 | Mn1 | -1025.876 | -386.825 |
| Fr1 | 255.557 | Fr4 | -274.163 | -18.607 |
| Fr2 | 255.557 | Fr4 | -274.163 | -18.606 |
| Fr3 | 255.552 | Fr4 | -274.163 | -18.611 |
| Fr4 | 255.553 | Fr4 | -274.163 | -18.610 |

### Fr3Mn2Cl9, a competing phase

Within 0.02 Å its space group is Cc, and its cell of 28 atoms has these vectors in Å, which fix x, y and z: a₁ = (-7.2651, 0.0000, 0.0497); a₂ = (-3.6325, 6.3370, 0.0248); a₃ = (0.2901, 0.0000, -18.0680). Each atom's number in VASP's tables for this cell (a supercell has its own), its site and its fractional coordinates are:

(This output is printed above, under “Field gradients and hyperfine fields at the nuclei of FrMnCl3, polymorph S46”.)

(This table is printed above, under “Field gradients and hyperfine fields at the nuclei of FrMnCl3, polymorph S46”.)

The ground state in r²SCAN+U, on a 4×4×2 mesh, where the highest filled level is at 0.3287 and the lowest empty one at 1.1065 eV. Its core levels, by atom, are:

```
       N       E                     dE             d eps       ncg     rms          rms(c)
DAV:  20    -0.596156502805E+03   -0.36861E-05   -0.46774E-06  7056   0.372E-02
   1 F= -.59615650E+03 E0= -.59615650E+03  d E =-.374302E-46  mag=    15.9995

the core state eigenenergies are
   1-  1s  -2776.7555  2s   -254.8017  2p   -193.6900
   2-  1s  -2776.7592  2s   -254.8055  2p   -193.6938
   3-  1s  -2777.1538  2s   -255.1998  2p   -194.0882
   4-  1s  -2777.1538  2s   -255.1998  2p   -194.0882
   5-  1s  -2776.7592  2s   -254.8054  2p   -193.6938
   6-  1s  -2776.7555  2s   -254.8017  2p   -193.6900
   7-  1s  -2775.7356  2s   -253.7770  2p   -192.6658
   8-  1s  -2776.5595  2s   -254.5993  2p   -193.4882
   9-  1s  -2776.4553  2s   -254.4936  2p   -193.3827
  10-  1s  -2776.4249  2s   -254.4634  2p   -193.3525
  11-  1s  -2775.7889  2s   -253.8309  2p   -192.7196
  12-  1s  -2776.5736  2s   -254.6117  2p   -193.5008
  13-  1s  -2776.4553  2s   -254.4936  2p   -193.3827
  14-  1s  -2776.5595  2s   -254.5993  2p   -193.4882
  15-  1s  -2775.7357  2s   -253.7770  2p   -192.6658
  16-  1s  -2776.5736  2s   -254.6117  2p   -193.5008
  17-  1s  -2775.7889  2s   -253.8309  2p   -192.7196
  18-  1s  -2776.4249  2s   -254.4634  2p   -193.3525
  19-  1s  -6474.7823  2s   -753.6542  2p   -640.7774
  20-  1s  -6474.7724  2s   -753.6494  2p   -640.7722
  21-  1s  -6474.7823  2s   -753.6543  2p   -640.7774
  22-  1s  -6474.7725  2s   -753.6495  2p   -640.7722
  23-  1s-101597.8061  2s -18628.3178  2p -15749.5989  3s  -4613.1147  3p  -3800.0887
       3d  -3037.3485  4s  -1124.8964  4p   -857.6414  4d   -568.4610  4f   -254.8826
       5s   -223.7780  5p   -144.4994  5d    -56.5431
  24-  1s-101597.8061  2s -18628.3178  2p -15749.5989  3s  -4613.1147  3p  -3800.0887
       3d  -3037.3485  4s  -1124.8964  4p   -857.6414  4d   -568.4610  4f   -254.8826
       5s   -223.7780  5p   -144.4994  5d    -56.5431
  25-  1s-101597.8804  2s -18628.3910  2p -15749.6721  3s  -4613.1860  3p  -3800.1600
       3d  -3037.4200  4s  -1124.9652  4p   -857.7098  4d   -568.5292  4f   -254.9507
       5s   -223.8419  5p   -144.5621  5d    -56.6034
  26-  1s-101597.8691  2s -18628.3797  2p -15749.6609  3s  -4613.1749  3p  -3800.1489
       3d  -3037.4089  4s  -1124.9542  4p   -857.6990  4d   -568.5183  4f   -254.9398
       5s   -223.8313  5p   -144.5517  5d    -56.5932
  27-  1s-101597.8804  2s -18628.3910  2p -15749.6721  3s  -4613.1860  3p  -3800.1600
       3d  -3037.4200  4s  -1124.9652  4p   -857.7098  4d   -568.5292  4f   -254.9507
       5s   -223.8419  5p   -144.5621  5d    -56.6034
  28-  1s-101597.8691  2s -18628.3797  2p -15749.6609  3s  -4613.1749  3p  -3800.1489
       3d  -3037.4089  4s  -1124.9542  4p   -857.6990  4d   -568.5183  4f   -254.9398
       5s   -223.8313  5p   -144.5517  5d    -56.5932
```

The ground state in LAK+U, on a 4×4×2 mesh, where the highest filled level is at 0.2340 and the lowest empty one at 1.1189 eV. Its core levels, by atom, are:

```
       N       E                     dE             d eps       ncg     rms          rms(c)
DAV:  20     0.299819161385E+03   -0.34584E-05   -0.12202E-05  7496   0.383E-02
   1 F= 0.29981916E+03 E0= 0.29981916E+03  d E =-.108621E-46  mag=    16.0001

the core state eigenenergies are
   1-  1s  -2781.6090  2s   -257.4990  2p   -196.2376
   2-  1s  -2781.6120  2s   -257.5023  2p   -196.2409
   3-  1s  -2782.0104  2s   -257.9022  2p   -196.6405
   4-  1s  -2782.0104  2s   -257.9022  2p   -196.6405
   5-  1s  -2781.6120  2s   -257.5023  2p   -196.2409
   6-  1s  -2781.6090  2s   -257.4990  2p   -196.2376
   7-  1s  -2780.5823  2s   -256.4625  2p   -195.2018
   8-  1s  -2781.4095  2s   -257.2902  2p   -196.0294
   9-  1s  -2781.3006  2s   -257.1802  2p   -195.9195
  10-  1s  -2781.2730  2s   -257.1523  2p   -195.8917
  11-  1s  -2780.6329  2s   -256.5140  2p   -195.2533
  12-  1s  -2781.4231  2s   -257.3024  2p   -196.0416
  13-  1s  -2781.3006  2s   -257.1802  2p   -195.9195
  14-  1s  -2781.4095  2s   -257.2902  2p   -196.0294
  15-  1s  -2780.5823  2s   -256.4625  2p   -195.2018
  16-  1s  -2781.4231  2s   -257.3024  2p   -196.0416
  17-  1s  -2780.6329  2s   -256.5140  2p   -195.2533
  18-  1s  -2781.2730  2s   -257.1523  2p   -195.8917
  19-  1s  -6484.4998  2s   -758.2004  2p   -645.8508
  20-  1s  -6484.4910  2s   -758.1958  2p   -645.8460
  21-  1s  -6484.4993  2s   -758.1998  2p   -645.8502
  22-  1s  -6484.4911  2s   -758.1959  2p   -645.8461
  23-  1s-101633.7620  2s -18652.9250  2p -15776.9714  3s  -4624.8633  3p  -3812.5633
       3d  -3051.1981  4s  -1130.7603  4p   -863.4159  4d   -574.4238  4f   -260.5390
       5s   -226.5602  5p   -146.9757  5d    -58.5785
  24-  1s-101633.7620  2s -18652.9250  2p -15776.9714  3s  -4624.8633  3p  -3812.5633
       3d  -3051.1981  4s  -1130.7603  4p   -863.4159  4d   -574.4238  4f   -260.5390
       5s   -226.5602  5p   -146.9757  5d    -58.5785
  25-  1s-101633.8399  2s -18653.0013  2p -15777.0478  3s  -4624.9371  3p  -3812.6370
       3d  -3051.2721  4s  -1130.8306  4p   -863.4858  4d   -574.4934  4f   -260.6085
       5s   -226.6239  5p   -147.0380  5d    -58.6378
  26-  1s-101633.8276  2s -18652.9891  2p -15777.0356  3s  -4624.9251  3p  -3812.6251
       3d  -3051.2601  4s  -1130.8189  4p   -863.4741  4d   -574.4817  4f   -260.5969
       5s   -226.6127  5p   -147.0268  5d    -58.6269
  27-  1s-101633.8399  2s -18653.0013  2p -15777.0478  3s  -4624.9371  3p  -3812.6370
       3d  -3051.2721  4s  -1130.8306  4p   -863.4858  4d   -574.4934  4f   -260.6085
       5s   -226.6240  5p   -147.0380  5d    -58.6378
  28-  1s-101633.8276  2s -18652.9891  2p -15777.0356  3s  -4624.9251  3p  -3812.6251
       3d  -3051.2601  4s  -1130.8189  4p   -863.4741  4d   -574.4817  4f   -260.5969
       5s   -226.6127  5p   -147.0268  5d    -58.6269
```

A level's depth is the highest filled level less its own energy:

| Site | Shell | Depth in r²SCAN (eV) | Depth in LAK (eV) |
| --- | --- | --- | --- |
| Cl1 | 2p | 194.019 | 196.472 |
| Cl2 | 2p | 194.023 | 196.475 |
| Cl3 | 2p | 194.417 | 196.875 |
| Cl4 | 2p | 192.994 | 195.436 |
| Cl5 | 2p | 193.817 | 196.263 |
| Cl6 | 2p | 193.711 | 196.154 |
| Cl7 | 2p | 193.681 | 196.126 |
| Cl8 | 2p | 193.048 | 195.487 |
| Cl9 | 2p | 193.829 | 196.276 |
| Mn1 | 2p | 641.106 | 646.085 |
| Mn2 | 2p | 641.101 | 646.080 |
| Fr1 | 4f | 255.211 | 260.773 |
| Fr2 | 4f | 255.279 | 260.842 |
| Fr3 | 4f | 255.268 | 260.831 |

Its holes are made in a supercell of 84 atoms, in which a hole's images lie at least 12.6 Å away. The electron leaves the cell, whose charge a uniform background cancels.

The charge's images are screened by the electrons' permittivity, which r²SCAN gives, for independent particles and at zero frequency, as:

```
  frequency dependent      REAL DIELECTRIC FUNCTION (independent particle, no local field effects) density-density
     E(ev)        X           Y           Z
  ------------------------------------------------
    0.000000    3.980119    3.946067    3.807696
```

Only the diagonal is shown and used.

With it, Ewald's sum for a point charge in this supercell gives 0.359 eV, which the images have taken off the hole's energy and is added back.

A hole in Cl3's 2p shell, on a 2×2×2 mesh, with a net moment of 48 μB before it. The net moment is held, since making a hole flips no spin. The hole pulls an empty level down to the valence top or below it, and the gap, which is negative if an empty level of one spin lies under a filled one of the other, goes from 0.78 to 0.03 eV. Electrons flow into that level, and the charge may spread. The settings with the hole are below, and then the last cycles without it and with it.

```
ENCUT = 450
LREAL = Auto
NBANDS = 403
ISMEAR = 0
SIGMA = 0.03
ISPIN = 2
LDAU = True
LDAUL = -1 -1 2 -1
LDAUU = 0.0 0.0 1.6 0.0
METAGGA = R2SCAN
ICORELEVEL = 2
CLNT = 1
CLN = 2
CLL = 1
CLZ = 1
NELECT = 720.0
NUPDOWN = 48

       N       E                     dE             d eps       ncg     rms          rms(c)
DAV:  18    -0.178844417735E+04   -0.22022E-03   -0.22668E-04  9176   0.138E-01    0.433E-02
DAV:  19    -0.178844422979E+04   -0.52438E-04   -0.24235E-04  9768   0.741E-02
   1 F= -.17884442E+04 E0= -.17884442E+04  d E =-.628032E-20  mag=    48.0021
the core state eigenenergies are
   1-  1s  -2776.9974  2s   -255.0430  2p   -193.9315

       N       E                     dE             d eps       ncg     rms          rms(c)
DAV:  17    -0.187536075150E+04   -0.20528E-04   -0.12787E-03 17096   0.145E-01    0.775E-02
DAV:  18    -0.187536078516E+04   -0.33664E-04   -0.27155E-04  9536   0.916E-02
   1 F= -.18753608E+04 E0= -.18753575E+04  d E =-.650605E-02  mag=    48.0000
```

VASP's list of core levels for the supercell without the hole has it at -193.9315 eV. So the hole adds (-1875.358) − (-1788.444) + (-193.931) + 0.359 = -280.485 eV to the level's depth.

A hole in Cl5's 2p shell, on a 2×2×2 mesh, with a net moment of 48 μB before it. The net moment is held, since making a hole flips no spin. The hole pulls an empty level down to the valence top or below it, and the gap, which is negative if an empty level of one spin lies under a filled one of the other, goes from 0.78 to 0.03 eV. Electrons flow into that level, and the charge may spread. The settings with the hole are below, and then the last cycles without it and with it.

```
ENCUT = 450
LREAL = Auto
NBANDS = 403
ISMEAR = 0
SIGMA = 0.03
ISPIN = 2
LDAU = True
LDAUL = -1 -1 2 -1
LDAUU = 0.0 0.0 1.6 0.0
METAGGA = R2SCAN
ICORELEVEL = 2
CLNT = 1
CLN = 2
CLL = 1
CLZ = 1
NELECT = 720.0
NUPDOWN = 48

       N       E                     dE             d eps       ncg     rms          rms(c)
DAV:  18    -0.178844290779E+04   -0.21148E-03   -0.14333E-04  8656   0.116E-01    0.456E-02
DAV:  19    -0.178844296651E+04   -0.58722E-04   -0.17395E-04  8936   0.730E-02
   1 F= -.17884430E+04 E0= -.17884430E+04  d E =-.970221E-17  mag=    48.0004
the core state eigenenergies are
   1-  1s  -2776.4000  2s   -254.4405  2p   -193.3294

       N       E                     dE             d eps       ncg     rms          rms(c)
DAV:  18    -0.187598317291E+04   -0.16943E-03   -0.72705E-04 14208   0.103E-01    0.100E-01
DAV:  19    -0.187598325098E+04   -0.78068E-04   -0.32549E-04 10568   0.117E-01
   1 F= -.18759833E+04 E0= -.18759781E+04  d E =-.102518E-01  mag=    48.0000
```

VASP's list of core levels for the supercell without the hole has it at -193.3294 eV. So the hole adds (-1875.978) − (-1788.443) + (-193.329) + 0.359 = -280.505 eV to the level's depth.

A hole in Mn2's 2p shell, on a 2×2×2 mesh, with a net moment of 48 μB before it. The atom's own moment goes from 3.67 to 3.96 μB. The net moment is held, since making a hole flips no spin. The hole pulls an empty level down to the valence top or below it, and the gap, which is negative if an empty level of one spin lies under a filled one of the other, goes from 0.78 to 0.01 eV. Electrons flow into that level, and the charge may spread. The settings with the hole are below, and then the last cycles without it and with it.

```
ENCUT = 450
LREAL = Auto
NBANDS = 403
ISMEAR = 0
SIGMA = 0.1
ISPIN = 2
LDAU = True
LDAUL = -1 2 2 -1
LDAUU = 0.0 1.6 1.6 0.0
METAGGA = R2SCAN
ICORELEVEL = 2
CLNT = 2
CLN = 2
CLL = 1
CLZ = 1
NELECT = 720.0
NUPDOWN = 48

       N       E                     dE             d eps       ncg     rms          rms(c)
DAV:  18    -0.178844853197E+04   -0.21095E-03   -0.14020E-04  8696   0.121E-01    0.458E-02
DAV:  19    -0.178844858831E+04   -0.56339E-04   -0.16629E-04  8824   0.716E-02
   1 F= -.17884486E+04 E0= -.17884486E+04  d E =-.460546E-08  mag=    48.0001
the core state eigenenergies are
  55-  1s  -6474.5405  2s   -753.4413  2p   -640.5605

       N       E                     dE             d eps       ncg     rms          rms(c)
DAV:  53    -0.217680311182E+04    0.85270E-03   -0.74404E-04 11960   0.208E-01    0.917E-01
DAV:  54    -0.217680313453E+04   -0.22706E-04   -0.66850E-04 12568   0.134E-01
   1 F= -.21768031E+04 E0= -.21767598E+04  d E =-.865916E-01  mag=    48.0000
```

VASP's list of core levels for the supercell without the hole has it at -640.5605 eV. So the hole adds (-2176.760) − (-1788.449) + (-640.561) + 0.359 = -1028.512 eV to the level's depth.

A hole in Fr1's 4f shell, on a 2×2×2 mesh, with a net moment of 48 μB before it. The net moment is held, since making a hole flips no spin. The settings with the hole are below, and then the last cycles without it and with it.

```
ENCUT = 450
LREAL = Auto
NBANDS = 403
ISMEAR = 0
SIGMA = 0.03
ISPIN = 2
LDAU = True
LDAUL = -1 2 -1 -1
LDAUU = 0.0 1.6 0.0 0.0
METAGGA = R2SCAN
ICORELEVEL = 2
CLNT = 3
CLN = 4
CLL = 3
CLZ = 1
NELECT = 720.0
NUPDOWN = 48

       N       E                     dE             d eps       ncg     rms          rms(c)
DAV:  18    -0.178844853393E+04   -0.21251E-03   -0.14757E-04  8736   0.121E-01    0.453E-02
DAV:  19    -0.178844858981E+04   -0.55877E-04   -0.17127E-04  8888   0.713E-02
   1 F= -.17884486E+04 E0= -.17884486E+04  d E =-.518470E-18  mag=    48.0003
the core state eigenenergies are
  67-  1s-101597.6515  2s -18628.1632  2p -15749.4443  3s  -4612.9601  3p  -3799.9342
       3d  -3037.1939  4s  -1124.7420  4p   -857.4870  4d   -568.3066  4f   -254.7281
       5s   -223.6237  5p   -144.3451  5d    -56.3889

       N       E                     dE             d eps       ncg     rms          rms(c)
DAV:  28    -0.180836152333E+04   -0.97677E-04   -0.99938E-04 11496   0.112E-01    0.654E-02
DAV:  29    -0.180836155957E+04   -0.36242E-04   -0.22350E-04  8048   0.101E-01
   1 F= -.18083616E+04 E0= -.18083616E+04  d E =-.294250E-11  mag=    47.9910
```

VASP's list of core levels for the supercell without the hole has it at -254.7281 eV. So the hole adds (-1808.362) − (-1788.449) + (-254.728) + 0.359 = -274.282 eV to the level's depth.

A hole in Fr3's 4f shell, on a 2×2×2 mesh, with a net moment of 48 μB before it. The net moment is held, since making a hole flips no spin. The settings with the hole are below, and then the last cycles without it and with it.

```
ENCUT = 450
LREAL = Auto
NBANDS = 403
ISMEAR = 0
SIGMA = 0.03
ISPIN = 2
LDAU = True
LDAUL = -1 2 -1 -1
LDAUU = 0.0 1.6 0.0 0.0
METAGGA = R2SCAN
ICORELEVEL = 2
CLNT = 3
CLN = 4
CLL = 3
CLZ = 1
NELECT = 720.0
NUPDOWN = 48

       N       E                     dE             d eps       ncg     rms          rms(c)
DAV:  18    -0.178844853393E+04   -0.21251E-03   -0.14757E-04  8736   0.121E-01    0.453E-02
DAV:  19    -0.178844858981E+04   -0.55876E-04   -0.17127E-04  8888   0.713E-02
   1 F= -.17884486E+04 E0= -.17884486E+04  d E =-.518470E-18  mag=    48.0003
the core state eigenenergies are
  67-  1s-101597.7156  2s -18628.2263  2p -15749.5074  3s  -4613.0215  3p  -3799.9955
       3d  -3037.2554  4s  -1124.8008  4p   -857.5456  4d   -568.3649  4f   -254.7864
       5s   -223.6780  5p   -144.3983  5d    -56.4398

       N       E                     dE             d eps       ncg     rms          rms(c)
DAV:  26    -0.180830242870E+04   -0.24570E-03   -0.73028E-04 12704   0.174E-01    0.154E-01
DAV:  27    -0.180830250606E+04   -0.77364E-04   -0.23785E-04  8288   0.125E-01
   1 F= -.18083025E+04 E0= -.18083025E+04  d E =-.913839E-15  mag=    47.9987
```

VASP's list of core levels for the supercell without the hole has it at -254.7864 eV. So the hole adds (-1808.303) − (-1788.449) + (-254.786) + 0.359 = -274.281 eV to the level's depth.

| Site | Depth (eV) | Hole taken from | What it adds (eV) | Sum (eV) |
| --- | --- | --- | --- | --- |
| Cl1 | 194.019 | Cl5 | -280.505 | -86.486 |
| Cl2 | 194.023 | Cl5 | -280.505 | -86.483 |
| Cl3 | 194.417 | Cl3 | -280.485 | -86.069 |
| Cl4 | 192.994 | Cl5 | -280.505 | -87.511 |
| Cl5 | 193.817 | Cl5 | -280.505 | -86.688 |
| Cl6 | 193.711 | Cl5 | -280.505 | -86.794 |
| Cl7 | 193.681 | Cl5 | -280.505 | -86.824 |
| Cl8 | 193.048 | Cl5 | -280.505 | -87.457 |
| Cl9 | 193.829 | Cl5 | -280.505 | -86.676 |
| Mn1 | 641.106 | Mn2 | -1028.512 | -387.406 |
| Mn2 | 641.101 | Mn2 | -1028.512 | -387.411 |
| Fr1 | 255.211 | Fr1 | -274.282 | -19.070 |
| Fr2 | 255.279 | Fr3 | -274.281 | -19.002 |
| Fr3 | 255.268 | Fr3 | -274.281 | -19.012 |

### Mn, a competing phase

Within 0.02 Å its space group is I-43m, and its cell of 29 atoms has these vectors in Å, which fix x, y and z: a₁ = (-4.8885, 4.8885, 4.8885); a₂ = (4.8885, -4.8885, 4.8885); a₃ = (4.8885, 4.8885, -4.8885). Each atom's number in VASP's tables for this cell (a supercell has its own), its site and its fractional coordinates are:

(This output is printed above, under “Field gradients and hyperfine fields at the nuclei of FrMnCl3, polymorph S46”.)

(This table is printed above, under “Field gradients and hyperfine fields at the nuclei of FrMnCl3, polymorph S46”.)

The ground state in r²SCAN, on a 5×5×5 mesh, where the Fermi level is at 6.8482 eV. Its core levels, by atom, are:

```
       N       E                     dE             d eps       ncg     rms          rms(c)
DAV:  20    -0.466849711905E+03   -0.40442E-05   -0.56435E-06  7808   0.265E-02
   1 F= -.46684971E+03 E0= -.46679272E+03  d E =-.113994E+00  mag=   114.1511

the core state eigenenergies are
   1-  1s  -6467.8958  2s   -746.6281  2p   -633.7640
   2-  1s  -6467.8853  2s   -746.6237  2p   -633.7592
   3-  1s  -6467.8853  2s   -746.6237  2p   -633.7592
   4-  1s  -6467.8853  2s   -746.6237  2p   -633.7592
   5-  1s  -6467.8853  2s   -746.6237  2p   -633.7592
   6-  1s  -6467.9002  2s   -746.6393  2p   -633.7751
   7-  1s  -6467.9002  2s   -746.6393  2p   -633.7751
   8-  1s  -6467.9002  2s   -746.6393  2p   -633.7751
   9-  1s  -6467.9002  2s   -746.6393  2p   -633.7751
  10-  1s  -6467.9003  2s   -746.6393  2p   -633.7751
  11-  1s  -6467.9003  2s   -746.6393  2p   -633.7751
  12-  1s  -6467.9002  2s   -746.6393  2p   -633.7751
  13-  1s  -6467.9002  2s   -746.6393  2p   -633.7751
  14-  1s  -6467.9002  2s   -746.6393  2p   -633.7751
  15-  1s  -6467.9002  2s   -746.6393  2p   -633.7751
  16-  1s  -6467.9002  2s   -746.6393  2p   -633.7751
  17-  1s  -6467.9003  2s   -746.6393  2p   -633.7751
  18-  1s  -6467.7897  2s   -746.5529  2p   -633.6870
  19-  1s  -6467.7897  2s   -746.5529  2p   -633.6870
  20-  1s  -6467.7897  2s   -746.5529  2p   -633.6870
  21-  1s  -6467.7897  2s   -746.5529  2p   -633.6870
  22-  1s  -6467.7897  2s   -746.5529  2p   -633.6870
  23-  1s  -6467.7897  2s   -746.5529  2p   -633.6870
  24-  1s  -6467.7897  2s   -746.5529  2p   -633.6870
  25-  1s  -6467.7897  2s   -746.5529  2p   -633.6870
  26-  1s  -6467.7897  2s   -746.5529  2p   -633.6870
  27-  1s  -6467.7897  2s   -746.5529  2p   -633.6870
  28-  1s  -6467.7897  2s   -746.5529  2p   -633.6870
  29-  1s  -6467.7897  2s   -746.5529  2p   -633.6870
```

The ground state in LAK, on a 5×5×5 mesh, where the Fermi level is at 7.1681 eV. Its core levels, by atom, are:

```
       N       E                     dE             d eps       ncg     rms          rms(c)
DAV:  22    -0.137658651302E+02   -0.27663E-05   -0.37219E-06  7720   0.171E-02
   1 F= -.13765865E+02 E0= -.13710549E+02  d E =-.110633E+00  mag=   113.3907

the core state eigenenergies are
   1-  1s  -6477.0881  2s   -750.6436  2p   -638.3069
   2-  1s  -6477.1375  2s   -750.6994  2p   -638.3623
   3-  1s  -6477.1375  2s   -750.6994  2p   -638.3623
   4-  1s  -6477.1375  2s   -750.6994  2p   -638.3623
   5-  1s  -6477.1375  2s   -750.6994  2p   -638.3623
   6-  1s  -6477.1482  2s   -750.7122  2p   -638.3755
   7-  1s  -6477.1482  2s   -750.7122  2p   -638.3755
   8-  1s  -6477.1482  2s   -750.7122  2p   -638.3755
   9-  1s  -6477.1482  2s   -750.7122  2p   -638.3755
  10-  1s  -6477.1483  2s   -750.7122  2p   -638.3755
  11-  1s  -6477.1483  2s   -750.7122  2p   -638.3755
  12-  1s  -6477.1482  2s   -750.7122  2p   -638.3755
  13-  1s  -6477.1482  2s   -750.7122  2p   -638.3755
  14-  1s  -6477.1482  2s   -750.7122  2p   -638.3755
  15-  1s  -6477.1482  2s   -750.7122  2p   -638.3755
  16-  1s  -6477.1483  2s   -750.7122  2p   -638.3755
  17-  1s  -6477.1483  2s   -750.7122  2p   -638.3755
  18-  1s  -6477.0723  2s   -750.6625  2p   -638.3251
  19-  1s  -6477.0723  2s   -750.6625  2p   -638.3250
  20-  1s  -6477.0722  2s   -750.6625  2p   -638.3250
  21-  1s  -6477.0723  2s   -750.6625  2p   -638.3250
  22-  1s  -6477.0723  2s   -750.6625  2p   -638.3251
  23-  1s  -6477.0723  2s   -750.6625  2p   -638.3251
  24-  1s  -6477.0722  2s   -750.6625  2p   -638.3250
  25-  1s  -6477.0722  2s   -750.6625  2p   -638.3250
  26-  1s  -6477.0722  2s   -750.6625  2p   -638.3250
  27-  1s  -6477.0723  2s   -750.6625  2p   -638.3251
  28-  1s  -6477.0723  2s   -750.6625  2p   -638.3251
  29-  1s  -6477.0723  2s   -750.6625  2p   -638.3251
```

A level's depth is the Fermi level less its own energy:

| Site | Shell | Depth in r²SCAN (eV) | Depth in LAK (eV) |
| --- | --- | --- | --- |
| Mn1 | 2p | 640.612 | 645.475 |
| Mn2 | 2p | 640.607 | 645.530 |
| Mn3 | 2p | 640.623 | 645.544 |
| Mn4 | 2p | 640.535 | 645.493 |

Its holes are made in a supercell of 29 atoms, in which a hole's images lie at least 8.5 Å away. It has no gap, so the electron stays in the cell, at the Fermi level.

A hole in Mn1's 2p shell, on a 5×5×5 mesh, with a net moment of 114 μB before it. The atom's own moment goes from 3.92 to 3.15 μB. The settings with the hole are below, and then the last cycles without it and with it.

```
ENCUT = 450
LREAL = Auto
NBANDS = 276
ISMEAR = 0
SIGMA = 0.1
ISPIN = 2
NELECT = 380.0
METAGGA = R2SCAN
ICORELEVEL = 2
CLNT = 1
CLN = 2
CLL = 1
CLZ = 1

       N       E                     dE             d eps       ncg     rms          rms(c)
DAV:  19    -0.421554272932E+03    0.83841E-04   -0.35041E-04 14496   0.215E-01    0.802E-02
DAV:  20    -0.421554264179E+03    0.87528E-05   -0.94428E-05  8876   0.792E-02
   1 F= -.42155426E+03 E0= -.42149713E+03  d E =-.114261E+00  mag=   114.1890
the core state eigenenergies are
   1-  1s  -6467.9634  2s   -746.7223  2p   -633.8543

       N       E                     dE             d eps       ncg     rms          rms(c)
DAV:  34    -0.810222102803E+03   -0.11342E-03   -0.28561E-04 12884   0.171E-01    0.196E-02
DAV:  35    -0.810222097727E+03    0.50755E-05   -0.97262E-05  8608   0.457E-02
   1 F= -.81022210E+03 E0= -.81017118E+03  d E =-.101828E+00  mag=   112.8456
```

VASP's list of core levels for the supercell without the hole has it at -633.8543 eV, and that run has its Fermi level at 6.7247 eV. So the hole adds (-810.171) − (-421.497) + (-633.854) − (6.725) = -1029.253 eV to the level's depth.

A hole in Mn2's 2p shell, on a 5×5×5 mesh, with a net moment of 114 μB before it. The atom's own moment goes from 3.89 to 2.95 μB. The settings with the hole are below, and then the last cycles without it and with it.

```
ENCUT = 450
LREAL = Auto
NBANDS = 276
ISMEAR = 0
SIGMA = 0.1
ISPIN = 2
NELECT = 380.0
METAGGA = R2SCAN
ICORELEVEL = 2
CLNT = 1
CLN = 2
CLL = 1
CLZ = 1

       N       E                     dE             d eps       ncg     rms          rms(c)
DAV:  21    -0.421552664364E+03    0.29083E-04   -0.77891E-05 15648   0.460E-02    0.305E-02
DAV:  22    -0.421552646579E+03    0.17784E-04   -0.40043E-05 14372   0.354E-02
   1 F= -.42155265E+03 E0= -.42149547E+03  d E =-.114353E+00  mag=   114.1899
the core state eigenenergies are
   1-  1s  -6467.9470  2s   -746.7089  2p   -633.8409

       N       E                     dE             d eps       ncg     rms          rms(c)
DAV:  26    -0.810213957555E+03   -0.16712E-03   -0.66500E-05 15920   0.119E-01    0.666E-02
DAV:  27    -0.810213969129E+03   -0.11574E-04   -0.57866E-05 15024   0.269E-02
   1 F= -.81021397E+03 E0= -.81015412E+03  d E =-.119693E+00  mag=   112.7977
```

VASP's list of core levels for the supercell without the hole has it at -633.8409 eV, and that run has its Fermi level at 6.7246 eV. So the hole adds (-810.154) − (-421.495) + (-633.841) − (6.725) = -1029.224 eV to the level's depth.

| Site | Depth (eV) | Hole taken from | What it adds (eV) | Sum (eV) |
| --- | --- | --- | --- | --- |
| Mn1 | 640.612 | Mn1 | -1029.253 | -388.641 |
| Mn2 | 640.607 | Mn2 | -1029.224 | -388.617 |
| Mn3 | 640.623 | Mn2 | -1029.224 | -388.601 |
| Mn4 | 640.535 | Mn2 | -1029.224 | -388.689 |

### Shifts

The mean of Cl's sums in Fr3Mn2Cl9, weighted by atoms, is -86.776 eV. So Cl1's line lies at -86.196 − (-86.776) = +0.58 eV from it. The column without the hole is the same difference of the depths alone, and the error bar is how much that changes in LAK.

| Element | Reference | Mean of its sums (eV) |
| --- | --- | --- |
| Cl | Fr3Mn2Cl9 | -86.776 |
| Mn | Fr3Mn2Cl9 | -387.409 |
| Fr | Fr3Mn2Cl9 | -19.028 |

| Line | Phase | Site | Atoms | Reference | Shift (eV) | That shell's level, without the hole (eV) | Own hole |
| --- | --- | --- | --- | --- | --- | --- | --- |
| Cl 2p | S46 | Cl1 | 1 | Fr3Mn2Cl9 | +0.58 ± 0.40 | +0.02 | no |
| Cl 2p | S46 | Cl2 | 1 | Fr3Mn2Cl9 | +0.50 ± 0.40 | -0.06 | no |
| Cl 2p | S46 | Cl3 | 1 | Fr3Mn2Cl9 | +0.52 ± 0.41 | -0.04 | no |
| Cl 2p | S46 | Cl4 | 1 | Fr3Mn2Cl9 | +0.51 ± 0.40 | -0.05 | no |
| Cl 2p | S46 | Cl5 | 1 | Fr3Mn2Cl9 | +0.53 ± 0.40 | -0.03 | no |
| Cl 2p | S46 | Cl6 | 1 | Fr3Mn2Cl9 | +0.55 ± 0.40 | -0.01 | no |
| Cl 2p | S46 | Cl7 | 1 | Fr3Mn2Cl9 | +0.54 ± 0.41 | -0.03 | no |
| Cl 2p | S46 | Cl8 | 1 | Fr3Mn2Cl9 | +0.51 ± 0.40 | -0.05 | no |
| Cl 2p | S46 | Cl9 | 1 | Fr3Mn2Cl9 | +0.50 ± 0.40 | -0.06 | no |
| Cl 2p | S46 | Cl10 | 1 | Fr3Mn2Cl9 | +0.52 ± 0.40 | -0.04 | yes |
| Cl 2p | S46 | Cl11 | 1 | Fr3Mn2Cl9 | +0.55 ± 0.41 | -0.01 | no |
| Cl 2p | S46 | Cl12 | 1 | Fr3Mn2Cl9 | +0.50 ± 0.40 | -0.06 | no |
| Cl 2p | Fr3Mn2Cl9 | Cl1 | 2 | Fr3Mn2Cl9 | +0.29 ± 0.01 | +0.29 | no |
| Cl 2p | Fr3Mn2Cl9 | Cl2 | 2 | Fr3Mn2Cl9 | +0.29 ± 0.01 | +0.30 | no |
| Cl 2p | Fr3Mn2Cl9 | Cl3 | 2 | Fr3Mn2Cl9 | +0.71 ± 0.01 | +0.69 | yes |
| Cl 2p | Fr3Mn2Cl9 | Cl4 | 2 | Fr3Mn2Cl9 | -0.73 ± 0.01 | -0.73 | no |
| Cl 2p | Fr3Mn2Cl9 | Cl5 | 2 | Fr3Mn2Cl9 | +0.09 ± <0.01 | +0.09 | yes |
| Cl 2p | Fr3Mn2Cl9 | Cl6 | 2 | Fr3Mn2Cl9 | -0.02 ± <0.01 | -0.02 | no |
| Cl 2p | Fr3Mn2Cl9 | Cl7 | 2 | Fr3Mn2Cl9 | -0.05 ± <0.01 | -0.05 | no |
| Cl 2p | Fr3Mn2Cl9 | Cl8 | 2 | Fr3Mn2Cl9 | -0.68 ± 0.01 | -0.68 | no |
| Cl 2p | Fr3Mn2Cl9 | Cl9 | 2 | Fr3Mn2Cl9 | +0.10 ± <0.01 | +0.10 | no |
| Mn 2p | S46 | Mn1 | 1 | Fr3Mn2Cl9 | +0.57 ± 0.57 | -2.07 | yes |
| Mn 2p | S46 | Mn2 | 1 | Fr3Mn2Cl9 | +0.60 ± 0.57 | -2.04 | no |
| Mn 2p | S46 | Mn3 | 1 | Fr3Mn2Cl9 | +0.55 ± 0.57 | -2.09 | no |
| Mn 2p | S46 | Mn4 | 1 | Fr3Mn2Cl9 | +0.58 ± 0.57 | -2.05 | no |
| Mn 2p | Fr3Mn2Cl9 | Mn1 | 2 | Fr3Mn2Cl9 | +0.00 ± <0.01 | +0.00 | no |
| Mn 2p | Fr3Mn2Cl9 | Mn2 | 2 | Fr3Mn2Cl9 | +0.00 ± <0.01 | +0.00 | yes |
| Mn 2p | Mn | Mn1 | 1 | Fr3Mn2Cl9 | -1.23 ± 0.48 | -0.49 | yes |
| Mn 2p | Mn | Mn2 | 4 | Fr3Mn2Cl9 | -1.21 ± 0.42 | -0.50 | yes |
| Mn 2p | Mn | Mn3 | 12 | Fr3Mn2Cl9 | -1.19 ± 0.42 | -0.48 | no |
| Mn 2p | Mn | Mn4 | 12 | Fr3Mn2Cl9 | -1.28 ± 0.38 | -0.57 | no |
| Fr 4f | S46 | Fr1 | 1 | Fr3Mn2Cl9 | +0.42 ± 0.06 | +0.30 | no |
| Fr 4f | S46 | Fr2 | 1 | Fr3Mn2Cl9 | +0.42 ± 0.06 | +0.30 | no |
| Fr 4f | S46 | Fr3 | 1 | Fr3Mn2Cl9 | +0.42 ± 0.06 | +0.30 | no |
| Fr 4f | S46 | Fr4 | 1 | Fr3Mn2Cl9 | +0.42 ± 0.06 | +0.30 | yes |
| Fr 4f | Fr3Mn2Cl9 | Fr1 | 2 | Fr3Mn2Cl9 | -0.04 ± <0.01 | -0.04 | yes |
| Fr 4f | Fr3Mn2Cl9 | Fr2 | 2 | Fr3Mn2Cl9 | +0.03 ± <0.01 | +0.03 | no |
| Fr 4f | Fr3Mn2Cl9 | Fr3 | 2 | Fr3Mn2Cl9 | +0.02 ± <0.01 | +0.02 | yes |

Where a hole closes the gap in one of two crystals that are compared, that crystal's correction for images is added to the ± of that line's shifts and spacings, and where it does in both, the difference between their corrections is.

The spacing of two elements' lines needs no valence top, and no correction for images while both holes stay compact, so its change from a competing phase is the surer mark. Its error bar is how much the same change, taken from the depths alone, differs in LAK.

| Lines | Phase | Competing phase | Difference of the mean sums (eV) | The same in the competing phase (eV) | Change (eV) |
| --- | --- | --- | --- | --- | --- |
| Mn 2p − Cl 2p | S46 | Fr3Mn2Cl9 | -300.584 | -300.633 | +0.05 ± 0.62 |
| Fr 4f − Cl 2p | S46 | Fr3Mn2Cl9 | 67.642 | 67.748 | -0.11 ± 0.37 |
| Fr 4f − Mn 2p | S46 | Fr3Mn2Cl9 | 368.226 | 368.381 | -0.15 ± 0.63 |

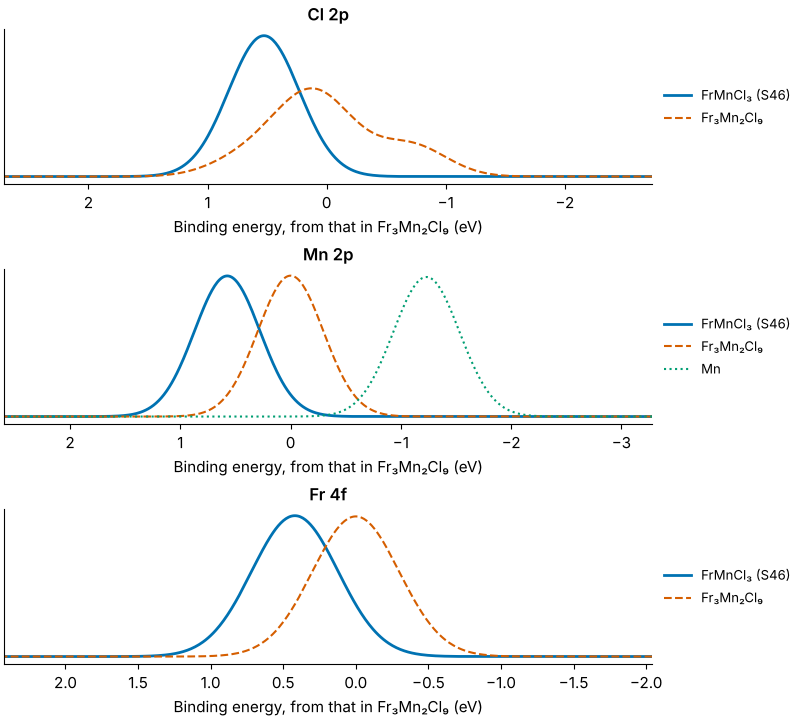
The core-level photoemission lines of FrMnCl3 (S46) and of its competing phases, with a core hole, in r²SCAN+U (with no U in Mn). Each crystal's energies are counted from its own valence top, or Fermi level if it has no gap, so unless both are metals, an offset between two crystals' lines includes the difference between those zeros. Each panel's zero is the mean line of the phase that its axis names. Lines are drawn 0.7 eV wide, without spin–orbit partners or satellites.

### Wall times

Each is the whole time from the start to the converged result. Like runs can differ several times over from one machine to another.

```
VASP, r²SCAN+U, core levels, FrMnCl3 (S46), 20 atoms, 500 eV, 4×3×3 k-points: 14.5 min on 16 virtual CPU cores (AMD EPYC)
VASP, LAK+U, core levels, FrMnCl3 (S46), 20 atoms, 500 eV, 4×3×3 k-points: 17.8 min on 16 virtual CPU cores (AMD EPYC)
VASP, r²SCAN+U, permittivity, FrMnCl3 (S46), 20 atoms, 450 eV, 5×3×3 k-points: 11.7 min on 60 virtual CPU cores (AMD EPYC)
VASP, r²SCAN+U, ground state and a hole in Cl10's 2p, FrMnCl3 (S46), 60 atoms, 450 eV, 2×2×2 k-points: 70.8 min on 16 virtual CPU cores (AMD EPYC)
VASP, r²SCAN+U, ground state and a hole in Mn1's 2p, FrMnCl3 (S46), 60 atoms, 450 eV, 2×2×2 k-points: 81.0 min on 16 virtual CPU cores (AMD EPYC)
VASP, r²SCAN+U, ground state and a hole in Fr4's 4f, FrMnCl3 (S46), 60 atoms, 450 eV, 2×2×2 k-points: 66.2 min on 16 virtual CPU cores (AMD EPYC)
VASP, r²SCAN+U, core levels, Fr3Mn2Cl9, 28 atoms, 500 eV, 4×4×2 k-points: 15.6 min on 16 virtual CPU cores (AMD EPYC)
VASP, LAK+U, core levels, Fr3Mn2Cl9, 28 atoms, 500 eV, 4×4×2 k-points: 22.9 min on 16 virtual CPU cores (AMD EPYC)
VASP, r²SCAN+U, permittivity, Fr3Mn2Cl9, 28 atoms, 450 eV, 5×5×2 k-points: 20.1 min on 60 virtual CPU cores (AMD EPYC)
VASP, r²SCAN+U, ground state and a hole in Cl3's 2p, Fr3Mn2Cl9, 84 atoms, 450 eV, 2×2×2 k-points: 200.8 min on 16 virtual CPU cores (Intel(R) Xeon(R) Processor @ 2.80GHz)
VASP, r²SCAN+U, ground state and a hole in Cl5's 2p, Fr3Mn2Cl9, 84 atoms, 450 eV, 2×2×2 k-points: 259.0 min on 16 virtual CPU cores (AMD EPYC)
VASP, r²SCAN+U, ground state and a hole in Mn2's 2p, Fr3Mn2Cl9, 84 atoms, 450 eV, 2×2×2 k-points: 186.5 min on 16 virtual CPU cores (AMD EPYC)
VASP, r²SCAN+U, ground state and a hole in Fr1's 4f, Fr3Mn2Cl9, 84 atoms, 450 eV, 2×2×2 k-points: 349.2 min on 16 virtual CPU cores (AMD EPYC)
VASP, r²SCAN+U, ground state and a hole in Fr3's 4f, Fr3Mn2Cl9, 84 atoms, 450 eV, 2×2×2 k-points: 285.9 min on 16 virtual CPU cores (AMD EPYC)
VASP, r²SCAN, core levels, Mn, 29 atoms, 500 eV, 5×5×5 k-points: 31.1 min on 16 virtual CPU cores (AMD EPYC)
VASP, LAK, core levels, Mn, 29 atoms, 500 eV, 5×5×5 k-points: 30.7 min on 16 virtual CPU cores (AMD EPYC)
VASP, r²SCAN, ground state and a hole in Mn1's 2p, Mn, 29 atoms, 450 eV, 5×5×5 k-points: 41.1 min on 16 virtual CPU cores (Intel(R) Xeon(R) Processor @ 2.80GHz)
VASP, r²SCAN, ground state and a hole in Mn2's 2p, Mn, 29 atoms, 450 eV, 5×5×5 k-points: 44.9 min on 16 virtual CPU cores (Intel(R) Xeon(R) Processor)
```

## Valence photoemission of FrMnCl3, polymorph S46

An X-ray ejects a valence electron from close to a nucleus, where its orbital is much as in the free atom. So the spectrum is the density of filled states, with each element's s, p, d and f parts weighted by that atomic shell's cross-section: I(E) = Σ (σ/s) × D(E), with s the share that is explained below. The weights fall at different rates as the photons harden, so two photon energies tell the orbitals apart.

The states are from r²SCAN+U, at a cutoff of 500 eV, on the structure that r²SCAN+rVV10 relaxed, and are repeated in LAK, a meta-GGA of another design, for an error bar. Their energies are Kohn–Sham levels, which put localised bands at too small a binding energy. Spin–orbit splitting, satellites, lifetimes and the angle of emission are left out. Spectra are broadened to 0.6 eV at half height.

A cross-section is for a whole electron, while D(E) counts only the part of each state that lies inside the atoms' spheres. So each cross-section is divided by the share of the free atom's orbital that lies inside the same sphere. That is rough where the share is small, as for a cation's empty outer shells.

Nothing bound by more than 34 eV is shown.

Polymorph S46 has the space group P1 and 20 atoms in its cell. Taken as metals: Mn. Within 0.1 Å S46 has the symmetry C2, so small splittings between sites which that makes alike may be left over from the relaxation.

Spins in S46 are collinear and opposed, the lowest order found in this cell; in Fr3Mn2Cl9 are parallel (ferromagnetic), as relaxed, which need not be the lowest order; in Mn are parallel (ferromagnetic), as relaxed, which need not be the lowest order. The atoms of S46 stay where they were relaxed with parallel spins, and ± leaves out relaxing them again. U − J is 1.6 eV on Mn (set by HSE06's moment), in r²SCAN and LAK alike. The orbitals' filling isn't controlled, so a shell that can be filled in several ways need not be in the lowest, or in the same one in every run. There is no Hubbard U in Mn, since metals and phases without spin get none, so a comparison between a phase with it and one without mixes two methods, which ± leaves out.

For reference, Fr3Mn2Cl9 and Mn are relaxed in the same way and put through the same calculation, but for the U. They made up the lowest mixture of competing phases at 0 K in the learned potential of the structure search. DFT may favour another mixture, so a sample that split could hold other phases, with other spectra.

The cross-sections are calculated for free atoms in their ground configurations, in the Hartree–Fock–Slater model, without relativity. For each electron of a shell l they are σ = (4π²αω/3)[l R(l − 1)² + (l + 1) R(l + 1)²]/(2l + 1), with R the radial dipole integral to the continuum. Each orbital is given the cross-section of the element's outermost shell of that kind. Where the filled s or p shell beneath is in the valence too, states within 6 eV of that deep band's peak are given the deep shell's cross-section instead. A d or f part with no such shell in the valence is mostly the neighbours' tails, and gets no weight.

| Shell | Level in the free atom (eV) | Barns per electron at 1.5 keV | Barns per electron at 6 keV | Radius set for the sphere (Å) | Share inside it |
| --- | --- | --- | --- | --- | --- |
| Cl 3s | -24.7 | 1230 | 44.4 | 1.1 | 0.851 |
| Cl 3p | -12.3 | 378 | 3.89 | 1.1 | 0.719 |
| Mn 4s | -7.2 | 308 | 14.9 | 1.39 | 0.402 |
| Mn 4p | -3.6 | 81 | 1.36 | 1.39 | 0.135 |
| Mn 3d | -12.1 | 278 | 1.03 | 1.39 | 0.973 |
| Fr 7s | -3.4 | 74.7 | 5.8 | 1.45 | 0.0334 |
| Fr 6s | -26.6 | 1090 | 85.3 | 1.45 | 0.9 |
| Fr 7p | -2.3 | 33.4 | 2.51 | 1.45 | 0.0176 |
| Fr 6p | -15.8 | 890 | 66.8 | 1.45 | 0.789 |

### FrMnCl3, polymorph S46

In r²SCAN+U, on a 5×3×3 mesh, the highest filled level is at 1.2137 eV. The settings and the last cycles are below, and then, as a sample of VASP's projections, those of the highest filled band of spin up at the first k-point. The atoms are 12 Cl, 4 Mn, 4 Fr, in that order.

```
ENCUT = 500
ISMEAR = 0
SIGMA = 0.03
ISPIN = 2
LDAU = True
LDAUL = -1 2 -1
LDAUU = 0.0 1.6 0.0
METAGGA = R2SCAN
LORBIT = 1
RWIGS = 1.1 1.39 1.45

       N       E                     dE             d eps       ncg     rms          rms(c)
DAV:  18    -0.424629519674E+03   -0.20439E-04   -0.59575E-05  9540   0.866E-02    0.218E-02
DAV:  19    -0.424629526864E+03   -0.71904E-05   -0.16440E-05  7720   0.768E-02
   1 F= -.42462953E+03 E0= -.42462953E+03  d E =-.421771E-25  mag=     0.0000

band    90 # energy    1.21367362 # occ.  1.00000000
ion      s     py     pz     px    dxy    dyz    dz2    dxz  x2-y2  fy3x2   fxyz   fyz2    fz3   fxz2   fzx2    fx3    tot
    1  0.000  0.028  0.002  0.023  0.000  0.000  0.000  0.000  0.000  0.000  0.000  0.000  0.000  0.000  0.000  0.000  0.054
    2  0.000  0.004  0.002  0.010  0.000  0.000  0.000  0.000  0.000  0.000  0.000  0.000  0.000  0.000  0.000  0.000  0.016
    3  0.000  0.005  0.003  0.011  0.000  0.000  0.000  0.000  0.000  0.000  0.000  0.000  0.000  0.000  0.000  0.000  0.019
    4  0.000  0.004  0.003  0.011  0.000  0.000  0.000  0.000  0.000  0.000  0.000  0.000  0.000  0.000  0.000  0.000  0.018
    5  0.000  0.033  0.002  0.024  0.000  0.000  0.000  0.000  0.000  0.000  0.000  0.000  0.000  0.000  0.000  0.000  0.059
    6  0.000  0.032  0.003  0.028  0.000  0.000  0.000  0.000  0.000  0.000  0.000  0.000  0.000  0.000  0.000  0.000  0.064
    7  0.000  0.000  0.013  0.002  0.000  0.000  0.000  0.000  0.000  0.000  0.000  0.000  0.000  0.000  0.000  0.000  0.014
    8  0.000  0.000  0.020  0.002  0.000  0.000  0.000  0.000  0.000  0.000  0.000  0.000  0.000  0.000  0.000  0.000  0.022
    9  0.000  0.000  0.019  0.002  0.000  0.000  0.000  0.000  0.000  0.000  0.000  0.000  0.000  0.000  0.000  0.000  0.021
   10  0.000  0.000  0.011  0.002  0.000  0.000  0.000  0.000  0.000  0.000  0.000  0.000  0.000  0.000  0.000  0.000  0.014
   11  0.000  0.034  0.003  0.029  0.000  0.000  0.000  0.000  0.000  0.000  0.000  0.000  0.000  0.000  0.000  0.000  0.067
   12  0.000  0.004  0.004  0.012  0.000  0.000  0.000  0.000  0.000  0.000  0.000  0.000  0.000  0.000  0.000  0.000  0.020
   13  0.000  0.000  0.000  0.000  0.156  0.007  0.057  0.003  0.000  0.000  0.000  0.000  0.000  0.000  0.000  0.000  0.223
   14  0.000  0.000  0.000  0.000  0.001  0.000  0.001  0.001  0.000  0.000  0.000  0.000  0.000  0.000  0.000  0.000  0.004
   15  0.000  0.000  0.000  0.000  0.001  0.000  0.001  0.001  0.000  0.000  0.000  0.000  0.000  0.000  0.000  0.000  0.003
   16  0.000  0.000  0.000  0.000  0.148  0.004  0.033  0.002  0.000  0.000  0.000  0.000  0.000  0.000  0.000  0.000  0.187
   17  0.000  0.000  0.000  0.000  0.000  0.000  0.000  0.000  0.000  0.000  0.000  0.000  0.000  0.000  0.000  0.000  0.000
   18  0.000  0.000  0.000  0.000  0.000  0.000  0.000  0.000  0.000  0.000  0.000  0.000  0.000  0.000  0.000  0.000  0.000
   19  0.000  0.000  0.000  0.000  0.000  0.000  0.000  0.000  0.000  0.000  0.000  0.000  0.000  0.000  0.000  0.000  0.000
   20  0.000  0.000  0.000  0.000  0.000  0.000  0.000  0.000  0.000  0.000  0.000  0.000  0.000  0.000  0.000  0.000  0.000
tot    0.002  0.145  0.084  0.157  0.308  0.012  0.093  0.008  0.001  0.000  0.000  0.000  0.000  0.000  0.000  0.000  0.808
```

In LAK+U, on a 5×3×3 mesh, the highest filled level is at 1.1750 eV. The settings and the last cycles are below, and then, as a sample of VASP's projections, those of the highest filled band of spin up at the first k-point. The atoms are 12 Cl, 4 Mn, 4 Fr, in that order.

```
ENCUT = 500
ISMEAR = 0
SIGMA = 0.03
ISPIN = 2
LDAU = True
LDAUL = -1 2 -1
LDAUU = 0.0 1.6 0.0
METAGGA = LAK
LORBIT = 1
RWIGS = 1.1 1.39 1.45

       N       E                     dE             d eps       ncg     rms          rms(c)
DAV:  17     0.193100803845E+03    0.19516E-03   -0.11078E-04  9848   0.205E-01    0.535E-02
DAV:  18     0.193100805732E+03    0.18872E-05   -0.11497E-04 10900   0.137E-01
   1 F= 0.19310081E+03 E0= 0.19310081E+03  d E =-.533345E-35  mag=    -0.0000

band    90 # energy    1.17502395 # occ.  1.00000000
ion      s     py     pz     px    dxy    dyz    dz2    dxz  x2-y2  fy3x2   fxyz   fyz2    fz3   fxz2   fzx2    fx3    tot
    1  0.000  0.027  0.002  0.023  0.000  0.000  0.000  0.000  0.000  0.000  0.000  0.000  0.000  0.000  0.000  0.000  0.053
    2  0.000  0.004  0.002  0.010  0.000  0.000  0.000  0.000  0.000  0.000  0.000  0.000  0.000  0.000  0.000  0.000  0.017
    3  0.000  0.005  0.003  0.011  0.000  0.000  0.000  0.000  0.000  0.000  0.000  0.000  0.000  0.000  0.000  0.000  0.019
    4  0.000  0.004  0.003  0.011  0.000  0.000  0.000  0.000  0.000  0.000  0.000  0.000  0.000  0.000  0.000  0.000  0.018
    5  0.000  0.033  0.002  0.023  0.000  0.000  0.000  0.000  0.000  0.000  0.000  0.000  0.000  0.000  0.000  0.000  0.058
    6  0.000  0.032  0.003  0.028  0.000  0.000  0.000  0.000  0.000  0.000  0.000  0.000  0.000  0.000  0.000  0.000  0.064
    7  0.000  0.000  0.012  0.002  0.000  0.000  0.000  0.000  0.000  0.000  0.000  0.000  0.000  0.000  0.000  0.000  0.014
    8  0.000  0.000  0.019  0.002  0.000  0.000  0.000  0.000  0.000  0.000  0.000  0.000  0.000  0.000  0.000  0.000  0.022
    9  0.000  0.000  0.019  0.002  0.000  0.000  0.000  0.000  0.000  0.000  0.000  0.000  0.000  0.000  0.000  0.000  0.021
   10  0.000  0.000  0.011  0.002  0.000  0.000  0.000  0.000  0.000  0.000  0.000  0.000  0.000  0.000  0.000  0.000  0.013
   11  0.000  0.034  0.003  0.029  0.000  0.000  0.000  0.000  0.000  0.000  0.000  0.000  0.000  0.000  0.000  0.000  0.067
   12  0.000  0.004  0.004  0.012  0.000  0.000  0.000  0.000  0.000  0.000  0.000  0.000  0.000  0.000  0.000  0.000  0.020
   13  0.000  0.000  0.000  0.000  0.161  0.007  0.057  0.003  0.000  0.000  0.000  0.000  0.000  0.000  0.000  0.000  0.229
   14  0.000  0.000  0.000  0.000  0.001  0.000  0.001  0.001  0.000  0.000  0.000  0.000  0.000  0.000  0.000  0.000  0.003
   15  0.000  0.000  0.000  0.000  0.001  0.000  0.001  0.001  0.000  0.000  0.000  0.000  0.000  0.000  0.000  0.000  0.003
   16  0.000  0.000  0.000  0.000  0.150  0.004  0.033  0.002  0.000  0.000  0.000  0.000  0.000  0.000  0.000  0.000  0.190
   17  0.000  0.000  0.000  0.000  0.000  0.000  0.000  0.000  0.000  0.000  0.000  0.000  0.000  0.000  0.000  0.000  0.000
   18  0.000  0.000  0.000  0.000  0.000  0.000  0.000  0.000  0.000  0.000  0.000  0.000  0.000  0.000  0.000  0.000  0.000
   19  0.000  0.000  0.000  0.000  0.000  0.000  0.000  0.000  0.000  0.000  0.000  0.000  0.000  0.000  0.000  0.000  0.000
   20  0.000  0.000  0.000  0.000  0.000  0.000  0.000  0.000  0.000  0.000  0.000  0.000  0.000  0.000  0.000  0.000  0.000
tot    0.001  0.143  0.081  0.155  0.315  0.011  0.092  0.008  0.001  0.000  0.000  0.000  0.000  0.000  0.000  0.000  0.810
```

The filled states of r²SCAN+U, per eV and atom, summed from VASP's projections with a Gaussian of standard deviation 0.15 eV, and the two spectra in barns per eV and atom, are below. Rows with next to no filled states are left out.

| Binding energy (eV) | Cl s | Cl p | Mn s | Mn p | Mn d | Mn f | Fr s | Fr p | At 1.5 keV | At 6 keV |
| --- | --- | --- | --- | --- | --- | --- | --- | --- | --- | --- |
| -0.4 | 0.000 | 0.003 | 0.000 | 0.000 | 0.003 | 0.000 | 0.000 | 0.000 | 29.2 | 0.257 |
| -0.2 | 0.000 | 0.061 | 0.000 | 0.000 | 0.069 | 0.000 | 0.000 | 0.000 | 94.8 | 0.845 |
| 0.0 | 0.002 | 0.272 | 0.000 | 0.000 | 0.314 | 0.000 | 0.000 | 0.002 | 175 | 1.58 |
| 0.2 | 0.003 | 0.297 | 0.000 | 0.000 | 0.357 | 0.000 | 0.000 | 0.003 | 185 | 1.7 |
| 0.4 | 0.001 | 0.089 | 0.000 | 0.000 | 0.111 | 0.000 | 0.000 | 0.001 | 113 | 1.06 |
| 0.6 | 0.000 | 0.007 | 0.000 | 0.000 | 0.008 | 0.000 | 0.000 | 0.000 | 48.8 | 0.499 |
| 0.8 | 0.000 | 0.009 | 0.000 | 0.000 | 0.001 | 0.000 | 0.000 | 0.000 | 64.9 | 0.828 |
| 1.0 | 0.000 | 0.150 | 0.000 | 0.001 | 0.029 | 0.001 | 0.000 | 0.005 | 204 | 2.66 |
| 1.2 | 0.000 | 0.739 | 0.000 | 0.005 | 0.206 | 0.004 | 0.000 | 0.023 | 440 | 5.68 |
| 1.4 | 0.001 | 1.185 | 0.000 | 0.011 | 0.436 | 0.007 | 0.000 | 0.034 | 614 | 7.84 |
| 1.6 | 0.001 | 0.945 | 0.001 | 0.008 | 0.342 | 0.005 | 0.001 | 0.026 | 613 | 7.76 |
| 1.8 | 0.002 | 0.719 | 0.002 | 0.008 | 0.267 | 0.003 | 0.001 | 0.018 | 525 | 6.49 |
| 2.0 | 0.002 | 0.623 | 0.004 | 0.010 | 0.340 | 0.002 | 0.000 | 0.010 | 453 | 5.43 |
| 2.2 | 0.002 | 0.569 | 0.004 | 0.012 | 0.225 | 0.002 | 0.000 | 0.010 | 410 | 5.11 |
| 2.4 | 0.003 | 0.603 | 0.003 | 0.020 | 0.129 | 0.003 | 0.000 | 0.018 | 389 | 5.43 |
| 2.6 | 0.003 | 0.556 | 0.002 | 0.031 | 0.069 | 0.002 | 0.000 | 0.027 | 377 | 5.96 |
| 2.8 | 0.003 | 0.543 | 0.001 | 0.037 | 0.079 | 0.002 | 0.000 | 0.035 | 372 | 6.38 |
| 3.0 | 0.002 | 0.416 | 0.002 | 0.025 | 0.229 | 0.001 | 0.001 | 0.039 | 378 | 6.65 |
| 3.2 | 0.003 | 0.459 | 0.005 | 0.029 | 0.374 | 0.001 | 0.001 | 0.045 | 391 | 6.64 |
| 3.4 | 0.005 | 0.410 | 0.005 | 0.025 | 0.363 | 0.000 | 0.001 | 0.028 | 390 | 6.14 |
| 3.6 | 0.008 | 0.383 | 0.011 | 0.009 | 0.507 | 0.000 | 0.000 | 0.021 | 369 | 5.63 |
| 3.8 | 0.009 | 0.352 | 0.033 | 0.006 | 0.319 | 0.000 | 0.000 | 0.018 | 321 | 5.36 |
| 4.0 | 0.009 | 0.272 | 0.049 | 0.007 | 0.087 | 0.000 | 0.000 | 0.014 | 253 | 4.98 |
| 4.2 | 0.012 | 0.203 | 0.048 | 0.005 | 0.048 | 0.000 | 0.000 | 0.013 | 183 | 4.15 |
| 4.4 | 0.008 | 0.111 | 0.028 | 0.002 | 0.030 | 0.000 | 0.000 | 0.008 | 113 | 2.75 |
| 4.6 | 0.002 | 0.030 | 0.008 | 0.000 | 0.008 | 0.000 | 0.000 | 0.002 | 51.9 | 1.31 |
| 4.8 | 0.000 | 0.004 | 0.001 | 0.000 | 0.001 | 0.000 | 0.000 | 0.000 | 19.6 | 0.66 |
| 5.2 | 0.000 | 0.000 | 0.000 | 0.000 | 0.000 | 0.000 | 0.000 | 0.016 | 195 | 14.4 |
| 5.4 | 0.001 | 0.008 | 0.000 | 0.000 | 0.001 | 0.000 | 0.000 | 0.310 | 629 | 46.4 |
| 5.6 | 0.005 | 0.046 | 0.002 | 0.001 | 0.005 | 0.000 | 0.000 | 1.346 | 1170 | 86.1 |
| 5.8 | 0.006 | 0.070 | 0.002 | 0.001 | 0.007 | 0.000 | 0.000 | 1.577 | 1260 | 92.8 |
| 6.0 | 0.002 | 0.030 | 0.001 | 0.001 | 0.003 | 0.000 | 0.000 | 0.541 | 795 | 58.4 |
| 6.2 | 0.000 | 0.004 | 0.000 | 0.000 | 0.000 | 0.000 | 0.000 | 0.053 | 293 | 21.5 |
| 6.4 | 0.000 | 0.000 | 0.000 | 0.000 | 0.000 | 0.000 | 0.000 | 0.001 | 63.3 | 4.63 |
| 13.8 | 0.001 | 0.000 | 0.000 | 0.000 | 0.000 | 0.000 | 0.000 | 0.000 | 101 | 3.63 |
| 14.0 | 0.070 | 0.000 | 0.000 | 0.000 | 0.001 | 0.000 | 0.000 | 0.000 | 447 | 16 |
| 14.2 | 0.724 | 0.001 | 0.000 | 0.004 | 0.009 | 0.001 | 0.000 | 0.000 | 1120 | 40.3 |
| 14.4 | 1.678 | 0.002 | 0.001 | 0.014 | 0.015 | 0.002 | 0.000 | 0.000 | 1640 | 58.9 |
| 14.6 | 1.100 | 0.002 | 0.005 | 0.011 | 0.005 | 0.002 | 0.000 | 0.001 | 1480 | 53.2 |
| 14.8 | 0.505 | 0.002 | 0.010 | 0.004 | 0.001 | 0.000 | 0.000 | 0.000 | 929 | 33.5 |
| 15.0 | 0.278 | 0.001 | 0.009 | 0.001 | 0.000 | 0.000 | 0.000 | 0.000 | 466 | 16.8 |
| 15.2 | 0.052 | 0.000 | 0.002 | 0.000 | 0.000 | 0.000 | 0.000 | 0.000 | 183 | 6.63 |
| 15.4 | 0.002 | 0.000 | 0.000 | 0.000 | 0.000 | 0.000 | 0.000 | 0.000 | 48.5 | 1.76 |
| 21.6 | 0.000 | 0.000 | 0.000 | 0.000 | 0.000 | 0.000 | 0.001 | 0.000 | 61.1 | 4.78 |
| 21.8 | 0.000 | 0.000 | 0.000 | 0.000 | 0.000 | 0.000 | 0.055 | 0.000 | 250 | 19.6 |
| 22.0 | 0.000 | 0.000 | 0.000 | 0.000 | 0.000 | 0.000 | 0.541 | 0.000 | 554 | 43.3 |
| 22.2 | 0.000 | 0.000 | 0.000 | 0.000 | 0.000 | 0.000 | 0.905 | 0.000 | 663 | 51.8 |
| 22.4 | 0.000 | 0.000 | 0.000 | 0.000 | 0.000 | 0.000 | 0.256 | 0.000 | 428 | 33.4 |
| 22.6 | 0.000 | 0.000 | 0.000 | 0.000 | 0.000 | 0.000 | 0.012 | 0.000 | 149 | 11.7 |

The peaks at 1.5 keV are below. A peak's place in LAK is the energy that has the same share of the electrons above it.

| Phase | Binding energy (eV) | In LAK (eV) | Height (b/eV per atom) | Made of |
| --- | --- | --- | --- | --- |
| S46 | 0.1 ± <0.1 | 0.1 | 193 | Cl p 59%, Mn d 38% |
| S46 | 1.5 ± <0.1 | 1.5 | 633 | Cl p 78%, Mn d 15% |
| S46 | 5.7 ± 0.2 | 5.5 | 1300 | Fr p 97% |
| S46 | 14.5 ± 0.2 | 14.7 | 1640 | Cl s 99% |
| S46 | 22.2 ± <0.1 | 22.2 | 663 | Fr s 100% |

### Fr3Mn2Cl9, a competing phase

In r²SCAN+U, on a 5×5×2 mesh, the highest filled level is at 0.7795 eV. The settings and the last cycles are below, and then, as a sample of VASP's projections, those of the highest filled band of spin up at the first k-point. The atoms are 18 Cl, 4 Mn, 6 Fr, in that order.

```
ENCUT = 500
ISMEAR = 0
SIGMA = 0.03
ISPIN = 2
LDAU = True
LDAUL = -1 2 -1
LDAUU = 0.0 1.6 0.0
METAGGA = R2SCAN
LORBIT = 1
RWIGS = 1.1 1.39 1.45

       N       E                     dE             d eps       ncg     rms          rms(c)
DAV:  18    -0.596253915326E+03   -0.67171E-04   -0.18923E-04 12736   0.940E-02    0.266E-02
DAV:  19    -0.596253916455E+03   -0.11283E-05   -0.23525E-05  9072   0.712E-02
   1 F= -.59625392E+03 E0= -.59625392E+03  d E =-.332126E-17  mag=    16.0011

band   128 # energy    0.77951653 # occ.  1.00000000
ion      s     py     pz     px    dxy    dyz    dz2    dxz  x2-y2  fy3x2   fxyz   fyz2    fz3   fxz2   fzx2    fx3    tot
    1  0.000  0.001  0.003  0.008  0.000  0.000  0.000  0.000  0.000  0.000  0.000  0.000  0.000  0.000  0.000  0.000  0.012
    2  0.000  0.006  0.000  0.001  0.000  0.000  0.000  0.000  0.000  0.000  0.000  0.000  0.000  0.000  0.000  0.000  0.007
    3  0.000  0.001  0.012  0.000  0.000  0.000  0.000  0.000  0.000  0.000  0.000  0.000  0.000  0.000  0.000  0.000  0.013
    4  0.000  0.001  0.012  0.000  0.000  0.000  0.000  0.000  0.000  0.000  0.000  0.000  0.000  0.000  0.000  0.000  0.013
    5  0.000  0.006  0.000  0.001  0.000  0.000  0.000  0.000  0.000  0.000  0.000  0.000  0.000  0.000  0.000  0.000  0.007
    6  0.000  0.001  0.003  0.008  0.000  0.000  0.000  0.000  0.000  0.000  0.000  0.000  0.000  0.000  0.000  0.000  0.012
    7  0.000  0.013  0.016  0.075  0.000  0.000  0.000  0.000  0.000  0.000  0.000  0.000  0.000  0.000  0.000  0.000  0.105
    8  0.000  0.008  0.000  0.006  0.000  0.000  0.000  0.000  0.000  0.000  0.000  0.000  0.000  0.000  0.000  0.000  0.014
    9  0.000  0.000  0.000  0.030  0.000  0.000  0.000  0.000  0.000  0.000  0.000  0.000  0.000  0.000  0.000  0.000  0.030
   10  0.000  0.011  0.000  0.002  0.000  0.000  0.000  0.000  0.000  0.000  0.000  0.000  0.000  0.000  0.000  0.000  0.013
   11  0.000  0.035  0.007  0.000  0.000  0.000  0.000  0.000  0.000  0.000  0.000  0.000  0.000  0.000  0.000  0.000  0.042
   12  0.000  0.004  0.001  0.001  0.000  0.000  0.000  0.000  0.000  0.000  0.000  0.000  0.000  0.000  0.000  0.000  0.006
   13  0.000  0.000  0.000  0.030  0.000  0.000  0.000  0.000  0.000  0.000  0.000  0.000  0.000  0.000  0.000  0.000  0.030
   14  0.000  0.008  0.000  0.006  0.000  0.000  0.000  0.000  0.000  0.000  0.000  0.000  0.000  0.000  0.000  0.000  0.014
   15  0.000  0.013  0.016  0.075  0.000  0.000  0.000  0.000  0.000  0.000  0.000  0.000  0.000  0.000  0.000  0.000  0.105
   16  0.000  0.004  0.001  0.001  0.000  0.000  0.000  0.000  0.000  0.000  0.000  0.000  0.000  0.000  0.000  0.000  0.006
   17  0.000  0.035  0.007  0.000  0.000  0.000  0.000  0.000  0.000  0.000  0.000  0.000  0.000  0.000  0.000  0.000  0.042
   18  0.000  0.011  0.000  0.002  0.000  0.000  0.000  0.000  0.000  0.000  0.000  0.000  0.000  0.000  0.000  0.000  0.013
   19  0.000  0.002  0.000  0.000  0.001  0.023  0.001  0.001  0.013  0.000  0.000  0.000  0.000  0.000  0.000  0.000  0.041
   20  0.001  0.001  0.001  0.005  0.032  0.010  0.000  0.049  0.004  0.000  0.000  0.000  0.000  0.000  0.000  0.000  0.104
   21  0.000  0.002  0.000  0.000  0.001  0.023  0.001  0.001  0.013  0.000  0.000  0.000  0.000  0.000  0.000  0.000  0.041
   22  0.001  0.001  0.001  0.005  0.032  0.010  0.000  0.049  0.004  0.000  0.000  0.000  0.000  0.000  0.000  0.000  0.104
   23  0.000  0.000  0.000  0.000  0.000  0.000  0.000  0.000  0.000  0.000  0.000  0.000  0.000  0.000  0.000  0.000  0.001
   24  0.000  0.000  0.000  0.000  0.000  0.000  0.000  0.000  0.000  0.000  0.000  0.000  0.000  0.000  0.000  0.000  0.001
   25  0.000  0.000  0.000  0.001  0.000  0.000  0.000  0.000  0.000  0.000  0.000  0.000  0.000  0.000  0.000  0.000  0.001
   26  0.000  0.000  0.000  0.000  0.000  0.000  0.000  0.000  0.000  0.000  0.000  0.000  0.000  0.000  0.000  0.000  0.000
   27  0.000  0.000  0.000  0.001  0.000  0.000  0.000  0.000  0.000  0.000  0.000  0.000  0.000  0.000  0.000  0.000  0.001
   28  0.000  0.000  0.000  0.000  0.000  0.000  0.000  0.000  0.000  0.000  0.000  0.000  0.000  0.000  0.000  0.000  0.000
tot    0.002  0.164  0.081  0.260  0.066  0.067  0.002  0.101  0.034  0.000  0.001  0.000  0.000  0.000  0.001  0.000  0.779
```

In LAK+U, on a 5×5×2 mesh, the highest filled level is at 0.6898 eV. The settings and the last cycles are below, and then, as a sample of VASP's projections, those of the highest filled band of spin up at the first k-point. The atoms are 18 Cl, 4 Mn, 6 Fr, in that order.

```
ENCUT = 500
ISMEAR = 0
SIGMA = 0.03
ISPIN = 2
LDAU = True
LDAUL = -1 2 -1
LDAUU = 0.0 1.6 0.0
METAGGA = LAK
LORBIT = 1
RWIGS = 1.1 1.39 1.45

       N       E                     dE             d eps       ncg     rms          rms(c)
DAV:  18     0.299881083364E+03   -0.74201E-04   -0.24919E-04 12608   0.100E-01    0.342E-02
DAV:  19     0.299881079303E+03   -0.40613E-05   -0.34790E-05  9424   0.783E-02
   1 F= 0.29988108E+03 E0= 0.29988108E+03  d E =-.432414E-11  mag=    16.0011

band   128 # energy    0.68981957 # occ.  1.00000000
ion      s     py     pz     px    dxy    dyz    dz2    dxz  x2-y2  fy3x2   fxyz   fyz2    fz3   fxz2   fzx2    fx3    tot
    1  0.000  0.001  0.003  0.007  0.000  0.000  0.000  0.000  0.000  0.000  0.000  0.000  0.000  0.000  0.000  0.000  0.011
    2  0.000  0.005  0.000  0.002  0.000  0.000  0.000  0.000  0.000  0.000  0.000  0.000  0.000  0.000  0.000  0.000  0.007
    3  0.000  0.001  0.011  0.000  0.000  0.000  0.000  0.000  0.000  0.000  0.000  0.000  0.000  0.000  0.000  0.000  0.013
    4  0.000  0.001  0.011  0.000  0.000  0.000  0.000  0.000  0.000  0.000  0.000  0.000  0.000  0.000  0.000  0.000  0.013
    5  0.000  0.005  0.000  0.002  0.000  0.000  0.000  0.000  0.000  0.000  0.000  0.000  0.000  0.000  0.000  0.000  0.007
    6  0.000  0.001  0.003  0.007  0.000  0.000  0.000  0.000  0.000  0.000  0.000  0.000  0.000  0.000  0.000  0.000  0.011
    7  0.000  0.014  0.017  0.080  0.000  0.000  0.000  0.000  0.000  0.000  0.000  0.000  0.000  0.000  0.000  0.000  0.110
    8  0.000  0.008  0.000  0.007  0.000  0.000  0.000  0.000  0.000  0.000  0.000  0.000  0.000  0.000  0.000  0.000  0.015
    9  0.000  0.000  0.000  0.031  0.000  0.000  0.000  0.000  0.000  0.000  0.000  0.000  0.000  0.000  0.000  0.000  0.031
   10  0.000  0.011  0.000  0.002  0.000  0.000  0.000  0.000  0.000  0.000  0.000  0.000  0.000  0.000  0.000  0.000  0.013
   11  0.000  0.034  0.006  0.001  0.000  0.000  0.000  0.000  0.000  0.000  0.000  0.000  0.000  0.000  0.000  0.000  0.041
   12  0.000  0.004  0.001  0.001  0.000  0.000  0.000  0.000  0.000  0.000  0.000  0.000  0.000  0.000  0.000  0.000  0.006
   13  0.000  0.000  0.000  0.031  0.000  0.000  0.000  0.000  0.000  0.000  0.000  0.000  0.000  0.000  0.000  0.000  0.031
   14  0.000  0.008  0.000  0.007  0.000  0.000  0.000  0.000  0.000  0.000  0.000  0.000  0.000  0.000  0.000  0.000  0.015
   15  0.000  0.014  0.017  0.080  0.000  0.000  0.000  0.000  0.000  0.000  0.000  0.000  0.000  0.000  0.000  0.000  0.111
   16  0.000  0.004  0.001  0.001  0.000  0.000  0.000  0.000  0.000  0.000  0.000  0.000  0.000  0.000  0.000  0.000  0.006
   17  0.000  0.035  0.006  0.001  0.000  0.000  0.000  0.000  0.000  0.000  0.000  0.000  0.000  0.000  0.000  0.000  0.042
   18  0.000  0.011  0.000  0.002  0.000  0.000  0.000  0.000  0.000  0.000  0.000  0.000  0.000  0.000  0.000  0.000  0.013
   19  0.000  0.002  0.000  0.000  0.001  0.021  0.001  0.001  0.011  0.000  0.000  0.000  0.000  0.000  0.000  0.000  0.037
   20  0.001  0.001  0.001  0.005  0.031  0.009  0.000  0.048  0.004  0.000  0.001  0.000  0.000  0.000  0.000  0.000  0.101
   21  0.000  0.002  0.000  0.000  0.001  0.021  0.001  0.001  0.012  0.000  0.000  0.000  0.000  0.000  0.000  0.000  0.038
   22  0.001  0.001  0.001  0.005  0.031  0.009  0.000  0.048  0.004  0.000  0.001  0.000  0.000  0.000  0.000  0.000  0.101
   23  0.000  0.000  0.000  0.000  0.000  0.000  0.000  0.000  0.000  0.000  0.000  0.000  0.000  0.000  0.000  0.000  0.001
   24  0.000  0.000  0.000  0.000  0.000  0.000  0.000  0.000  0.000  0.000  0.000  0.000  0.000  0.000  0.000  0.000  0.001
   25  0.000  0.000  0.000  0.001  0.000  0.000  0.000  0.000  0.000  0.000  0.000  0.000  0.000  0.000  0.000  0.000  0.001
   26  0.000  0.000  0.000  0.000  0.000  0.000  0.000  0.000  0.000  0.000  0.000  0.000  0.000  0.000  0.000  0.000  0.000
   27  0.000  0.000  0.000  0.001  0.000  0.000  0.000  0.000  0.000  0.000  0.000  0.000  0.000  0.000  0.000  0.000  0.001
   28  0.000  0.000  0.000  0.000  0.000  0.000  0.000  0.000  0.000  0.000  0.000  0.000  0.000  0.000  0.000  0.000  0.000
tot    0.002  0.163  0.080  0.273  0.063  0.061  0.002  0.097  0.032  0.000  0.001  0.000  0.000  0.000  0.001  0.000  0.775
```

The filled states of r²SCAN+U, per eV and atom, summed from VASP's projections with a Gaussian of standard deviation 0.15 eV, and the two spectra in barns per eV and atom, are below. Rows with next to no filled states are left out.

| Binding energy (eV) | Cl s | Cl p | Mn s | Mn p | Mn d | Mn f | Fr s | Fr p | At 1.5 keV | At 6 keV |
| --- | --- | --- | --- | --- | --- | --- | --- | --- | --- | --- |
| -0.4 | 0.000 | 0.000 | 0.000 | 0.000 | 0.000 | 0.000 | 0.000 | 0.000 | 6.54 | 0.065 |
| -0.2 | 0.000 | 0.013 | 0.000 | 0.001 | 0.008 | 0.000 | 0.000 | 0.000 | 24.4 | 0.243 |
| 0.0 | 0.000 | 0.081 | 0.000 | 0.003 | 0.048 | 0.000 | 0.000 | 0.001 | 53.5 | 0.538 |
| 0.2 | 0.001 | 0.131 | 0.000 | 0.005 | 0.083 | 0.000 | 0.000 | 0.001 | 76.2 | 0.8 |
| 0.4 | 0.001 | 0.085 | 0.000 | 0.003 | 0.054 | 0.000 | 0.000 | 0.001 | 99.5 | 1.2 |
| 0.6 | 0.000 | 0.155 | 0.000 | 0.001 | 0.018 | 0.001 | 0.000 | 0.005 | 184 | 2.53 |
| 0.8 | 0.000 | 0.628 | 0.000 | 0.001 | 0.030 | 0.003 | 0.000 | 0.020 | 350 | 4.94 |
| 1.0 | 0.001 | 1.017 | 0.000 | 0.002 | 0.054 | 0.005 | 0.000 | 0.029 | 508 | 7.16 |
| 1.2 | 0.001 | 1.065 | 0.001 | 0.004 | 0.076 | 0.006 | 0.000 | 0.030 | 570 | 8.11 |
| 1.4 | 0.001 | 0.920 | 0.001 | 0.005 | 0.097 | 0.006 | 0.001 | 0.033 | 544 | 7.99 |
| 1.6 | 0.001 | 0.754 | 0.001 | 0.004 | 0.100 | 0.006 | 0.001 | 0.033 | 486 | 7.4 |
| 1.8 | 0.001 | 0.719 | 0.001 | 0.005 | 0.084 | 0.005 | 0.001 | 0.030 | 423 | 6.65 |
| 2.0 | 0.002 | 0.531 | 0.002 | 0.006 | 0.067 | 0.003 | 0.001 | 0.025 | 359 | 5.83 |
| 2.2 | 0.002 | 0.455 | 0.002 | 0.012 | 0.077 | 0.002 | 0.001 | 0.027 | 306 | 5.11 |
| 2.4 | 0.002 | 0.394 | 0.001 | 0.015 | 0.072 | 0.001 | 0.001 | 0.021 | 267 | 4.53 |
| 2.6 | 0.002 | 0.275 | 0.001 | 0.016 | 0.047 | 0.001 | 0.000 | 0.016 | 266 | 4.59 |
| 2.8 | 0.004 | 0.466 | 0.002 | 0.036 | 0.073 | 0.002 | 0.000 | 0.029 | 325 | 5.65 |
| 3.0 | 0.006 | 0.644 | 0.005 | 0.053 | 0.102 | 0.002 | 0.000 | 0.037 | 377 | 6.56 |
| 3.2 | 0.005 | 0.515 | 0.007 | 0.041 | 0.092 | 0.002 | 0.001 | 0.029 | 363 | 6.25 |
| 3.4 | 0.005 | 0.389 | 0.015 | 0.025 | 0.150 | 0.001 | 0.000 | 0.021 | 306 | 5.16 |
| 3.6 | 0.005 | 0.234 | 0.018 | 0.011 | 0.232 | 0.001 | 0.000 | 0.014 | 254 | 4.09 |
| 3.8 | 0.004 | 0.130 | 0.008 | 0.004 | 0.346 | 0.000 | 0.000 | 0.014 | 240 | 3.75 |
| 4.0 | 0.006 | 0.181 | 0.010 | 0.003 | 0.449 | 0.000 | 0.000 | 0.022 | 270 | 4.58 |
| 4.2 | 0.012 | 0.295 | 0.034 | 0.003 | 0.404 | 0.000 | 0.000 | 0.036 | 297 | 5.81 |
| 4.4 | 0.011 | 0.236 | 0.034 | 0.002 | 0.280 | 0.000 | 0.000 | 0.040 | 270 | 6.06 |
| 4.6 | 0.006 | 0.127 | 0.021 | 0.001 | 0.178 | 0.000 | 0.000 | 0.034 | 211 | 5.69 |
| 4.8 | 0.006 | 0.105 | 0.019 | 0.002 | 0.127 | 0.000 | 0.000 | 0.032 | 197 | 8.29 |
| 5.0 | 0.003 | 0.038 | 0.007 | 0.001 | 0.043 | 0.000 | 0.000 | 0.064 | 359 | 23.2 |
| 5.2 | 0.003 | 0.024 | 0.001 | 0.000 | 0.009 | 0.000 | 0.000 | 0.551 | 799 | 57.4 |
| 5.4 | 0.007 | 0.074 | 0.002 | 0.001 | 0.020 | 0.000 | 0.000 | 1.479 | 1240 | 90.5 |
| 5.6 | 0.006 | 0.091 | 0.002 | 0.001 | 0.028 | 0.000 | 0.000 | 1.324 | 1200 | 87.5 |
| 5.8 | 0.002 | 0.045 | 0.001 | 0.001 | 0.017 | 0.000 | 0.000 | 0.481 | 726 | 52.5 |
| 6.0 | 0.000 | 0.008 | 0.000 | 0.000 | 0.004 | 0.000 | 0.000 | 0.069 | 274 | 19.7 |
| 6.2 | 0.000 | 0.000 | 0.000 | 0.000 | 0.000 | 0.000 | 0.000 | 0.003 | 64.7 | 4.62 |
| 13.2 | 0.001 | 0.000 | 0.000 | 0.000 | 0.000 | 0.000 | 0.000 | 0.000 | 45.9 | 1.65 |
| 13.4 | 0.044 | 0.000 | 0.000 | 0.000 | 0.000 | 0.000 | 0.000 | 0.000 | 175 | 6.3 |
| 13.6 | 0.299 | 0.001 | 0.001 | 0.003 | 0.003 | 0.000 | 0.000 | 0.000 | 385 | 13.8 |
| 13.8 | 0.493 | 0.001 | 0.001 | 0.004 | 0.006 | 0.001 | 0.000 | 0.000 | 525 | 18.9 |
| 14.0 | 0.262 | 0.000 | 0.001 | 0.002 | 0.004 | 0.000 | 0.000 | 0.000 | 579 | 20.8 |
| 14.2 | 0.447 | 0.001 | 0.000 | 0.005 | 0.010 | 0.001 | 0.000 | 0.000 | 739 | 26.5 |
| 14.4 | 0.761 | 0.002 | 0.002 | 0.010 | 0.013 | 0.002 | 0.000 | 0.000 | 986 | 35.4 |
| 14.6 | 0.846 | 0.002 | 0.007 | 0.014 | 0.006 | 0.003 | 0.000 | 0.000 | 1090 | 39.2 |
| 14.8 | 0.775 | 0.002 | 0.009 | 0.009 | 0.007 | 0.002 | 0.000 | 0.000 | 921 | 33.1 |
| 15.0 | 0.284 | 0.001 | 0.003 | 0.003 | 0.003 | 0.001 | 0.000 | 0.000 | 575 | 20.7 |
| 15.2 | 0.100 | 0.000 | 0.003 | 0.001 | 0.001 | 0.000 | 0.000 | 0.000 | 338 | 12.2 |
| 15.4 | 0.259 | 0.001 | 0.009 | 0.002 | 0.001 | 0.000 | 0.000 | 0.000 | 271 | 9.78 |
| 15.6 | 0.151 | 0.001 | 0.005 | 0.001 | 0.001 | 0.000 | 0.000 | 0.000 | 196 | 7.1 |
| 15.8 | 0.015 | 0.000 | 0.000 | 0.000 | 0.000 | 0.000 | 0.000 | 0.000 | 86.1 | 3.12 |
| 21.4 | 0.000 | 0.000 | 0.000 | 0.000 | 0.000 | 0.000 | 0.007 | 0.000 | 127 | 9.92 |
| 21.6 | 0.000 | 0.000 | 0.000 | 0.000 | 0.000 | 0.000 | 0.190 | 0.000 | 401 | 31.3 |
| 21.8 | 0.000 | 0.000 | 0.000 | 0.000 | 0.000 | 0.000 | 0.881 | 0.000 | 686 | 53.7 |
| 22.0 | 0.000 | 0.000 | 0.000 | 0.000 | 0.000 | 0.000 | 0.713 | 0.000 | 637 | 49.8 |
| 22.2 | 0.000 | 0.000 | 0.000 | 0.000 | 0.000 | 0.000 | 0.101 | 0.000 | 321 | 25.1 |
| 22.4 | 0.000 | 0.000 | 0.000 | 0.000 | 0.000 | 0.000 | 0.002 | 0.000 | 87.5 | 6.84 |

The peaks at 1.5 keV are below. A peak's place in LAK is the energy that has the same share of the electrons above it.

| Phase | Binding energy (eV) | In LAK (eV) | Height (b/eV per atom) | Made of |
| --- | --- | --- | --- | --- |
| Fr3Mn2Cl9 | 1.2 ± <0.1 | 1.2 | 570 | Cl p 89% |
| Fr3Mn2Cl9 | 3.1 ± 0.1 | 3.0 | 378 | Cl p 73% |
| Fr3Mn2Cl9 | 5.5 ± 0.3 | 5.2 | 1300 | Fr p 96% |
| Fr3Mn2Cl9 | 14.6 ± 0.2 | 14.8 | 1090 | Cl s 99% |
| Fr3Mn2Cl9 | 21.9 ± 0.1 | 21.8 | 714 | Fr s 100% |

### Mn, a competing phase

In r²SCAN, on a 6×6×6 mesh, the Fermi level is at 6.8485 eV. The settings and the last cycles are below, and then, as a sample of VASP's projections, those of the highest filled band of spin up at the first k-point. The atoms are 29 Mn, in that order.

```
ENCUT = 500
ISMEAR = 0
SIGMA = 0.1
ISPIN = 2
METAGGA = R2SCAN
LORBIT = 1
RWIGS = 1.39

       N       E                     dE             d eps       ncg     rms          rms(c)
DAV:  18    -0.466871066387E+03   -0.36543E-04   -0.31031E-05 13240   0.642E-02    0.109E-02
DAV:  19    -0.466871054577E+03    0.11810E-04   -0.15448E-05 12640   0.480E-02
   1 F= -.46687105E+03 E0= -.46681595E+03  d E =-.110200E+00  mag=   114.2146

band   275 # energy    6.67749713 # occ.  0.99221028
ion      s     py     pz     px    dxy    dyz    dz2    dxz  x2-y2  fy3x2   fxyz   fyz2    fz3   fxz2   fzx2    fx3    tot
    1  0.016  0.000  0.000  0.000  0.000  0.000  0.000  0.000  0.000  0.000  0.001  0.000  0.000  0.000  0.000  0.000  0.017
    2  0.000  0.003  0.003  0.003  0.002  0.002  0.000  0.002  0.000  0.000  0.000  0.000  0.000  0.000  0.000  0.000  0.014
    3  0.000  0.003  0.003  0.003  0.002  0.002  0.000  0.002  0.000  0.000  0.000  0.000  0.000  0.000  0.000  0.000  0.014
    4  0.000  0.003  0.003  0.003  0.002  0.002  0.000  0.002  0.000  0.000  0.000  0.000  0.000  0.000  0.000  0.000  0.014
    5  0.000  0.003  0.003  0.003  0.002  0.002  0.000  0.002  0.000  0.000  0.000  0.000  0.000  0.000  0.000  0.000  0.014
    6  0.000  0.004  0.004  0.000  0.002  0.002  0.002  0.002  0.005  0.000  0.000  0.000  0.000  0.000  0.000  0.000  0.021
    7  0.000  0.004  0.004  0.000  0.002  0.002  0.002  0.002  0.005  0.000  0.000  0.000  0.000  0.000  0.000  0.000  0.021
    8  0.000  0.004  0.004  0.000  0.002  0.002  0.002  0.002  0.005  0.000  0.000  0.000  0.000  0.000  0.000  0.000  0.021
    9  0.000  0.000  0.004  0.004  0.002  0.002  0.002  0.002  0.005  0.000  0.000  0.000  0.000  0.000  0.000  0.000  0.021
   10  0.000  0.000  0.004  0.004  0.002  0.002  0.002  0.002  0.005  0.000  0.000  0.000  0.000  0.000  0.000  0.000  0.021
   11  0.000  0.004  0.000  0.004  0.002  0.002  0.007  0.002  0.000  0.000  0.000  0.000  0.000  0.000  0.000  0.000  0.021
   12  0.000  0.004  0.000  0.004  0.002  0.002  0.007  0.002  0.000  0.000  0.000  0.000  0.000  0.000  0.000  0.000  0.021
   13  0.000  0.004  0.000  0.004  0.002  0.002  0.007  0.002  0.000  0.000  0.000  0.000  0.000  0.000  0.000  0.000  0.021
   14  0.000  0.000  0.004  0.004  0.002  0.002  0.002  0.002  0.005  0.000  0.000  0.000  0.000  0.000  0.000  0.000  0.021
   15  0.000  0.000  0.004  0.004  0.002  0.002  0.002  0.002  0.005  0.000  0.000  0.000  0.000  0.000  0.000  0.000  0.021
   16  0.000  0.004  0.000  0.004  0.002  0.002  0.007  0.002  0.000  0.000  0.000  0.000  0.000  0.000  0.000  0.000  0.021
   17  0.000  0.004  0.004  0.000  0.002  0.002  0.002  0.002  0.005  0.000  0.000  0.000  0.000  0.000  0.000  0.000  0.021
   18  0.000  0.007  0.007  0.002  0.001  0.001  0.002  0.001  0.006  0.000  0.000  0.000  0.000  0.000  0.000  0.000  0.028
   19  0.000  0.007  0.007  0.002  0.001  0.001  0.002  0.001  0.006  0.000  0.000  0.000  0.000  0.000  0.000  0.000  0.028
   20  0.000  0.007  0.007  0.002  0.001  0.001  0.002  0.001  0.006  0.000  0.000  0.000  0.000  0.000  0.000  0.000  0.028
   21  0.000  0.002  0.007  0.007  0.001  0.001  0.002  0.001  0.006  0.000  0.000  0.000  0.000  0.000  0.000  0.000  0.028
   22  0.000  0.002  0.007  0.007  0.001  0.001  0.002  0.001  0.006  0.000  0.000  0.000  0.000  0.000  0.000  0.000  0.028
   23  0.000  0.007  0.002  0.007  0.001  0.001  0.009  0.001  0.000  0.000  0.000  0.000  0.000  0.000  0.000  0.000  0.028
   24  0.000  0.007  0.002  0.007  0.001  0.001  0.009  0.001  0.000  0.000  0.000  0.000  0.000  0.000  0.000  0.000  0.028
   25  0.000  0.007  0.002  0.007  0.001  0.001  0.009  0.001  0.000  0.000  0.000  0.000  0.000  0.000  0.000  0.000  0.028
   26  0.000  0.002  0.007  0.007  0.001  0.001  0.002  0.001  0.006  0.000  0.000  0.000  0.000  0.000  0.000  0.000  0.028
   27  0.000  0.002  0.007  0.007  0.001  0.001  0.002  0.001  0.006  0.000  0.000  0.000  0.000  0.000  0.000  0.000  0.028
   28  0.000  0.007  0.002  0.007  0.001  0.001  0.009  0.001  0.000  0.000  0.000  0.000  0.000  0.000  0.000  0.000  0.028
   29  0.000  0.007  0.007  0.002  0.001  0.001  0.002  0.001  0.006  0.000  0.000  0.000  0.000  0.000  0.000  0.000  0.028
tot    0.022  0.111  0.111  0.111  0.040  0.040  0.091  0.040  0.091  0.001  0.001  0.001  0.001  0.001  0.000  0.001  0.663
```

In LAK, on a 6×6×6 mesh, the Fermi level is at 7.1669 eV. The settings and the last cycles are below, and then, as a sample of VASP's projections, those of the highest filled band of spin up at the first k-point. The atoms are 29 Mn, in that order.

```
ENCUT = 500
ISMEAR = 0
SIGMA = 0.1
ISPIN = 2
METAGGA = LAK
LORBIT = 1
RWIGS = 1.39

       N       E                     dE             d eps       ncg     rms          rms(c)
DAV:  18    -0.137858726693E+02   -0.51484E-03   -0.18156E-04 24120   0.134E-01    0.246E-02
DAV:  19    -0.137858621778E+02    0.10492E-04   -0.39053E-05 12980   0.908E-02
   1 F= -.13785862E+02 E0= -.13731417E+02  d E =-.108890E+00  mag=   113.6029

band   275 # energy    7.11565534 # occ.  0.76589267
ion      s     py     pz     px    dxy    dyz    dz2    dxz  x2-y2  fy3x2   fxyz   fyz2    fz3   fxz2   fzx2    fx3    tot
    1  0.019  0.000  0.000  0.000  0.000  0.000  0.000  0.000  0.000  0.000  0.001  0.000  0.000  0.000  0.000  0.000  0.019
    2  0.000  0.003  0.003  0.003  0.001  0.001  0.000  0.001  0.000  0.000  0.000  0.000  0.000  0.000  0.000  0.000  0.013
    3  0.000  0.003  0.003  0.003  0.001  0.001  0.000  0.001  0.000  0.000  0.000  0.000  0.000  0.000  0.000  0.000  0.013
    4  0.000  0.003  0.003  0.003  0.001  0.001  0.000  0.001  0.000  0.000  0.000  0.000  0.000  0.000  0.000  0.000  0.013
    5  0.000  0.003  0.003  0.003  0.001  0.001  0.000  0.001  0.000  0.000  0.000  0.000  0.000  0.000  0.000  0.000  0.013
    6  0.000  0.005  0.005  0.000  0.001  0.001  0.001  0.001  0.004  0.000  0.000  0.000  0.000  0.000  0.000  0.000  0.020
    7  0.000  0.005  0.005  0.000  0.001  0.001  0.001  0.001  0.004  0.000  0.000  0.000  0.000  0.000  0.000  0.000  0.020
    8  0.000  0.005  0.005  0.000  0.001  0.001  0.001  0.001  0.004  0.000  0.000  0.000  0.000  0.000  0.000  0.000  0.020
    9  0.000  0.000  0.005  0.005  0.001  0.001  0.001  0.001  0.004  0.000  0.000  0.000  0.000  0.000  0.000  0.000  0.020
   10  0.000  0.000  0.005  0.005  0.001  0.001  0.001  0.001  0.004  0.000  0.000  0.000  0.000  0.000  0.000  0.000  0.020
   11  0.000  0.005  0.000  0.005  0.001  0.001  0.006  0.001  0.000  0.000  0.000  0.000  0.000  0.000  0.000  0.000  0.020
   12  0.000  0.005  0.000  0.005  0.001  0.001  0.006  0.001  0.000  0.000  0.000  0.000  0.000  0.000  0.000  0.000  0.020
   13  0.000  0.005  0.000  0.005  0.001  0.001  0.006  0.001  0.000  0.000  0.000  0.000  0.000  0.000  0.000  0.000  0.020
   14  0.000  0.000  0.005  0.005  0.001  0.001  0.001  0.001  0.004  0.000  0.000  0.000  0.000  0.000  0.000  0.000  0.020
   15  0.000  0.000  0.005  0.005  0.001  0.001  0.001  0.001  0.004  0.000  0.000  0.000  0.000  0.000  0.000  0.000  0.020
   16  0.000  0.005  0.000  0.005  0.001  0.001  0.006  0.001  0.000  0.000  0.000  0.000  0.000  0.000  0.000  0.000  0.020
   17  0.000  0.005  0.005  0.000  0.001  0.001  0.001  0.001  0.004  0.000  0.000  0.000  0.000  0.000  0.000  0.000  0.020
   18  0.000  0.008  0.008  0.002  0.001  0.001  0.002  0.001  0.006  0.000  0.000  0.000  0.000  0.000  0.000  0.000  0.027
   19  0.000  0.008  0.008  0.002  0.001  0.001  0.002  0.001  0.006  0.000  0.000  0.000  0.000  0.000  0.000  0.000  0.027
   20  0.000  0.008  0.008  0.002  0.001  0.001  0.002  0.001  0.006  0.000  0.000  0.000  0.000  0.000  0.000  0.000  0.027
   21  0.000  0.002  0.008  0.008  0.001  0.001  0.002  0.001  0.006  0.000  0.000  0.000  0.000  0.000  0.000  0.000  0.027
   22  0.000  0.002  0.008  0.008  0.001  0.001  0.002  0.001  0.006  0.000  0.000  0.000  0.000  0.000  0.000  0.000  0.027
   23  0.000  0.008  0.002  0.008  0.001  0.001  0.008  0.001  0.000  0.000  0.000  0.000  0.000  0.000  0.000  0.000  0.027
   24  0.000  0.008  0.002  0.008  0.001  0.001  0.008  0.001  0.000  0.000  0.000  0.000  0.000  0.000  0.000  0.000  0.027
   25  0.000  0.008  0.002  0.008  0.001  0.001  0.008  0.001  0.000  0.000  0.000  0.000  0.000  0.000  0.000  0.000  0.027
   26  0.000  0.002  0.008  0.008  0.001  0.001  0.002  0.001  0.006  0.000  0.000  0.000  0.000  0.000  0.000  0.000  0.027
   27  0.000  0.002  0.008  0.008  0.001  0.001  0.002  0.001  0.006  0.000  0.000  0.000  0.000  0.000  0.000  0.000  0.027
   28  0.000  0.008  0.002  0.008  0.001  0.001  0.008  0.001  0.000  0.000  0.000  0.000  0.000  0.000  0.000  0.000  0.027
   29  0.000  0.008  0.008  0.002  0.001  0.001  0.002  0.001  0.006  0.000  0.000  0.000  0.000  0.000  0.000  0.000  0.027
tot    0.025  0.116  0.116  0.116  0.030  0.030  0.080  0.030  0.080  0.001  0.001  0.001  0.001  0.001  0.000  0.001  0.628
```

The filled states of r²SCAN, per eV and atom, summed from VASP's projections with a Gaussian of standard deviation 0.15 eV, and the two spectra in barns per eV and atom, are below. Rows with next to no filled states are left out.

| Binding energy (eV) | Mn s | Mn p | Mn d | At 1.5 keV | At 6 keV |
| --- | --- | --- | --- | --- | --- |
| -0.4 | 0.000 | 0.001 | 0.004 | 12.3 | 0.135 |
| -0.2 | 0.002 | 0.009 | 0.052 | 41.5 | 0.46 |
| 0.0 | 0.011 | 0.039 | 0.209 | 90.2 | 0.998 |
| 0.2 | 0.018 | 0.064 | 0.365 | 137 | 1.51 |
| 0.4 | 0.020 | 0.068 | 0.401 | 165 | 1.82 |
| 0.6 | 0.022 | 0.074 | 0.395 | 180 | 2.03 |
| 0.8 | 0.025 | 0.086 | 0.430 | 201 | 2.27 |
| 1.0 | 0.029 | 0.096 | 0.484 | 243 | 2.52 |
| 1.2 | 0.027 | 0.089 | 0.751 | 329 | 2.79 |
| 1.4 | 0.026 | 0.065 | 1.436 | 447 | 3.13 |
| 1.6 | 0.029 | 0.045 | 1.913 | 538 | 3.5 |
| 1.8 | 0.041 | 0.045 | 1.858 | 558 | 3.77 |
| 2.0 | 0.048 | 0.051 | 1.584 | 526 | 3.85 |
| 2.2 | 0.046 | 0.053 | 1.432 | 484 | 3.77 |
| 2.4 | 0.044 | 0.060 | 1.318 | 454 | 3.69 |
| 2.6 | 0.043 | 0.070 | 1.244 | 438 | 3.7 |
| 2.8 | 0.046 | 0.081 | 1.201 | 434 | 3.83 |
| 3.0 | 0.050 | 0.091 | 1.210 | 443 | 4.02 |
| 3.2 | 0.053 | 0.098 | 1.250 | 459 | 4.17 |
| 3.4 | 0.051 | 0.092 | 1.355 | 475 | 4.2 |
| 3.6 | 0.050 | 0.082 | 1.445 | 473 | 4.11 |
| 3.8 | 0.051 | 0.071 | 1.322 | 432 | 3.88 |
| 4.0 | 0.051 | 0.056 | 0.991 | 356 | 3.58 |
| 4.2 | 0.052 | 0.041 | 0.632 | 285 | 3.57 |
| 4.4 | 0.079 | 0.042 | 0.510 | 257 | 4.13 |
| 4.6 | 0.117 | 0.046 | 0.583 | 254 | 4.86 |
| 4.8 | 0.127 | 0.045 | 0.462 | 226 | 4.98 |
| 5.0 | 0.098 | 0.034 | 0.189 | 169 | 4.41 |
| 5.2 | 0.088 | 0.030 | 0.068 | 119 | 3.74 |
| 5.4 | 0.080 | 0.026 | 0.035 | 90.3 | 3.25 |
| 5.6 | 0.066 | 0.019 | 0.020 | 75.2 | 2.91 |
| 5.8 | 0.070 | 0.018 | 0.015 | 67.8 | 2.73 |
| 6.0 | 0.068 | 0.016 | 0.010 | 62.6 | 2.59 |
| 6.2 | 0.059 | 0.012 | 0.006 | 56.7 | 2.41 |
| 6.4 | 0.058 | 0.011 | 0.004 | 51.6 | 2.23 |
| 6.6 | 0.053 | 0.008 | 0.003 | 46.7 | 2.06 |
| 6.8 | 0.048 | 0.006 | 0.002 | 41.9 | 1.88 |
| 7.0 | 0.045 | 0.005 | 0.001 | 37.3 | 1.69 |
| 7.2 | 0.039 | 0.003 | 0.001 | 32.3 | 1.49 |
| 7.4 | 0.034 | 0.002 | 0.000 | 26.8 | 1.24 |
| 7.6 | 0.026 | 0.001 | 0.000 | 20.4 | 0.956 |
| 7.8 | 0.017 | 0.001 | 0.000 | 13.3 | 0.631 |
| 8.0 | 0.007 | 0.000 | 0.000 | 6.98 | 0.331 |
| 8.2 | 0.001 | 0.000 | 0.000 | 2.68 | 0.128 |

The peaks at 1.5 keV are below. A peak's place in LAK is the energy that has the same share of the electrons above it.

| Phase | Binding energy (eV) | In LAK (eV) | Height (b/eV per atom) | Made of |
| --- | --- | --- | --- | --- |
| Mn | 1.8 ± 0.2 | 2.0 | 558 | Mn d 89% |
| Mn | 3.5 ± 0.1 | 3.6 | 478 | Mn d 81%, Mn p 11% |

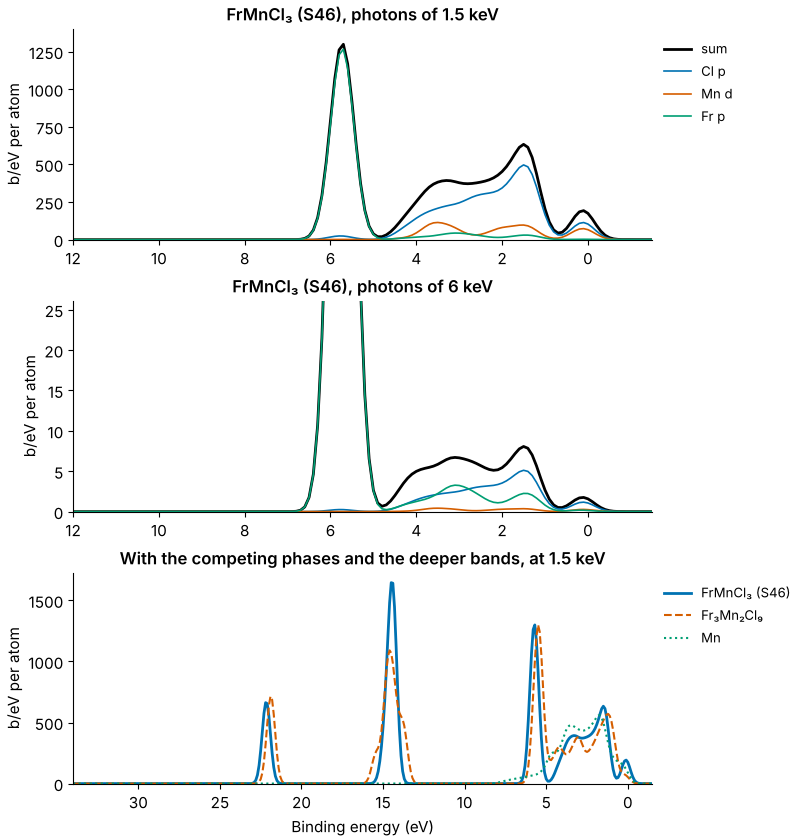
The valence photoemission of FrMnCl3 (S46) in r²SCAN+U (with no U in Mn) without spin–orbit coupling, by orbital at two photon energies, and beside its competing phases. Each crystal's energies are counted from its own valence top, or Fermi level if it has no gap, and lines are drawn 0.6 eV wide. The first two panels are scaled to the upper band, so a deeper peak may run off them.

### Wall times

Each is the whole time from the start to the converged result. Like runs can differ several times over from one machine to another.

```
VASP, r²SCAN+U, valence states, FrMnCl3 (S46), 20 atoms, 500 eV, 5×3×3 k-points: 13.1 min on 16 virtual CPU cores (AMD EPYC)
VASP, LAK+U, valence states, FrMnCl3 (S46), 20 atoms, 500 eV, 5×3×3 k-points: 10.9 min on 16 virtual CPU cores (AMD EPYC)
VASP, r²SCAN+U, valence states, Fr3Mn2Cl9, 28 atoms, 500 eV, 5×5×2 k-points: 23.4 min on 16 virtual CPU cores (AMD EPYC)
VASP, LAK+U, valence states, Fr3Mn2Cl9, 28 atoms, 500 eV, 5×5×2 k-points: 24.1 min on 16 virtual CPU cores (AMD EPYC)
VASP, r²SCAN, valence states, Mn, 29 atoms, 500 eV, 6×6×6 k-points: 10.5 min on 60 virtual CPU cores (AMD EPYC)
VASP, LAK, valence states, Mn, 29 atoms, 500 eV, 6×6×6 k-points: 9.5 min on 60 virtual CPU cores (AMD EPYC)
```

## X-ray absorption at the K edges of FrMnCl3, polymorph S46

At a K edge an X-ray lifts a 1s electron into the empty states that have p character at the same atom. The edge's place follows the atom's charge, and its shape the neighbours' arrangement, so it is a fingerprint of the site that needs no long-range order. An electron-loss spectrum at small angles has the same shape.

The hole pulls those states down, so it is put in. For each absorbing site a supercell is converged in r²SCAN+U at a cutoff of 450 eV, with the atoms held and one electron taken from that atom's 1s shell. With that density held, many more bands are found on a mesh at least as fine, and VASP sums the dipole transitions into the imaginary permittivity ε₂. It prints that multiplied by the factor CH_AMPLIFICATION, and the cross-section is σ = ωε₂V/c, with V the supercell's volume.

A transition's energy is the cost of making the hole, plus the empty level's own energy, which in a metal is counted from the Fermi level. That holds a constant of the absorber's PAW file, so only differences between crystals have meaning. The absorbing atom can have a fuller PAW file than the others, with its hole or without, so one supercell's energy and count of electrons can differ from one absorbing element to the next. The holes are made on sites that are picked to differ in the ground state's core levels and in neighbours, and each stands for the sites that are most like it in both. Quadrupole transitions, spin–orbit coupling, vibrations, multiplets and the hole's lifetime are left out.

Polymorph S46 has the space group P1 and 20 atoms in its cell. Taken as metals: Mn. Within 0.1 Å S46 has the symmetry C2, so small splittings between sites which that makes alike may be left over from the relaxation.

Spins in S46 are collinear and opposed, the lowest order found in this cell; in Fr3Mn2Cl9 are parallel (ferromagnetic), as relaxed, which need not be the lowest order; in Mn are parallel (ferromagnetic), as relaxed, which need not be the lowest order. The atoms of S46 stay where they were relaxed with parallel spins, and ± leaves out relaxing them again. A hole's supercell may have them parallel. U − J is 1.6 eV on Mn (set by HSE06's moment), in r²SCAN and LAK alike. The orbitals' filling isn't controlled, so a shell that can be filled in several ways need not be in the lowest, or in the same one in every run. There is no Hubbard U in Mn, since metals and phases without spin get none, so a comparison between a phase with it and one without mixes two methods, which ± leaves out.

For reference, Fr3Mn2Cl9 and Mn are relaxed in the same way and put through the same calculation, but for the U. They made up the lowest mixture of competing phases at 0 K in the learned potential of the structure search. DFT may favour another mixture, so a sample that split could hold other phases, with other spectra.

### FrMnCl3, polymorph S46

Within 0.02 Å its space group is P1, and its cell of 20 atoms has these vectors in Å, which fix x, y and z: a₁ = (7.3077, 0.0000, 0.0000); a₂ = (3.6390, 8.8553, 0.0000); a₃ = (3.6378, 0.1987, 8.8603). Each atom's number in VASP's tables for this cell (a supercell has its own), its site and its fractional coordinates are:

(This output is printed above, under “Field gradients and hyperfine fields at the nuclei of FrMnCl3, polymorph S46”.)

(This table is printed above, under “Field gradients and hyperfine fields at the nuclei of FrMnCl3, polymorph S46”.)

Its holes are made in a supercell of 60 atoms, in which a hole's images lie at least 12.4 Å away. The electron leaves the cell, whose charge a uniform background cancels.

With this electronic permittivity, from r²SCAN for independent particles, the images' energy is 0.541 eV.

```
  frequency dependent      REAL DIELECTRIC FUNCTION (independent particle, no local field effects) density-density
     E(ev)        X           Y           Z
  ------------------------------------------------
    0.000000    3.174952    3.214566    3.217075
```

Only the diagonal is shown and used.

A hole in Cl10's 1s shell, on a 2×2×2 mesh, with a net moment of 60 μB before it. The net moment is held, since making a hole flips no spin. The settings with the hole are below, and then the last cycles without it and with it.

```
ENCUT = 450
LREAL = Auto
NBANDS = 309
ISMEAR = 0
SIGMA = 0.03
ISPIN = 2
LDAU = True
LDAUL = -1 -1 2 -1
LDAUU = 0.0 0.0 1.6 0.0
METAGGA = R2SCAN
ICORELEVEL = 2
CLNT = 1
CLN = 1
CLL = 0
CLZ = 1
NELECT = 540.0
NUPDOWN = 60

       N       E                     dE             d eps       ncg     rms          rms(c)
DAV:  19    -0.127323759419E+04   -0.13421E-03   -0.57474E-05  7200   0.826E-02    0.220E-02
DAV:  20    -0.127323760664E+04   -0.12452E-04   -0.55824E-05  7200   0.852E-02
   1 F= -.12732376E+04 E0= -.12732376E+04  d E =-.289254E-17  mag=    60.0000
the core state eigenenergies are
   1-  1s  -2775.8177  2s   -253.8610  2p   -192.7495

       N       E                     dE             d eps       ncg     rms          rms(c)
DAV:  14    -0.124810396131E+04   -0.11750E-03   -0.54367E-04 13440   0.164E-01    0.746E-02
DAV:  15    -0.124810396993E+04   -0.86244E-05   -0.28156E-04  9135   0.975E-02
   1 F= -.12481040E+04 E0= -.12481040E+04  d E =-.306011E-19  mag=    60.0000
```

The transitions use 1320 bands on a 3×3×3 mesh, and are amplified 300000 times. These are VASP's rows round the strongest, with the energy in eV on its own scale and ε₂ along xx, yy and zz, cut of the off-diagonal columns, which aren't used:

```
   2758.732848595118      0.145204625676      0.242467174865      0.245683564289
   2758.760960526924      0.224355666418      0.304431486900      0.292052041739
   2758.789072458729      0.372613284280      0.380399389287      0.354824489551
   2758.817184390535      0.483553924636      0.429344628827      0.402912401455
   2758.845296322340      0.517398600670      0.453820275784      0.439569682966
   2758.873408254146      0.503242782460      0.499623145498      0.500395939686
   2758.901520185952      0.460906278531      0.531842251027      0.537951682891
   2758.929632117757      0.429242170814      0.492975062572      0.498789810788
   2758.957744049563      0.386858024330      0.424046603666      0.426872768451
   2758.985855981368      0.285455325863      0.369539886670      0.363450027836
   2759.013967913174      0.195623855550      0.312173120051      0.301600084151
   2759.042079844980      0.191634249044      0.259455366529      0.251293528280
   2759.070191776785      0.246732728001      0.242232487441      0.238303799154
```

In the strongest row the mean of xx, yy and zz is 0.51, so before any further broadening σ = 2758.9 eV × (0.51/300000) × 1720 Å³/(ħc = 1973.3 eV Å) = 0.409 Mb, as 1 Å² is 100 Mb. The table's scale differs from the bands' by a constant, and on theirs that row is at 7.68 eV.

With the PAW file's arbitrary constant, the hole changes the energy by (-1248.104) − (-1273.238) = 25.134 eV, and the lowest empty level is at 3.849 eV. So on the scale with that constant, which isn't the photon's energy, the transitions begin at 28.983 eV. This site stands for Cl1, Cl2, Cl3, Cl4, Cl5, Cl6, Cl7, Cl8, Cl9, Cl10, Cl11, Cl12.

A hole in Mn1's 1s shell, on a 2×2×2 mesh, with a net moment of 60 μB before it. The atom's own moment goes from 4.47 to 4.10 μB. The net moment is held, since making a hole flips no spin. The settings with the hole are below, and then the last cycles without it and with it.

```
ENCUT = 450
LREAL = Auto
NBANDS = 309
ISMEAR = 0
SIGMA = 0.1
ISPIN = 2
LDAU = True
LDAUL = -1 2 2 -1
LDAUU = 0.0 1.6 1.6 0.0
METAGGA = R2SCAN
ICORELEVEL = 2
CLNT = 2
CLN = 1
CLL = 0
CLZ = 1
NELECT = 540.0
NUPDOWN = 60

       N       E                     dE             d eps       ncg     rms          rms(c)
DAV:  19    -0.127323942026E+04   -0.13339E-03   -0.64420E-05  7200   0.782E-02    0.290E-02
DAV:  20    -0.127323943135E+04   -0.11094E-04   -0.48444E-05  7200   0.723E-02
   1 F= -.12732394E+04 E0= -.12732394E+04  d E =-.851443E-25  mag=    60.0000
the core state eigenenergies are
  37-  1s  -6472.3347  2s   -750.8618  2p   -638.0083

       N       E                     dE             d eps       ncg     rms          rms(c)
DAV:  20    -0.151100907699E+04   -0.14660E-03   -0.11749E-04  8985   0.105E-01    0.542E-02
DAV:  21    -0.151100906149E+04    0.15508E-04   -0.13957E-04  8910   0.748E-02
   1 F= -.15110091E+04 E0= -.15110091E+04  d E =-.341824E-10  mag=    60.0000
```

The transitions use 1320 bands on a 3×3×3 mesh, and are amplified 2e+06 times. These are VASP's rows round the strongest, with the energy in eV on its own scale and ε₂ along xx, yy and zz, cut of the off-diagonal columns, which aren't used:

```
   6430.172582270351      0.367693427262      0.228029265631      0.212842288515
   6430.199462889846      0.472815834286      0.214399907056      0.231353357262
   6430.226343509340      0.435169644615      0.189789262421      0.223629991532
   6430.253224128834      0.329570959005      0.189073587796      0.213874094478
   6430.280104748328      0.315656006657      0.247641833989      0.251794783701
   6430.306985367823      0.425513263046      0.342858086892      0.326586607429
   6430.333865987317      0.532279070532      0.419620975246      0.391268906140
   6430.360746606812      0.499909130933      0.427754880707      0.410252521739
   6430.387627226306      0.376630537828      0.352600445869      0.368158120818
   6430.414507845800      0.310528126093      0.259794271824      0.296698505477
   6430.441388465294      0.310829278901      0.218681379161      0.242514443557
   6430.468269084789      0.274981765853      0.247354388259      0.239750153809
   6430.495149704283      0.198810812054      0.338845399789      0.305452071588
```

In the strongest row the mean of xx, yy and zz is 0.448, so before any further broadening σ = 6430.3 eV × (0.448/2e+06) × 1720 Å³/(ħc = 1973.3 eV Å) = 0.125 Mb, as 1 Å² is 100 Mb. The table's scale differs from the bands' by a constant, and on theirs that row is at 7.50 eV.

With the PAW file's arbitrary constant, the hole changes the energy by (-1511.009) − (-1273.239) = -237.770 eV, and the lowest empty level is at 0.928 eV. So on the scale with that constant, which isn't the photon's energy, the transitions begin at -236.842 eV. This site stands for Mn1, Mn2, Mn3, Mn4.

### Fr3Mn2Cl9, a competing phase

Within 0.02 Å its space group is Cc, and its cell of 28 atoms has these vectors in Å, which fix x, y and z: a₁ = (-7.2651, 0.0000, 0.0497); a₂ = (-3.6325, 6.3370, 0.0248); a₃ = (0.2901, 0.0000, -18.0680). Each atom's number in VASP's tables for this cell (a supercell has its own), its site and its fractional coordinates are:

(This output is printed above, under “Field gradients and hyperfine fields at the nuclei of FrMnCl3, polymorph S46”.)

(This table is printed above, under “Field gradients and hyperfine fields at the nuclei of FrMnCl3, polymorph S46”.)

Its holes are made in a supercell of 84 atoms, in which a hole's images lie at least 12.6 Å away. The electron leaves the cell, whose charge a uniform background cancels.

With this electronic permittivity, from r²SCAN for independent particles, the images' energy is 0.359 eV.

```
  frequency dependent      REAL DIELECTRIC FUNCTION (independent particle, no local field effects) density-density
     E(ev)        X           Y           Z
  ------------------------------------------------
    0.000000    3.980119    3.946067    3.807696
```

Only the diagonal is shown and used.

A hole in Cl3's 1s shell, on a 2×2×2 mesh, with a net moment of 48 μB before it. The net moment is held, since making a hole flips no spin. The hole pulls an empty level down to the valence top or below it, and the gap, which is negative if an empty level of one spin lies under a filled one of the other, goes from 0.78 to 0.03 eV. Electrons flow into that level, and the charge may spread. The settings with the hole are below, and then the last cycles without it and with it.

```
ENCUT = 450
LREAL = Auto
NBANDS = 403
ISMEAR = 0
SIGMA = 0.03
ISPIN = 2
LDAU = True
LDAUL = -1 -1 2 -1
LDAUU = 0.0 0.0 1.6 0.0
METAGGA = R2SCAN
ICORELEVEL = 2
CLNT = 1
CLN = 1
CLL = 0
CLZ = 1
NELECT = 720.0
NUPDOWN = 48

       N       E                     dE             d eps       ncg     rms          rms(c)
DAV:  18    -0.178844423982E+04   -0.30146E-03   -0.39263E-04 11055   0.104E-01    0.404E-02
DAV:  19    -0.178844426745E+04   -0.27633E-04   -0.11103E-04  8940   0.794E-02
   1 F= -.17884443E+04 E0= -.17884443E+04  d E =-.114465E-18  mag=    48.0024
the core state eigenenergies are
   1-  1s  -2776.9971  2s   -255.0428  2p   -193.9312

       N       E                     dE             d eps       ncg     rms          rms(c)
DAV:  16    -0.176251487626E+04   -0.14251E-03   -0.12891E-03 18795   0.140E-01    0.103E-01
DAV:  17    -0.176251488832E+04   -0.12057E-04   -0.22909E-04 10335   0.878E-02
   1 F= -.17625149E+04 E0= -.17625117E+04  d E =-.646230E-02  mag=    48.0000
```

The transitions use 1800 bands on a 3×3×2 mesh, and are amplified 300000 times. These are VASP's rows round the strongest, with the energy in eV on its own scale and ε₂ along xx, yy and zz, cut of the off-diagonal columns, which aren't used:

```
   2758.569592370846      0.156526103414      0.162471031340      0.141817898769
   2758.597640638759      0.170089681256      0.163262112592      0.150517022305
   2758.625688906672      0.181364504942      0.172728375840      0.162446588276
   2758.653737174584      0.185687906594      0.187837059282      0.179219532895
   2758.681785442497      0.196419580622      0.197243172059      0.208764577976
   2758.709833710410      0.208319551785      0.204809103618      0.236858719583
   2758.737881978323      0.211531877546      0.216125064650      0.241636563949
   2758.765930246235      0.213365322259      0.215733014761      0.235397069118
   2758.793978514148      0.210568437742      0.198169348036      0.234311400364
   2758.822026782061      0.197026052066      0.192429479259      0.232274308586
   2758.850075049973      0.185482043660      0.204276218281      0.232951560136
   2758.878123317886      0.187986744197      0.202261517179      0.242469104012
   2758.906171585799      0.195573718320      0.181267901306      0.252637568489
```

In the strongest row the mean of xx, yy and zz is 0.223, so before any further broadening σ = 2758.7 eV × (0.223/300000) × 2495 Å³/(ħc = 1973.3 eV Å) = 0.259 Mb, as 1 Å² is 100 Mb. The table's scale differs from the bands' by a constant, and on theirs that row is at 7.52 eV.

With the PAW file's arbitrary constant, the hole changes the energy by (-1762.512) − (-1788.444) = 25.933 eV, and the lowest empty level is at 0.668 eV. So on the scale with that constant, which isn't the photon's energy, the transitions begin at 26.601 eV. This site stands for Cl3.

A hole in Cl5's 1s shell, on a 2×2×2 mesh, with a net moment of 48 μB before it. The net moment is held, since making a hole flips no spin. The hole pulls an empty level down to the valence top or below it, and the gap, which is negative if an empty level of one spin lies under a filled one of the other, goes from 0.78 to 0.03 eV. Electrons flow into that level, and the charge may spread. The settings with the hole are below, and then the last cycles without it and with it.

```
ENCUT = 450
LREAL = Auto
NBANDS = 403
ISMEAR = 0
SIGMA = 0.03
ISPIN = 2
LDAU = True
LDAUL = -1 -1 2 -1
LDAUU = 0.0 0.0 1.6 0.0
METAGGA = R2SCAN
ICORELEVEL = 2
CLNT = 1
CLN = 1
CLL = 0
CLZ = 1
NELECT = 720.0
NUPDOWN = 48

       N       E                     dE             d eps       ncg     rms          rms(c)
DAV:  18    -0.178844298823E+04   -0.33051E-03   -0.50240E-04 11895   0.114E-01    0.397E-02
DAV:  19    -0.178844300950E+04   -0.21269E-04   -0.10034E-04  8730   0.815E-02
   1 F= -.17884430E+04 E0= -.17884430E+04  d E =-.481470E-19  mag=    48.0028
the core state eigenenergies are
   1-  1s  -2776.3996  2s   -254.4401  2p   -193.3290

       N       E                     dE             d eps       ncg     rms          rms(c)
DAV:  17    -0.176313880602E+04   -0.53280E-03   -0.21961E-03 20325   0.198E-01    0.185E-01
DAV:  18    -0.176313884794E+04   -0.41922E-04   -0.48984E-04 12525   0.107E-01
   1 F= -.17631388E+04 E0= -.17631336E+04  d E =-.104138E-01  mag=    48.0000
```

The transitions use 1800 bands on a 3×3×2 mesh, and are amplified 300000 times. These are VASP's rows round the strongest, with the energy in eV on its own scale and ε₂ along xx, yy and zz, cut of the off-diagonal columns, which aren't used:

```
   2758.552910487552      0.120070648087      0.087294605369      0.201589159705
   2758.580932057419      0.133920282337      0.083135838789      0.202566031362
   2758.608953627287      0.151605727410      0.080084262792      0.219297544053
   2758.636975197155      0.177263448242      0.087187357205      0.245461040145
   2758.664996767022      0.211971250085      0.103744792820      0.277485937972
   2758.693018336890      0.249580098170      0.122784086157      0.288240557242
   2758.721039906758      0.280247932613      0.141328529837      0.252256537823
   2758.749061476625      0.297445733944      0.151841424344      0.202621317647
   2758.777083046493      0.293066931851      0.144506968000      0.173569591469
   2758.805104616360      0.261479321933      0.130464604834      0.162412362696
   2758.833126186228      0.216949912318      0.122209555915      0.159106503391
   2758.861147756096      0.174279767510      0.111601695197      0.154400716283
   2758.889169325963      0.139865193444      0.094900997318      0.143137306046
```

In the strongest row the mean of xx, yy and zz is 0.225, so before any further broadening σ = 2758.7 eV × (0.225/300000) × 2495 Å³/(ħc = 1973.3 eV Å) = 0.261 Mb, as 1 Å² is 100 Mb. The table's scale differs from the bands' by a constant, and on theirs that row is at 7.50 eV.

With the PAW file's arbitrary constant, the hole changes the energy by (-1763.134) − (-1788.443) = 25.309 eV, and the lowest empty level is at 0.542 eV. So on the scale with that constant, which isn't the photon's energy, the transitions begin at 25.851 eV. This site stands for Cl1, Cl2, Cl4, Cl5, Cl6, Cl7, Cl8, Cl9.

A hole in Mn2's 1s shell, on a 2×2×2 mesh, with a net moment of 48 μB before it. The atom's own moment goes from 3.67 to 3.97 μB. The net moment is held, since making a hole flips no spin. The hole pulls an empty level down to the valence top or below it, and the gap, which is negative if an empty level of one spin lies under a filled one of the other, goes from 0.78 to 0.02 eV. Electrons flow into that level, and the charge may spread. The settings with the hole are below, and then the last cycles without it and with it.

```
ENCUT = 450
LREAL = Auto
NBANDS = 403
ISMEAR = 0
SIGMA = 0.1
ISPIN = 2
LDAU = True
LDAUL = -1 2 2 -1
LDAUU = 0.0 1.6 1.6 0.0
METAGGA = R2SCAN
ICORELEVEL = 2
CLNT = 2
CLN = 1
CLL = 0
CLZ = 1
NELECT = 720.0
NUPDOWN = 48

       N       E                     dE             d eps       ncg     rms          rms(c)
DAV:  18    -0.178844861077E+04   -0.32365E-03   -0.37302E-04 11025   0.102E-01    0.406E-02
DAV:  19    -0.178844863034E+04   -0.19571E-04   -0.92103E-05  8670   0.807E-02
   1 F= -.17884486E+04 E0= -.17884486E+04  d E =-.461341E-08  mag=    48.0015
the core state eigenenergies are
  55-  1s  -6474.5416  2s   -753.4421  2p   -640.5613

       N       E                     dE             d eps       ncg     rms          rms(c)
DAV:  50    -0.202626308418E+04    0.89651E-04   -0.25236E-04 10950   0.838E-02    0.315E-01
DAV:  51    -0.202626302067E+04    0.63504E-04   -0.93607E-05  8355   0.505E-02
   1 F= -.20262630E+04 E0= -.20262198E+04  d E =-.864058E-01  mag=    48.0000
```

The transitions use 1800 bands on a 3×3×2 mesh, and are amplified 2e+06 times. These are VASP's rows round the strongest, with the energy in eV on its own scale and ε₂ along xx, yy and zz, cut of the off-diagonal columns, which aren't used:

```
   6434.159645187935      0.207708969630      0.203430831484      0.151843140695
   6434.186402914805      0.222279981918      0.211204900462      0.158609448394
   6434.213160641673      0.217661372670      0.237003773638      0.171145817386
   6434.239918368543      0.198885783776      0.256907110113      0.178207432431
   6434.266676095413      0.185501526776      0.271821461821      0.177453291214
   6434.293433822281      0.191364841170      0.298981423620      0.170980964024
   6434.320191549151      0.201348537582      0.318440262863      0.157491872850
   6434.346949276020      0.200984856830      0.309936996826      0.145639410322
   6434.373707002889      0.195583146450      0.290994501093      0.150004867408
   6434.400464729759      0.188406256313      0.274440635605      0.165720792469
   6434.427222456628      0.185311826324      0.262070365036      0.176695326392
   6434.453980183497      0.191612134400      0.265476250439      0.177759779652
   6434.480737910367      0.194154941473      0.278902509498      0.169679551161
```

In the strongest row the mean of xx, yy and zz is 0.226, so before any further broadening σ = 6434.3 eV × (0.226/2e+06) × 2495 Å³/(ħc = 1973.3 eV Å) = 0.0918 Mb, as 1 Å² is 100 Mb. The table's scale differs from the bands' by a constant, and on theirs that row is at 11.49 eV.

With the PAW file's arbitrary constant, the hole changes the energy by (-2026.220) − (-1788.449) = -237.771 eV, and the lowest empty level is at 0.434 eV. So on the scale with that constant, which isn't the photon's energy, the transitions begin at -237.337 eV. This site stands for Mn1, Mn2.

### Mn, a competing phase

Within 0.02 Å its space group is I-43m, and its cell of 29 atoms has these vectors in Å, which fix x, y and z: a₁ = (-4.8885, 4.8885, 4.8885); a₂ = (4.8885, -4.8885, 4.8885); a₃ = (4.8885, 4.8885, -4.8885). Each atom's number in VASP's tables for this cell (a supercell has its own), its site and its fractional coordinates are:

(This output is printed above, under “Field gradients and hyperfine fields at the nuclei of FrMnCl3, polymorph S46”.)

(This table is printed above, under “Field gradients and hyperfine fields at the nuclei of FrMnCl3, polymorph S46”.)

Its holes are made in a supercell of 29 atoms, in which a hole's images lie at least 8.5 Å away. It has no gap, so the electron stays in the cell, at the Fermi level.

A hole in Mn1's 1s shell, on a 5×5×5 mesh, with a net moment of 114 μB before it. The atom's own moment goes from 3.92 to 3.29 μB. The settings with the hole are below, and then the last cycles without it and with it.

```
ENCUT = 450
LREAL = Auto
NBANDS = 276
ISMEAR = 0
SIGMA = 0.1
ISPIN = 2
NELECT = 380.0
METAGGA = R2SCAN
ICORELEVEL = 2
CLNT = 1
CLN = 1
CLL = 0
CLZ = 1

       N       E                     dE             d eps       ncg     rms          rms(c)
DAV:  19    -0.421554269164E+03    0.59218E-04   -0.24643E-04 15000   0.150E-01    0.772E-02
DAV:  20    -0.421554264953E+03    0.42103E-05   -0.94530E-05  9440   0.585E-02
   1 F= -.42155426E+03 E0= -.42149713E+03  d E =-.114267E+00  mag=   114.1901
the core state eigenenergies are
   1-  1s  -6467.9630  2s   -746.7215  2p   -633.8535

       N       E                     dE             d eps       ncg     rms          rms(c)
DAV:  23    -0.659484991027E+03   -0.91406E-04   -0.16585E-05  6440   0.362E-02    0.247E-01
DAV:  24    -0.659485012998E+03   -0.21971E-04   -0.20063E-05  6980   0.193E-02
   1 F= -.65948501E+03 E0= -.65943217E+03  d E =-.105679E+00  mag=   113.0443
```

The transitions use 540 bands on a 6×6×6 mesh, and are amplified 2e+06 times. These are VASP's rows round the strongest, with the energy in eV on its own scale and ε₂ along xx, yy and zz, cut of the off-diagonal columns, which aren't used:

```
   6441.485523352751      0.810208680342      0.810208680342      0.810208680342
   6441.512250550470      0.656811502101      0.656811502101      0.656811502101
   6441.538977748189      0.565255691261      0.565255691261      0.565255691261
   6441.565704945909      0.636416976023      0.636416976023      0.636416976023
   6441.592432143628      0.868449803064      0.868449803064      0.868449803064
   6441.619159341347      1.112514917792      1.112514917792      1.112514917792
   6441.645886539067      1.124009875422      1.124009875422      1.124009875422
   6441.672613736786      0.933584030442      0.933584030442      0.933584030442
   6441.699340934505      0.779551421169      0.779551421169      0.779551421169
   6441.726068132224      0.710279209227      0.710279209227      0.710279209227
   6441.752795329944      0.685306901144      0.685306901144      0.685306901144
   6441.779522527663      0.681647505445      0.681647505445      0.681647505445
   6441.806249725382      0.665937965389      0.665937965389      0.665937965389
```

In the strongest row the mean of xx, yy and zz is 1.12, so before any further broadening σ = 6441.6 eV × (1.12/2e+06) × 467 Å³/(ħc = 1973.3 eV Å) = 0.0857 Mb, as 1 Å² is 100 Mb. The table's scale differs from the bands' by a constant, and on theirs that row is at 18.81 eV.

With the PAW file's arbitrary constant, the hole changes the energy by (-659.432) − (-421.497) = -237.935 eV, and the lowest empty level is at 6.661 eV, with the Fermi level at 6.656. So on the scale with that constant, which isn't the photon's energy, the transitions begin at -237.930 eV. This site stands for Mn1, Mn2, Mn3, Mn4.

The K edge of Mn2 gave nothing, since the spins slid into another state when the hole was made.

### The spectra

Each is the mean over directions and sites, broadened by a Gaussian of 0.7 eV and a Lorentzian of 0.4 eV. Energies are counted from where the reference's curve first reaches half its greatest height. Two crystals' maxima need not be the same features. So the reference's whole curve is moved, in steps of 0.01 eV up to 4 either way, and scaled, until it fits the other best by least squares, leaving out the last 4 eV. The misfit is the root mean square of what is left, as a share of the curve's own, and the shift is given only where that is under 15%. Transitions are kept up to 20 eV above the lowest empty level, or until bands run out, so an edge with weak low states ends soon after its main peak. A charged cell's images would raise a tightly bound final state by their energy and lower a free one by as much, so they aren't corrected for. The error bar is the largest of the difference between two crystals' image energies, the fit's own uncertainty, taken as half the range of shifts whose misfit is within a tenth of the best, and the spectra's step of 0.05 eV. Fr's edge in FrMnCl3 wasn't calculated. Mn's curve in Mn rests only on Mn1 (of 4 sites). No edge came from Mn2, which may differ. In S46 these sites' edges stand in for their element's other sites: Cl10 (of 12 sites); Mn1 (of 4 sites). A hole on Cl closes or all but closes the gap in Fr3Mn2Cl9, so its charge may spread there. A hole on Mn closes or all but closes the gap in Fr3Mn2Cl9, so its charge may spread there.

#### Cl

The curves' zero, the half height of Fr3Mn2Cl9's, lies at 32.18 eV on the scale with the file's constant. The cross-sections are in Mb per atom.

| Energy (eV) | FrMnCl3 (S46) | Fr3Mn2Cl9 |
| --- | --- | --- |
| -9.35 | 0 | 0 |
| -9.10 | 0 | 0.000186 |
| -8.85 | 0 | 0.000237 |
| -8.60 | 0 | 0.000296 |
| -8.35 | 0 | 0.000399 |
| -8.10 | 0 | 0.000533 |
| -7.85 | 0 | 0.00071 |
| -7.60 | 0 | 0.00101 |
| -7.35 | 0.000221 | 0.00164 |
| -7.10 | 0.000259 | 0.00316 |
| -6.85 | 0.000335 | 0.00656 |
| -6.60 | 0.00041 | 0.0117 |
| -6.35 | 0.000481 | 0.015 |
| -6.10 | 0.000562 | 0.0135 |
| -5.85 | 0.000671 | 0.00962 |
| -5.60 | 0.000807 | 0.0067 |
| -5.35 | 0.00104 | 0.00485 |
| -5.10 | 0.00133 | 0.00347 |
| -4.85 | 0.00166 | 0.00273 |
| -4.60 | 0.00206 | 0.00267 |
| -4.35 | 0.0026 | 0.00324 |
| -4.10 | 0.00346 | 0.00479 |
| -3.85 | 0.005 | 0.00835 |
| -3.60 | 0.00782 | 0.0148 |
| -3.35 | 0.012 | 0.0227 |
| -3.10 | 0.0173 | 0.029 |
| -2.85 | 0.0246 | 0.0335 |
| -2.60 | 0.0351 | 0.0363 |
| -2.35 | 0.0477 | 0.0339 |
| -2.10 | 0.0608 | 0.0252 |
| -1.85 | 0.0703 | 0.0161 |
| -1.60 | 0.0716 | 0.011 |
| -1.35 | 0.069 | 0.00981 |
| -1.10 | 0.07 | 0.0114 |
| -0.85 | 0.0719 | 0.0159 |
| -0.60 | 0.0705 | 0.0251 |
| -0.35 | 0.073 | 0.0415 |
| -0.10 | 0.0885 | 0.0656 |
| +0.15 | 0.118 | 0.0947 |
| +0.40 | 0.155 | 0.123 |
| +0.65 | 0.181 | 0.141 |
| +0.90 | 0.182 | 0.148 |
| +1.15 | 0.169 | 0.148 |
| +1.40 | 0.157 | 0.146 |
| +1.65 | 0.151 | 0.144 |
| +1.90 | 0.148 | 0.141 |
| +2.15 | 0.147 | 0.137 |
| +2.40 | 0.146 | 0.131 |
| +2.65 | 0.141 | 0.125 |
| +2.90 | 0.131 | 0.12 |
| +3.15 | 0.119 | 0.119 |
| +3.40 | 0.109 | 0.119 |
| +3.65 | 0.102 | 0.121 |
| +3.90 | 0.0949 | 0.122 |
| +4.15 | 0.0887 | 0.12 |
| +4.40 | 0.0848 | 0.117 |
| +4.65 | 0.083 | 0.112 |
| +4.90 | 0.0821 | 0.107 |
| +5.15 | 0.0805 | 0.102 |
| +5.40 | 0.0772 | 0.098 |
| +5.65 | 0.0722 | 0.0931 |
| +5.90 | 0.0661 | 0.0876 |
| +6.15 | 0.0601 | 0.0832 |
| +6.40 | 0.0558 | 0.0804 |
| +6.65 | 0.054 | 0.0786 |
| +6.90 | 0.0545 | 0.0768 |
| +7.15 | 0.0565 | 0.0743 |
| +7.40 | 0.0594 | 0.0711 |
| +7.65 | 0.063 | 0.0675 |
| +7.90 | 0.0658 | 0.0641 |
| +8.15 | 0.0658 | 0.0615 |
| +8.40 | 0.0621 | 0.0602 |
| +8.65 | 0.057 | 0.0607 |
| +8.90 | 0.0532 | 0.0623 |
| +9.15 | 0.051 | 0.0633 |
| +9.40 | 0.0488 | 0.0626 |
| +9.65 | 0.046 | 0.0605 |
| +9.90 | 0.0435 | 0.0584 |
| +10.15 | 0.0428 | 0.0568 |
| +10.40 | 0.0439 | 0.0556 |
| +10.65 | 0.0464 | 0.0548 |
| +10.90 | 0.0493 | 0.0545 |
| +11.15 | 0.0521 | 0.0549 |
| +11.40 | 0.0558 | 0.0567 |
| +11.65 | 0.062 | 0.0607 |
| +11.90 | 0.071 | 0.0668 |
| +12.15 | 0.0814 | 0.0738 |
| +12.40 | 0.0919 | 0.08 |
| +12.65 | 0.104 |  |
| +12.90 | 0.119 |  |
| +13.15 | 0.136 |  |
| +13.40 | 0.148 |  |
| +13.65 | 0.151 |  |
| +13.90 | 0.147 |  |
| +14.15 | 0.143 |  |
| +14.40 | 0.14 |  |
| +14.65 | 0.136 |  |
| +14.90 | 0.131 |  |
| +15.15 | 0.128 |  |
| +15.40 | 0.126 |  |
| +15.65 | 0.127 |  |

#### Mn

The curves' zero, the half height of Fr3Mn2Cl9's, lies at -229.27 eV on the scale with the file's constant. The cross-sections are in Mb per atom.

| Energy (eV) | FrMnCl3 (S46) | Fr3Mn2Cl9 | Mn |
| --- | --- | --- | --- |
| -11.65 | 0 | 0 | 0.000123 |
| -11.40 | 0 | 0 | 0.000145 |
| -11.15 | 0 | 0 | 0.00017 |
| -10.90 | 0 | 0 | 0.000204 |
| -10.65 | 0 | 0 | 0.000248 |
| -10.40 | 0 | 0 | 0.00031 |
| -10.15 | 0 | 0 | 0.000399 |
| -9.90 | 0 | 0 | 0.000539 |
| -9.65 | 0 | 0 | 0.000793 |
| -9.40 | 0 | 0 | 0.00132 |
| -9.15 | 0 | 0 | 0.00241 |
| -8.90 | 0 | 0 | 0.00423 |
| -8.65 | 0 | 0.0000756 | 0.00648 |
| -8.40 | 0 | 0.000087 | 0.00861 |
| -8.15 | 0 | 0.000101 | 0.0104 |
| -7.90 | 0 | 0.000123 | 0.0118 |
| -7.65 | 0 | 0.000166 | 0.0123 |
| -7.40 | 0 | 0.000256 | 0.0113 |
| -7.15 | 0 | 0.00043 | 0.00943 |
| -6.90 | 0.0000924 | 0.000791 | 0.0078 |
| -6.65 | 0.000141 | 0.00148 | 0.00705 |
| -6.40 | 0.00019 | 0.00231 | 0.00684 |
| -6.15 | 0.000242 | 0.0027 | 0.00662 |
| -5.90 | 0.000299 | 0.00239 | 0.00627 |
| -5.65 | 0.000367 | 0.00179 | 0.00598 |
| -5.40 | 0.000451 | 0.00126 | 0.00602 |
| -5.15 | 0.000561 | 0.00087 | 0.00661 |
| -4.90 | 0.000706 | 0.000668 | 0.00781 |
| -4.65 | 0.000903 | 0.000613 | 0.00947 |
| -4.40 | 0.00121 | 0.000616 | 0.0112 |
| -4.15 | 0.00165 | 0.000634 | 0.0129 |
| -3.90 | 0.0022 | 0.00067 | 0.0142 |
| -3.65 | 0.0028 | 0.000746 | 0.0146 |
| -3.40 | 0.00331 | 0.000871 | 0.0141 |
| -3.15 | 0.00367 | 0.00107 | 0.0129 |
| -2.90 | 0.00419 | 0.00137 | 0.012 |
| -2.65 | 0.00516 | 0.00185 | 0.0122 |
| -2.40 | 0.00678 | 0.00268 | 0.0135 |
| -2.15 | 0.00967 | 0.00418 | 0.0155 |
| -1.90 | 0.0152 | 0.00674 | 0.0179 |
| -1.65 | 0.0253 | 0.0104 | 0.0206 |
| -1.40 | 0.0401 | 0.0146 | 0.0232 |
| -1.15 | 0.0556 | 0.0187 | 0.0255 |
| -0.90 | 0.0654 | 0.023 | 0.0269 |
| -0.65 | 0.0676 | 0.0275 | 0.0269 |
| -0.40 | 0.0659 | 0.0316 | 0.0265 |
| -0.15 | 0.0649 | 0.0345 | 0.0271 |
| +0.10 | 0.0673 | 0.0361 | 0.0291 |
| +0.35 | 0.073 | 0.0368 | 0.032 |
| +0.60 | 0.0798 | 0.0376 | 0.0355 |
| +0.85 | 0.0847 | 0.0393 | 0.0393 |
| +1.10 | 0.087 | 0.0425 | 0.0424 |
| +1.35 | 0.0872 | 0.0469 | 0.044 |
| +1.60 | 0.0851 | 0.0516 | 0.044 |
| +1.85 | 0.0798 | 0.0557 | 0.0435 |
| +2.10 | 0.0719 | 0.0597 | 0.0433 |
| +2.35 | 0.0624 | 0.0638 | 0.0438 |
| +2.60 | 0.0525 | 0.068 | 0.0454 |
| +2.85 | 0.0447 | 0.0707 | 0.0477 |
| +3.10 | 0.0404 | 0.0705 | 0.0499 |
| +3.35 | 0.039 | 0.0674 | 0.0514 |
| +3.60 | 0.0384 | 0.0634 | 0.0513 |
| +3.85 | 0.0371 | 0.0606 | 0.05 |
| +4.10 | 0.0348 | 0.0588 | 0.0491 |
| +4.35 | 0.032 | 0.0569 | 0.0492 |
| +4.60 | 0.0295 | 0.0538 | 0.0507 |
| +4.85 | 0.0282 | 0.0492 | 0.0527 |
| +5.10 | 0.0283 | 0.0439 | 0.0538 |
| +5.35 | 0.0295 | 0.0388 | 0.0527 |
| +5.60 | 0.0316 | 0.0346 | 0.0504 |
| +5.85 | 0.034 | 0.0317 | 0.0478 |
| +6.10 | 0.0358 | 0.0306 | 0.0456 |
| +6.35 | 0.0362 | 0.0312 | 0.0434 |
| +6.60 | 0.0353 | 0.0332 | 0.0407 |
| +6.85 | 0.0337 | 0.0356 | 0.0372 |
| +7.10 | 0.0328 | 0.0374 | 0.0333 |
| +7.35 | 0.0337 | 0.0379 | 0.0297 |
| +7.60 | 0.0358 | 0.037 | 0.0266 |
| +7.85 | 0.0371 | 0.0346 | 0.0237 |
| +8.10 | 0.0364 | 0.0313 | 0.0213 |
| +8.35 | 0.0341 | 0.0281 | 0.0198 |
| +8.60 | 0.0317 | 0.0259 | 0.0193 |
| +8.85 | 0.0296 | 0.0254 | 0.0196 |
| +9.10 | 0.0273 | 0.0262 | 0.0204 |
| +9.35 | 0.0241 | 0.0271 | 0.0216 |
| +9.60 | 0.0207 | 0.027 | 0.023 |
| +9.85 | 0.018 | 0.0258 | 0.024 |
| +10.10 | 0.0165 | 0.0243 | 0.0241 |
| +10.35 | 0.0161 | 0.023 |  |
| +10.60 | 0.0163 | 0.0221 |  |
| +10.85 | 0.0167 |  |  |
| +11.10 | 0.0174 |  |  |

| Element | Phase | Reference | Up to five most prominent maxima, in eV (height in Mb) | Misfit to the reference (%) | Shift that aligns them (eV) |
| --- | --- | --- | --- | --- | --- |
| Cl | FrMnCl3 (S46) | Fr3Mn2Cl9 | +0.8 (0.185), +8.0 (0.0663), +13.6 (0.151) | 26.1 | shapes differ |
| Cl | Fr3Mn2Cl9 | Fr3Mn2Cl9 | -6.3 (0.0151), -2.5 (0.0364), +1.0 (0.148) | the reference |  |
| Mn | FrMnCl3 (S46) | Fr3Mn2Cl9 | -0.7 (0.0677), +1.2 (0.0874), +6.3 (0.0363), +7.9 (0.0371) | 23.9 | shapes differ |
| Mn | Fr3Mn2Cl9 | Fr3Mn2Cl9 | +2.9 (0.071), +7.3 (0.038) | the reference |  |
| Mn | Mn | Fr3Mn2Cl9 | -7.7 (0.0123), -3.6 (0.0146), +3.4 (0.0515), +5.1 (0.0538) | 30.7 | shapes differ |

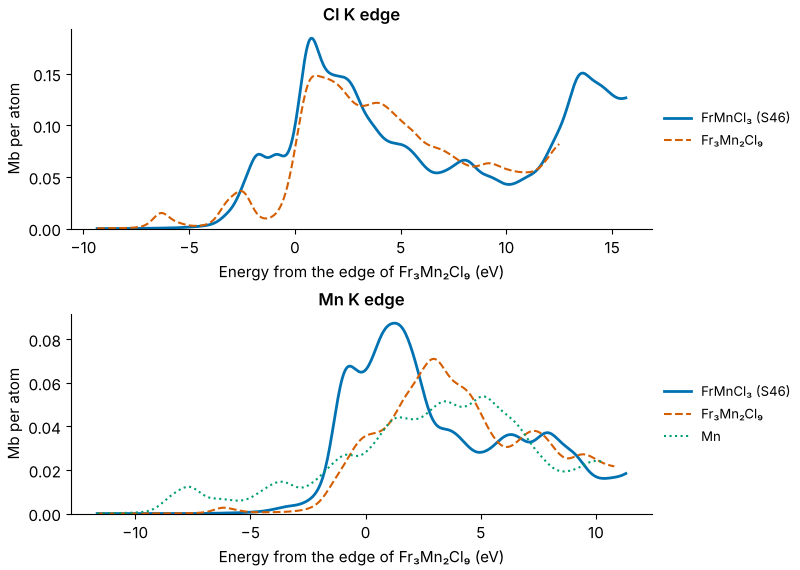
The K edges of a powder of FrMnCl3 (S46) and of its competing phases, with a whole core hole, in r²SCAN+U (with no U in Mn). Lines are broadened by a Gaussian of 0.7 eV and a Lorentzian of 0.4 eV. The hole's lifetime isn't included, and would blur a heavy element's edge much more.

### Wall times

Each is the whole time from the start to the converged result. Like runs can differ several times over from one machine to another.

```
VASP, r²SCAN+U, ground state, a hole in Cl10's 1s and its K edge, FrMnCl3 (S46), 60 atoms, 450 eV, 2×2×2 k-points, then 1320 bands on 3×3×3: 67.0 min on 60 virtual CPU cores (AMD EPYC)
VASP, r²SCAN+U, ground state, a hole in Mn1's 1s and its K edge, FrMnCl3 (S46), 60 atoms, 450 eV, 2×2×2 k-points, then 1320 bands on 3×3×3: 78.6 min on 60 virtual CPU cores (AMD EPYC)
VASP, r²SCAN+U, ground state, a hole in Cl3's 1s and its K edge, Fr3Mn2Cl9, 84 atoms, 450 eV, 2×2×2 k-points, then 1800 bands on 3×3×2: 186.7 min on 60 virtual CPU cores (AMD EPYC)
VASP, r²SCAN+U, ground state, a hole in Cl5's 1s and its K edge, Fr3Mn2Cl9, 84 atoms, 450 eV, 2×2×2 k-points, then 1800 bands on 3×3×2: 117.0 min on 60 virtual CPU cores (AMD EPYC)
VASP, r²SCAN+U, ground state, a hole in Mn2's 1s and its K edge, Fr3Mn2Cl9, 84 atoms, 450 eV, 2×2×2 k-points, then 1800 bands on 3×3×2: 156.9 min on 60 virtual CPU cores (AMD EPYC)
VASP, r²SCAN, ground state, a hole in Mn1's 1s and its K edge, Mn, 29 atoms, 450 eV, 5×5×5 k-points, then 540 bands on 6×6×6: 10.2 min on 60 virtual CPU cores (AMD EPYC)
```

## Band edges against the vacuum of FrMnCl₃, polymorph S46

### Set-up

The slabs are cut from polymorph S46, as DFT relaxed it. Some spins start up and the others down, as in the lowest order that fits the crystal's cell. No other order or filling of the orbitals was tried in the slabs. U is 1.6 eV on Mn, as calculated for this crystal. The crystal's cell and atoms were relaxed without U, and are kept. The slabs are those of the surface energies, with the same indices.

A crystal's levels have no zero of their own, so a slab ties them to the vacuum. A thin slab's own levels are moved by its faces and by confinement, so the crystal's edges are carried into it instead, by the potential at the cores of the atoms in its middle. The ionisation energy runs from the valence top to the vacuum, and the electron affinity from the conduction bottom. Both depend on the face, through its dipole.

### The crystal

In r²SCAN+rVV10+U on a 4×3×3 mesh, VASP printed the potential at each atom's core, and the levels at the k-points of the two edges:

```
 average (electrostatic) potential at core
       1-151.0849       2-151.0015       3-151.0216       4-151.0149       5-151.0333
       6-151.0505       7-151.0370       8-151.0144       9-151.0070      10-151.0196
      11-151.0552      12-150.9986      13 -96.4947      14 -96.5241      15 -96.4784
      16 -96.5110      17 -56.0304      18 -56.0310      19 -56.0258      20 -56.0268

 spin component 1
 k-point     1 :       0.0000    0.0000    0.0000
  band No.  band energies     occupation 
     88       1.1366      1.00000
     89       1.1736      1.00000
     90       1.2055      1.00000
     91       5.6561      0.00000
     92       5.6935      0.00000
     93       5.7767      0.00000

 spin component 1
 k-point    16 :       0.0000   -0.3333    0.3333
  band No.  band energies     occupation 
     88       1.1399      1.00000
     89       1.1903      1.00000
     90       1.2026      1.00000
     91       5.5823      0.00000
     92       5.7401      0.00000
     93       5.7865      0.00000
```

The highest filled level is 1.206 eV and the lowest empty one 5.582, on the crystal's own zero. The gap on this mesh is 4.376 eV.

### The (0 1 −1) face

The slab has 60 atoms in 3 repeats of the crystal, and as cut is 18.6 Å thick. No thicker one was run in DFT.

This is VASP's electrostatic energy of an electron, averaged over planes, on the slab's own zero. Each pair is a height above the slab's middle in Å and the energy in eV.

```
−17.14 3.766; −16.64 3.766; −16.14 3.766; −15.64 3.766; −15.14 3.766; −14.64 3.766; −14.14 3.766; −13.64 3.766; −13.14 3.766; −12.64 3.766; −12.14 3.766; −11.64 3.765; −11.14 3.764; −10.64 3.759; −10.14 3.730; −9.64 3.579; −9.14 2.779; −8.64 −1.021; −8.14 −8.206; −7.64 −10.251; −7.14 −2.949; −6.64 0.197; −6.14 0.406; −5.64 −0.962; −5.14 −5.121; −4.64 −10.272; −4.14 −6.935; −3.64 −1.041; −3.14 −0.717; −2.64 −0.284; −2.14 −3.029; −1.64 −11.796; −1.14 −6.566; −0.64 −0.535; −0.14 −0.522; 0.36 −0.267; 0.86 −1.822; 1.36 −10.740; 1.86 −8.565; 2.36 −0.911; 2.86 −0.374; 3.36 −0.400; 3.86 −1.385; 4.36 −8.912; 4.86 −9.261; 5.36 −2.937; 5.86 −0.025; 6.36 0.405; 6.86 −0.858; 7.36 −6.661; 7.86 −8.981; 8.36 −4.276; 8.86 1.415; 9.36 3.568; 9.86 3.997; 10.36 4.083; 10.86 4.100; 11.36 4.103; 11.86 4.104; 12.36 4.103; 12.86 4.103; 13.36 4.103; 13.86 4.102; 14.36 4.102; 14.86 4.102; 15.36 4.102; 15.86 4.102; 16.36 4.101; 16.86 4.101; 17.36 4.101
```

The vacuum level, read 1.5 Å from the cell's edge, is 3.766 eV below the slab and 4.102 above it. It changes by 0.000 eV over the next 0.7 Å inward.

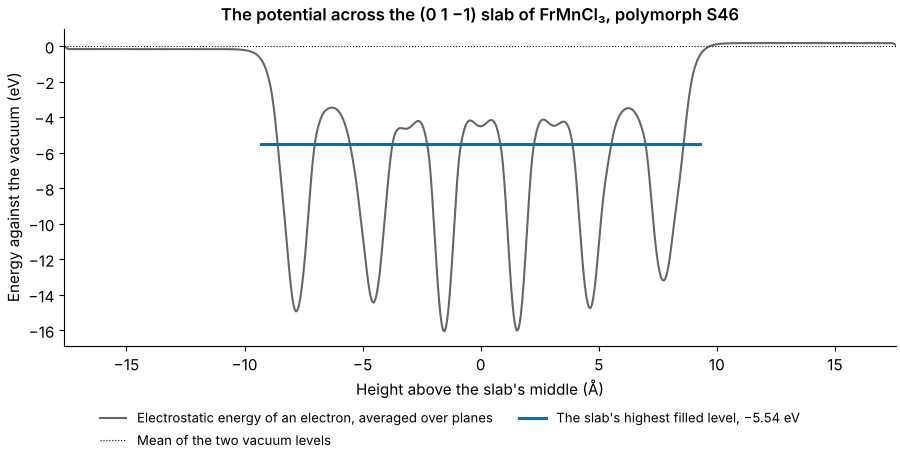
The potential across the (0 1 −1) slab in r²SCAN+rVV10+U, with the slab's own highest filled level. The step at the cell's edge is the dipole correction.

VASP printed the potential at each atom's core, and the levels at the k-points of the slab's highest filled one and its lowest empty one:

```
 average (electrostatic) potential at core
       1-154.5905       2-153.6943       3-155.6804       4-154.6741       5-153.2374
       6-153.5669       7-154.3584       8-154.3583       9-155.6857      10-155.8774
      11-155.7983      12-154.0809      13-154.4998      14-154.8622      15-154.5953
      16-154.5750      17-154.9368      18-154.9634      19-154.9861      20-154.9303
      21-154.4121      22-154.5137      23-154.4716      24-155.0566      25-155.3835
      26-153.9347      27-155.2548      28-155.2743      29-154.3558      30-153.6800
      31-153.2090      32-152.8289      33-155.9651      34-154.3413      35-154.3574
      36-153.0348      37-100.8364      38-101.3317      39 -99.9180      40-100.8472
      41-100.0737      42-100.0043      43-100.3957      44 -99.7378      45-101.1817
      46-101.3080      47 -99.3565      48-100.5711      49 -59.4588      50 -59.8818
      51 -59.7874      52 -59.3745      53 -59.8549      54 -59.5058      55 -59.5096
      56 -59.7133      57 -59.2273      58 -59.4384      59 -59.4713      60 -59.0426

 spin component 2
 k-point     1 :       0.0000    0.0000    0.0000
  band No.  band energies     occupation 
    268      -2.1223      1.00000
    269      -1.7900      1.00000
    270      -1.6050      1.00000
    271       0.7799      0.00000
    272       0.7930      0.00000
    273       0.9529      0.00000

 spin component 1
 k-point     1 :       0.0000    0.0000    0.0000
  band No.  band energies     occupation 
    268      -2.2556      1.00000
    269      -2.1446      1.00000
    270      -2.0668      1.00000
    271       0.4764      0.00000
    272       0.5610      0.00000
    273       0.7177      0.00000
```

The potential at each atom's core, in eV, is compared with that at the same site of the crystal. The atoms marked as inner give the shift between the two zeros, and the others show how far the face's influence reaches.

| Atom | Height (Å) | In the slab | In the crystal | Shift | Inner |
| --- | --- | --- | --- | --- | --- |
| Cl 4 | −8.25 | −154.674 | −151.037 | −3.637 |  |
| Cl 1 | −8.17 | −154.590 | −151.022 | −3.569 |  |
| Fr 50 | −7.90 | −59.882 | −56.030 | −3.851 |  |
| Mn 37 | −7.87 | −100.836 | −96.511 | −4.325 |  |
| Fr 49 | −7.74 | −59.459 | −56.026 | −3.433 |  |
| Cl 3 | −7.72 | −155.680 | −151.085 | −4.595 |  |
| Cl 2 | −7.72 | −153.694 | −151.050 | −2.644 |  |
| Cl 5 | −7.63 | −153.237 | −151.007 | −2.230 |  |
| Cl 6 | −7.61 | −153.567 | −151.001 | −2.565 |  |
| Mn 39 | −6.49 | −99.918 | −96.478 | −3.440 |  |
| Mn 38 | −5.55 | −101.332 | −96.524 | −4.808 |  |
| Cl 10 | −4.99 | −155.877 | −151.055 | −4.822 |  |
| Fr 52 | −4.71 | −59.374 | −56.031 | −3.343 |  |
| Cl 8 | −4.67 | −154.358 | −151.020 | −3.339 |  |
| Fr 51 | −4.67 | −59.787 | −56.027 | −3.761 |  |
| Cl 7 | −4.64 | −154.358 | −150.999 | −3.360 |  |
| Cl 11 | −4.34 | −155.798 | −151.015 | −4.783 |  |
| Cl 12 | −4.34 | −154.081 | −151.033 | −3.048 |  |
| Cl 9 | −4.31 | −155.686 | −151.014 | −4.671 |  |
| Mn 40 | −3.10 | −100.847 | −96.495 | −4.353 | yes |
| Mn 41 | −3.09 | −100.074 | −96.511 | −3.563 | yes |
| Cl 13 | −1.57 | −154.500 | −151.022 | −3.478 | yes |
| Cl 14 | −1.56 | −154.862 | −151.050 | −3.812 | yes |
| Fr 53 | −1.55 | −59.855 | −56.026 | −3.829 | yes |
| Fr 54 | −1.55 | −59.506 | −56.030 | −3.475 | yes |
| Cl 15 | −1.55 | −154.595 | −151.085 | −3.510 | yes |
| Cl 16 | −1.54 | −154.575 | −151.037 | −3.538 | yes |
| Cl 17 | −1.54 | −154.937 | −151.007 | −3.930 | yes |
| Cl 18 | −1.53 | −154.963 | −151.001 | −3.962 | yes |
| Mn 42 | −0.01 | −100.004 | −96.524 | −3.480 | yes |
| Mn 43 | 0.00 | −100.396 | −96.478 | −3.917 | yes |
| Cl 19 | 1.52 | −154.986 | −150.999 | −3.987 | yes |
| Cl 20 | 1.53 | −154.930 | −151.020 | −3.911 | yes |
| Fr 55 | 1.54 | −59.510 | −56.027 | −3.483 | yes |
| Cl 21 | 1.55 | −154.412 | −151.014 | −3.398 | yes |
| Fr 56 | 1.55 | −59.713 | −56.031 | −3.682 | yes |
| Cl 22 | 1.56 | −154.514 | −151.055 | −3.458 | yes |
| Cl 23 | 1.56 | −154.472 | −151.015 | −3.457 | yes |
| Cl 24 | 1.57 | −155.057 | −151.033 | −4.023 | yes |
| Mn 44 | 3.09 | −99.738 | −96.495 | −3.243 | yes |
| Mn 45 | 3.10 | −101.182 | −96.511 | −4.671 | yes |
| Cl 30 | 4.47 | −153.680 | −151.001 | −2.679 |  |
| Cl 27 | 4.52 | −155.255 | −151.085 | −4.170 |  |
| Cl 25 | 4.53 | −155.383 | −151.022 | −4.362 |  |
| Fr 57 | 4.53 | −59.227 | −56.026 | −3.202 |  |
| Cl 26 | 4.62 | −153.935 | −151.050 | −2.884 |  |
| Cl 29 | 4.68 | −154.356 | −151.007 | −3.349 |  |
| Fr 58 | 4.76 | −59.438 | −56.030 | −3.408 |  |
| Cl 28 | 5.09 | −155.274 | −151.037 | −4.237 |  |
| Mn 46 | 5.66 | −101.308 | −96.524 | −4.784 |  |
| Mn 47 | 6.49 | −99.356 | −96.478 | −2.878 |  |
| Fr 60 | 7.57 | −59.043 | −56.031 | −3.012 |  |
| Fr 59 | 7.59 | −59.471 | −56.027 | −3.444 |  |
| Cl 33 | 7.59 | −155.965 | −151.014 | −4.951 |  |
| Cl 31 | 7.60 | −153.209 | −150.999 | −2.210 |  |
| Cl 36 | 7.62 | −153.035 | −151.033 | −2.001 |  |
| Cl 32 | 7.68 | −152.829 | −151.020 | −1.809 |  |
| Cl 35 | 8.19 | −154.357 | −151.015 | −3.343 |  |
| Mn 48 | 8.30 | −100.571 | −96.495 | −4.076 |  |
| Cl 34 | 8.36 | −154.341 | −151.055 | −3.286 |  |

The 22 inner atoms' mean shift is −3.735 eV, with a scatter of 0.335 about a slope that, if it went on, would drop 0.03 eV from the middle to a side.

No band edges are taken from this face, since the inner cores' shifts scatter by 0.33 eV, so its middle isn't like the crystal. Its own highest filled level lies 5.37 and 5.71 eV under the vacuum below and above.

### The (001) face

The slab has 40 atoms in 2 repeats of the crystal, and as cut is 17.4 Å thick. No thicker one was run in DFT.

This is VASP's electrostatic energy of an electron, averaged over planes, on the slab's own zero. Each pair is a height above the slab's middle in Å and the energy in eV.

```
−16.53 4.889; −16.03 4.889; −15.53 4.889; −15.03 4.889; −14.53 4.889; −14.03 4.889; −13.53 4.889; −13.03 4.890; −12.53 4.890; −12.03 4.890; −11.53 4.890; −11.03 4.890; −10.53 4.889; −10.03 4.882; −9.53 4.841; −9.03 4.624; −8.53 3.505; −8.03 −1.165; −7.53 −2.615; −7.03 −3.006; −6.53 −5.820; −6.03 −4.797; −5.53 −0.570; −5.03 −1.321; −4.53 −6.608; −4.03 −5.485; −3.53 −0.929; −3.03 −2.768; −2.53 −6.694; −2.03 −5.309; −1.53 −0.755; −1.03 −1.103; −0.53 −4.824; −0.03 −5.020; 0.47 −3.169; 0.97 −0.470; 1.47 −4.108; 1.97 −7.788; 2.47 −5.811; 2.97 −1.893; 3.47 −4.690; 3.97 −6.911; 4.47 −5.624; 4.97 −1.734; 5.47 −3.158; 5.97 −8.060; 6.47 −8.252; 6.97 −4.833; 7.47 −3.421; 7.97 −2.995; 8.47 −1.013; 8.97 1.928; 9.47 2.817; 9.97 2.989; 10.47 3.020; 10.97 3.026; 11.47 3.027; 11.97 3.027; 12.47 3.026; 12.97 3.026; 13.47 3.026; 13.97 3.025; 14.47 3.025; 14.97 3.025; 15.47 3.025; 15.97 3.025; 16.47 3.025
```

The vacuum level, read 1.5 Å from the cell's edge, is 4.889 eV below the slab and 3.025 above it. It changes by 0.000 eV over the next 0.7 Å inward.

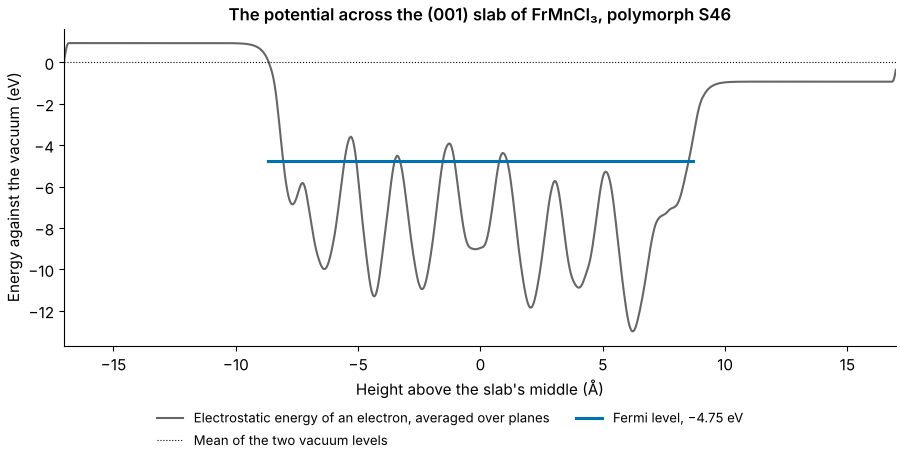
The potential across the (001) slab in r²SCAN+rVV10+U, with its Fermi level. The step at the cell's edge is the dipole correction.

```
 E-fermi :  -0.7958     XC(G=0):  -4.8243     alpha+bet : -4.4570
```

The slab's Fermi level is −0.796 eV, so its work function is 5.69 and 3.82 eV below and above. The crystal has a gap and this slab has none, so the face's own states hold the Fermi level, and it gives no band edges.

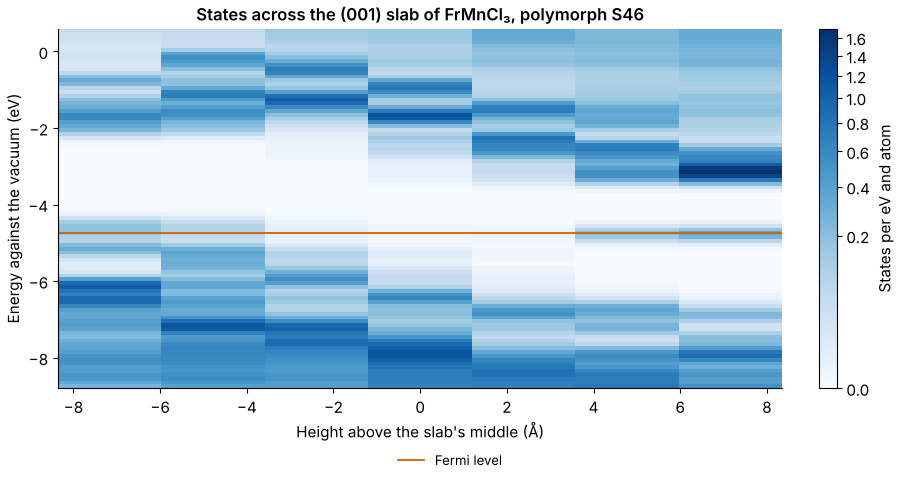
The density of states in slices across the (001) slab in r²SCAN+rVV10+U, counting only what lies within the atoms' spheres, with each atom shared between its two nearest slices. It comes from a 2×2×1 mesh with each level broadened by a Gaussian of 0.1 eV, so edges are blurred and a wide band can show false dips. The colour scale is stretched at its low end, so that faint states show.

### The (010) face

The slab has 40 atoms in 2 repeats of the crystal, and as cut is 17.3 Å thick. No thicker one was run in DFT.

This is VASP's electrostatic energy of an electron, averaged over planes, on the slab's own zero. Each pair is a height above the slab's middle in Å and the energy in eV.

```
−16.49 4.720; −15.99 4.720; −15.49 4.720; −14.99 4.720; −14.49 4.719; −13.99 4.719; −13.49 4.719; −12.99 4.718; −12.49 4.718; −11.99 4.718; −11.49 4.717; −10.99 4.716; −10.49 4.713; −9.99 4.697; −9.49 4.620; −8.99 4.207; −8.49 2.023; −7.99 −2.520; −7.49 −1.557; −6.99 −3.899; −6.49 −6.724; −5.99 −4.175; −5.49 0.004; −4.99 −2.828; −4.49 −6.261; −3.99 −4.836; −3.49 −1.069; −2.99 −3.615; −2.49 −7.192; −1.99 −4.960; −1.49 −0.552; −0.99 −1.883; −0.49 −4.977; 0.01 −5.057; 0.51 −2.943; 1.01 −0.803; 1.51 −4.922; 2.01 −8.126; 2.51 −5.277; 3.01 −1.839; 3.51 −5.331; 4.01 −6.973; 4.51 −5.272; 5.01 −1.531; 5.51 −3.986; 6.01 −8.871; 6.51 −7.114; 7.01 −3.579; 7.51 −1.618; 8.01 −3.215; 8.51 −1.452; 9.01 2.403; 9.51 3.245; 10.01 3.406; 10.51 3.436; 11.01 3.441; 11.51 3.442; 12.01 3.442; 12.51 3.442; 13.01 3.442; 13.51 3.442; 14.01 3.441; 14.51 3.441; 15.01 3.441; 15.51 3.441; 16.01 3.441; 16.51 3.441
```

The vacuum level, read 1.5 Å from the cell's edge, is 4.720 eV below the slab and 3.441 above it. It changes by 0.001 eV over the next 0.7 Å inward.

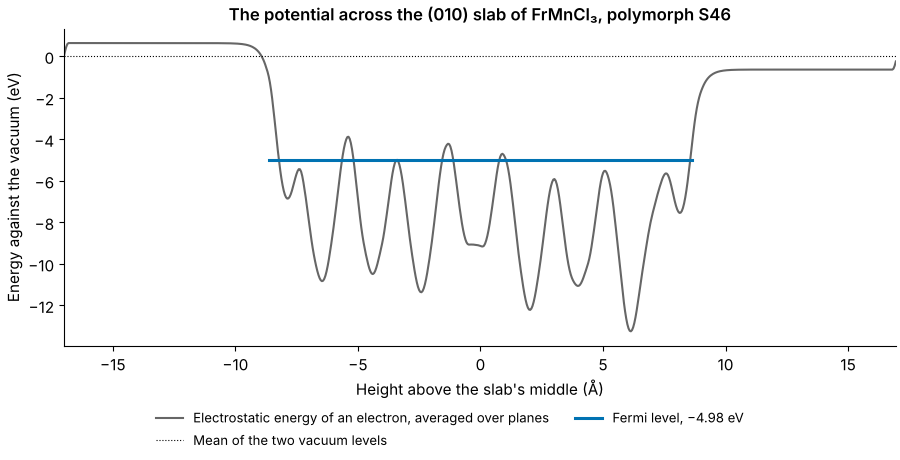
The potential across the (010) slab in r²SCAN+rVV10+U, with its Fermi level. The step at the cell's edge is the dipole correction.

```
 E-fermi :  -0.8999     XC(G=0):  -4.8525     alpha+bet : -4.4667
```

The slab's Fermi level is −0.900 eV, so its work function is 5.62 and 4.34 eV below and above. The crystal has a gap and this slab has none, so the face's own states hold the Fermi level, and it gives no band edges.

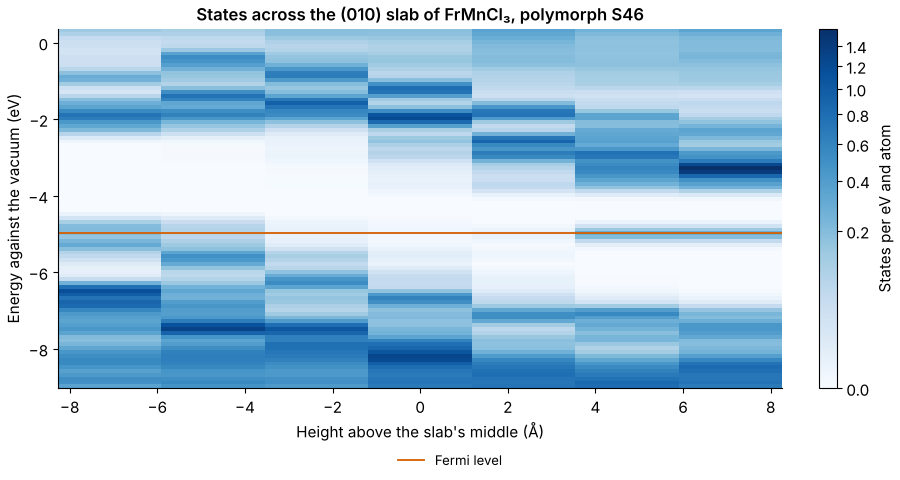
The density of states in slices across the (010) slab in r²SCAN+rVV10+U, counting only what lies within the atoms' spheres, with each atom shared between its two nearest slices. It comes from a 2×2×1 mesh with each level broadened by a Gaussian of 0.1 eV, so edges are blurred and a wide band can show false dips. The colour scale is stretched at its low end, so that faint states show.

### Limits

The faces are clean and in vacuum. Water, adsorbates or another termination add dipoles, which would move these levels. Spin–orbit coupling is left out, and would move an edge that lies on a heavy element. An edge that lies in a shell with a U moves with that U, whose own error isn't in the bar, and multiplets are left out. (0 1 −1) gives no band edges, since the inner cores' shifts scatter by 0.33 eV, so its middle isn't like the crystal. (001) gives no band edges, since its slab has no gap, so the face's own states set the potential inside it. (010) gives no band edges, since its slab has no gap, so the face's own states set the potential inside it.

These slabs began from geometries in which PET-MAD, which was trained without spin, pulled pairs of Mn atoms far closer than in the crystal. That, and not the faces themselves, is probably why they give no value.

